# Simulated properties of NaZn2AsSe, polymorph F2 (part 3 of 3)

The nominal charges in NaZn2AsSe are Na +1, Zn +2, As -3 and Se -2. A structure search gave the polymorphs and their orderings their names. “The learned potential” is the interatomic potential of that search. PET-MAD and PET-OMat are open learned potentials, and are named wherever they're used. These logs supplement a report on the compound, whose other calculations supply the inputs that aren't derived here.

F2-17, an ordering of polymorph F2, as relaxed in r²SCAN+rVV10 with no U, in fractional coordinates:
P1; a 4.097, b 4.098, c 43.817, α 87.3, β 87.3, γ 60.0
Na 0.927 0.922 0.226
Na 0.870 0.867 0.392
Na 0.707 0.703 0.889
Na 0.651 0.650 0.055
Na 0.815 0.812 0.558
Na 0.757 0.758 0.723
Zn 0.627 0.626 0.123
Zn 0.277 0.274 0.175
Zn 0.571 0.568 0.291
Zn 0.221 0.218 0.339
Zn 0.404 0.404 0.788
Zn 0.057 0.054 0.836
Zn 0.352 0.349 0.954
Zn 0.002 0.000 0.002
Zn 0.515 0.513 0.457
Zn 0.166 0.163 0.505
Zn 0.463 0.462 0.610
Zn 0.113 0.113 0.658
As 0.609 0.605 0.180
As 0.552 0.549 0.347
As 0.387 0.385 0.844
As 0.332 0.331 0.010
As 0.497 0.494 0.513
As 0.133 0.131 0.602
Se 0.968 0.967 0.101
Se 0.246 0.242 0.268
Se 0.078 0.078 0.766
Se 0.026 0.023 0.931
Se 0.189 0.187 0.434
Se 0.439 0.439 0.680
Na has 6 As/Se at 3.00–3.11 Å; Zn has 3 or 4 As/Se at 2.37–2.56 Å.
By those neighbours, the Na polyhedra share edges with one another and form sheets; the Zn polyhedra share corners with one another and form sheets. All the bonds between cations and anions together form a three-dimensional network.

A calculation below may use another cell or other axes, or relax the structure again.

## Native point defects in polymorph F2 of NaZn₂AsSe

### The set-up

The host is state F2-17, which belongs to polymorph F2. Its space group is P1, with 30 atoms in its smallest cell. Only one of the polymorph's orderings was used, and it stands for orderings with 23% of the weight at 300 K.

Each defect is put in a supercell of 120 atoms, whose edges are 8.19, 8.20 and 43.82 Å and whose angles are 87.3°, 87.3° and 60.0°. A defect lies 8.19 Å from its nearest image. The supercell's vectors are the rows (2, 0, 0), (0, 2, 0) and (0, 0, 1) in the small cell's. The cell is held at the perfect crystal's size and shape, as suits a dilute defect, and all the atoms move, with no symmetry imposed.

The energies are from VASP in r²SCAN+rVV10, with plane waves to 330 eV and lighter PAW datasets than the crystal's own relaxation had, as is usual for supercells. The supercell has one k-point, (0.188, −0.147, −0.458), chosen so that the waves of the shortest lattice vectors are small there, which is meant to average a defect level's dispersion. A second point, (0.230, 0.395, −0.458), is used to measure the error of that choice. VASP's output for the small cell, with these settings, ended as follows.

```
       N       E                     dE             d eps       ncg     rms          rms(c)
...
DAV:   5    -0.315133474425E+03   -0.13680E-02   -0.32912E-02 10098   0.108E+00    0.206E-01
DAV:   6    -0.315132739061E+03    0.73536E-03   -0.12919E-02  9225   0.950E-01    0.126E-01
DAV:   7    -0.315132691872E+03    0.47189E-04   -0.17896E-03  8550   0.228E-01    0.706E-02
DAV:   8    -0.315132643286E+03    0.48586E-04   -0.32605E-04  8469   0.129E-01    0.276E-02
DAV:   9    -0.315132589565E+03    0.53721E-04   -0.53846E-05  7236   0.591E-02    0.158E-02
DAV:  10    -0.315132541822E+03    0.47743E-04   -0.11504E-05  4536   0.265E-02    0.745E-03
DAV:  11    -0.315132520196E+03    0.21626E-04   -0.71074E-06  4608   0.146E-02    0.414E-03
DAV:  12    -0.315132516807E+03    0.33888E-05   -0.23568E-06  4527   0.719E-03
   1 F= -.31513252E+03 E0= -.31513252E+03  d E =-.129441E-33

  free  energy   TOTEN  =      -315.13251681 eV
  energy  without entropy=     -315.13251681  energy(sigma->0) =     -315.13251681
```

The perfect supercell's runs took 9 min of wall time on 60 CPU cores. VASP's last iterations for it, and its energy in eV, were these.

```
       N       E                     dE             d eps       ncg     rms          rms(c)
...
DAV:   2    -0.125615193009E+04    0.38549E-01   -0.53582E-01  1155   0.228E+00    0.821E-01
DAV:   3    -0.125612990647E+04    0.22024E-01   -0.14194E-01  1185   0.106E+00    0.442E-01
DAV:   4    -0.125613571714E+04   -0.58107E-02   -0.99931E-02  1080   0.553E-01    0.245E-01
DAV:   5    -0.125613583940E+04   -0.12226E-03   -0.10586E-02  1080   0.407E-01    0.155E-01
DAV:   6    -0.125613570521E+04    0.13419E-03   -0.26667E-03  1230   0.146E-01    0.951E-02
DAV:   7    -0.125613570068E+04    0.45271E-05   -0.11806E-03  1140   0.171E-01
   1 F= -.12561357E+04 E0= -.12561357E+04  d E =-.911737E-19

  free  energy   TOTEN  =     -1256.13570068 eV
  energy  without entropy=    -1256.13570068  energy(sigma->0) =    -1256.13570068
```

With the second sampling of k, which measures the error of the first, it gave this.

```
   1 F= -.12638462E+04 E0= -.12638462E+04  d E =-.358615E-19
```

Its levels round the gap, in eV, were these.

```
 k-point     1 :       0.1880   -0.1470   -0.4580
  band No.  band energies     occupation
    499       1.7723      2.00000
    500       1.8115      2.00000
    501       1.8475      2.00000
    502       1.9518      2.00000
    503       1.9719      2.00000
    504       2.0421      2.00000
    505       4.2384      0.00000
    506       4.3877      0.00000
    507       4.4179      0.00000
    508       4.4516      0.00000
    509       4.4537      0.00000
    510       4.5275      0.00000
```

It printed this electrostatic potential at each atom, as an electron's energy in eV. Its atoms are Na 1 to 24, Zn 25 to 72, As 73 to 96 and Se 97 to 120.

```
       1 -52.2501       2 -52.2194       3 -52.0426       4 -51.9285       5 -52.0640
       6 -52.1939       7 -52.2501       8 -52.2193       9 -52.0426      10 -51.9284
      11 -52.0640      12 -52.1938      13 -52.2502      14 -52.2194      15 -52.0426
      16 -51.9285      17 -52.0640      18 -52.1938      19 -52.2501      20 -52.2194
      21 -52.0426      22 -51.9285      23 -52.0640      24 -52.1938      25 -42.2535
      26 -42.4632      27 -42.7056      28 -42.4785      29 -42.5160      30 -42.3235
      31 -42.4893      32 -42.2542      33 -42.6494      34 -42.4549      35 -42.3684
      36 -42.6203      37 -42.2536      38 -42.4628      39 -42.7056      40 -42.4786
      41 -42.5161      42 -42.3225      43 -42.4894      44 -42.2547      45 -42.6494
      46 -42.4548      47 -42.3683      48 -42.6203      49 -42.2538      50 -42.4626
      51 -42.7056      52 -42.4786      53 -42.5160      54 -42.3227      55 -42.4895
      56 -42.2544      57 -42.6494      58 -42.4548      59 -42.3683      60 -42.6203
      61 -42.2540      62 -42.4630      63 -42.7056      64 -42.4786      65 -42.5158
      66 -42.3232      67 -42.4892      68 -42.2547      69 -42.6494      70 -42.4548
      71 -42.3684      72 -42.6203      73 -55.8575      74 -55.8936      75 -55.7297
      76 -55.6680      77 -55.8651      78 -55.7852      79 -55.8575      80 -55.8936
      81 -55.7297      82 -55.6680      83 -55.8652      84 -55.7852      85 -55.8575
      86 -55.8936      87 -55.7297      88 -55.6680      89 -55.8652      90 -55.7852
      91 -55.8575      92 -55.8936      93 -55.7297      94 -55.6680      95 -55.8652
      96 -55.7852      97 -59.6634      98 -60.2525      99 -60.0476     100 -60.0374
     101 -60.1942     102 -60.1641     103 -59.6634     104 -60.2525     105 -60.0476
     106 -60.0374     107 -60.1942     108 -60.1641     109 -59.6634     110 -60.2525
     111 -60.0476     112 -60.0374     113 -60.1942     114 -60.1641     115 -59.6634
     116 -60.2525     117 -60.0476     118 -60.0374     119 -60.1942     120 -60.1640
```

With these settings the largest force in the small cell was 0.054 eV/Å, so its atoms were relaxed again, which left 0.013 eV/Å on a 7×7×1 mesh. All the work on the small cell took 30 min of wall time on 60 CPU cores. The perfect supercell's energy is −1256.1357 eV, or −10.4678 eV per atom, against −315.1325/30 = −10.5044 from the small cell on that mesh. Defects are compared with the perfect supercell, and the second sampling shows how much of that difference cancels.

A defect's formation energy is

E_f = E_defect − E_perfect + E_corr − Σ n_i μ_i + q (E_v + E_F),

where n_i atoms of element i are added from a reservoir at the chemical potential μ_i, q is the defect's charge, E_v is the top of the valence band, E_F is the Fermi level above it, and E_corr removes what the charge owes to the cell's finite size. The sections that follow find each term.

### The band edges and the screening

These are the small cell's levels, in eV, at the k-points that hold the valence band's top and the conduction band's bottom.

```
 k-point     1 :       0.0000    0.0000    0.0000
  band No.  band energies     occupation
    123       2.3991      2.00000
    124       2.4057      2.00000
    125       2.4591      2.00000
    126       2.4757      2.00000
    127       3.2288      0.00000
    128       3.4625      0.00000
    129       3.5420      0.00000
    130       3.6255      0.00000
```

In the small cell the valence band's top is at 2.476 eV and the conduction band's bottom at 3.229 eV, from the cell's mean electrostatic potential. That is a gap of 0.75 eV, against 0.80 eV with the fuller PAW datasets and cutoff of the crystal's own relaxation.

A semilocal gap is too narrow, and it's mostly the edges that are wrong, while a localised level stays nearly put against the mean potential. So the edges were also calculated in HSE06, at the same geometry, and both functionals were given the same 4×4×1 mesh. Together the two took 26 min of wall time on 60 CPU cores.

r²SCAN+rVV10 gave these levels at the two edges.

```
 k-point     1 :       0.0000    0.0000    0.0000
  band No.  band energies     occupation
    123       2.4186      2.00000
    124       2.4249      2.00000
    125       2.4715      2.00000
    126       2.4876      2.00000
    127       3.2370      0.00000
    128       3.4728      0.00000
    129       3.5499      0.00000
    130       3.6346      0.00000
```

HSE06 gave these levels at the two edges.

```
 k-point     1 :       0.0000    0.0000    0.0000
  band No.  band energies     occupation
    123       2.1753      2.00000
    124       2.1807      2.00000
    125       2.2186      2.00000
    126       2.2332      2.00000
    127       3.4089      0.00000
    128       3.6854      0.00000
    129       3.7656      0.00000
    130       3.8964      0.00000
```

| Edge on that mesh | r²SCAN+rVV10 (eV) | HSE06 (eV) | Shift (eV) |
|---|---|---|---|
| Valence top | 2.488 | 2.233 | −0.254 |
| Conduction bottom | 3.237 | 3.409 | +0.172 |

With those shifts E_v = 2.476 + (−0.254) = 2.221 eV, and the gap is 3.229 + (0.172) − (2.221) = 1.18 eV. All Fermi levels and transition levels below are measured from this E_v. The defects' own energies stay those of r²SCAN+rVV10. Spin–orbit coupling is left out.

A charged defect is screened by both the electrons and the relaxed ions, so its correction needs the static permittivity.

The tensor is the one that DFT gave for this polymorph's dielectric response, and its principal values are 13.1, 13.6 and 13.6.

| Static permittivity | x | y | z |
|---|---|---|---|
| x | 13.60 | 0.00 | 0.00 |
| y | 0.00 | 13.60 | 0.00 |
| z | 0.00 | 0.00 | 13.07 |

### The chemical potentials

The potentials must add up to the crystal's energy, and mustn't be so high that another phase would grow instead. From the competing phases that the structure search had relaxed in its learned potential, those that bound this region were picked, with the pure elements, and calculated with the supercells' settings. Each takes the form that that potential puts lowest at 0 K, or a nearly equal one, so molecular elements are solids or lone molecules with no thermal energy. A phase whose cell had already been relaxed in DFT, for the crystal's stability, keeps that cell, and only its atoms move. A large or difficult phase's cell was relaxed in the machine-learned potential that the table names, and only its atoms in DFT.

VASP's last line for each phase is this, with the cell that it's for.

```
Zn48As32        1 F= -.89314804E+03 E0= -.89314804E+03  d E =-.295445E-20
Zn8As16         1 F= -.30665254E+03 E0= -.30665254E+03  d E =-.257422E-13
Na2Se1          1 F= -.24519793E+02 E0= -.24519793E+02  d E =-.507565E-55
Zn1Se1          1 F= -.24361534E+02 E0= -.24361534E+02  d E =-.294349E-12
Na1Zn4As3       1 F= -.83972977E+02 E0= -.83972977E+02  d E =-.156771E-38
Na2Zn2As2       1 F= -.56048086E+02 E0= -.56048086E+02  d E =-.145640E-30
Na8             1 F= -.26206601E+02 E0= -.26192075E+02  d E =-.290524E-01
Se3             1 F= -.42470223E+02 E0= -.42470223E+02  d E =-.333289E-14
As2             1 F= -.29188818E+02 E0= -.29188474E+02  d E =-.689391E-03
Na12Zn2Se8      1 F= -.19635131E+03 E0= -.19635131E+03  d E =-.108381E-15
Na16Zn12Se20    1 F= -.48970142E+03 E0= -.48970142E+03  d E =-.103621E-36
Zn2             1 F= -.17116649E+02 E0= -.17116188E+02  d E =-.922897E-03
```

A phase's energy is its E0 over its atoms, and its formation energy is that less the pure elements' in the same proportions. For the crystal that is −10.5044 − (0.2000 × (−3.2740) + 0.4000 × (−8.5581) + 0.2000 × (−14.5942) + 0.2000 × (−14.1567)) = −0.676 eV per atom.

| Phase | Space group | Energy (eV/atom) | Formation energy (eV/atom) | In the learned potential | Source | Wall time |
|---|---|---|---|---|---|---|
| Zn₃As₂ | I4_1cd | −11.1644 | −0.192 | −0.220 | DFT, in PET-MAD's cell | 33 min on 60 CPU cores, with the cell held |
| ZnAs₂ | P2_1/c | −12.7772 | −0.195 | −0.198 | DFT | 10 min on 60 CPU cores, with the cell's relaxation |
| Na₂Se | Fm-3m | −8.1733 | −1.272 | −1.264 | DFT | 3 min on 16 CPU cores, with the cell's relaxation |
| ZnSe | F-43m | −12.1808 | −0.823 | −0.908 | DFT | 20 s on 16 CPU cores, with the cell held |
| NaZn₄As₃ | R-3m | −10.4966 | −0.335 | −0.347 | DFT | 4 min on 16 CPU cores, with the cell held |
| NaZnAs | P4/nmm | −9.3413 | −0.533 | −0.521 | DFT | 5 min on 16 CPU cores, with the cell's relaxation |
| Na | I-43d | −3.2740 | 0.000 | 0.000 | DFT | 20 min on 16 CPU cores, with the cell's relaxation |
| Se | P3_221 | −14.1567 | 0.000 | 0.000 | DFT | 3 min on 16 CPU cores, with the cell's relaxation |
| As | R-3m | −14.5942 | 0.000 | 0.000 | DFT | 8 min on 16 CPU cores, with the cell's relaxation |
| Na₆ZnSe₄ | P6_3mc | −8.9251 | −1.213 | −1.213 | DFT | 14 min on 60 CPU cores, with the cell's relaxation |
| Na₄Zn₃Se₅ | Pnma | −10.2021 | −1.073 | −1.098 | DFT | 9 min on 60 CPU cores, with the cell held |
| Zn | P6_3/mmc | −8.5581 | 0.000 | 0.000 | DFT | 2 min on 16 CPU cores, with the cell's relaxation |
| NaZn₂AsSe | P1 | −10.5044 | −0.676 |  | DFT |  |

With these settings the crystal lies 13 meV per atom below a mixture of ZnSe, NaZn₄As₃ and Na₄Zn₃Se₅, so it has a region of its own.

Writing Δμ for a potential less the pure element's, the crystal requires 0.2000 Δμ(Na) + 0.4000 Δμ(Zn) + 0.2000 Δμ(As) + 0.2000 Δμ(Se) = −0.676 eV. The region's corners are these, in eV.

| Δμ(Na) | Δμ(Zn) | Δμ(As) | Δμ(Se) | Phases that it touches |
|---|---|---|---|---|
| −1.35 | −0.19 | −0.20 | −1.46 | Zn₃As₂, ZnAs₂, ZnSe, NaZn₄As₃ |
| −1.24 | −0.30 | −0.14 | −1.41 | ZnAs₂, Na₆ZnSe₄, Na₄Zn₃Se₅ |
| −1.09 | 0.00 | −0.59 | −1.70 | Na₆ZnSe₄, Na₄Zn₃Se₅, Zn |
| −1.05 | 0.00 | −0.54 | −1.78 | NaZn₄As₃, NaZnAs, Zn |
| −1.30 | −0.28 | −0.15 | −1.36 | ZnAs₂, ZnSe, Na₄Zn₃Se₅ |
| −1.17 | −0.27 | −0.16 | −1.51 | ZnAs₂, NaZnAs, Na₆ZnSe₄ |
| −1.25 | 0.00 | −0.48 | −1.66 | Zn₃As₂, NaZn₄As₃, Zn |
| −1.16 | 0.00 | −0.57 | −1.65 | ZnSe, Na₄Zn₃Se₅, Zn |

Two conditions are followed in full, each the mean of the corners at one extreme. Se-rich, where the crystal touches ZnAs₂, ZnSe and Na₄Zn₃Se₅, has Δμ = −1.30 eV for Na, −0.28 eV for Zn, −0.15 eV for As and −1.36 eV for Se. Se-poor, where the crystal touches NaZn₄As₃, NaZnAs and Zn, has Δμ = −1.05 eV for Na, 0.00 eV for Zn, −0.54 eV for As and −1.78 eV for Se.

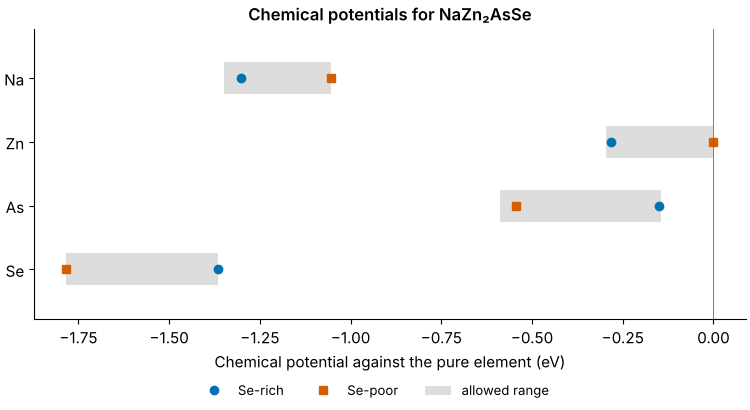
The range over which each element's chemical potential can vary, and its values under the two conditions that are used. The ranges aren't independent, since the potentials must add up to the crystal's own energy.

### Choosing each defect's site

The small cell has 30 distinct sites, and the widest corners of the atoms' Voronoi cells give 8 distinct voids. Its vectors are (4.097, 0.000, 0.000), (2.049, 3.549, 0.000) and (2.046, 1.181, 43.753) Å.

| Site | Fractional coordinates | In the small cell | Nearest atom (Å) |
|---|---|---|---|
| Na1 | 0.927 0.922 0.226 | 1 |  |
| Na2 | 0.870 0.867 0.392 | 1 |  |
| Na3 | 0.707 0.703 0.889 | 1 |  |
| Na4 | 0.651 0.650 0.055 | 1 |  |
| Na5 | 0.815 0.812 0.558 | 1 |  |
| Na6 | 0.757 0.758 0.723 | 1 |  |
| Zn1 | 0.627 0.626 0.123 | 1 |  |
| Zn2 | 0.277 0.274 0.175 | 1 |  |
| Zn3 | 0.571 0.568 0.291 | 1 |  |
| Zn4 | 0.221 0.218 0.339 | 1 |  |
| Zn5 | 0.404 0.404 0.788 | 1 |  |
| Zn6 | 0.057 0.054 0.836 | 1 |  |
| Zn7 | 0.352 0.349 0.954 | 1 |  |
| Zn8 | 0.002 0.000 0.002 | 1 |  |
| Zn9 | 0.515 0.513 0.457 | 1 |  |
| Zn10 | 0.166 0.163 0.505 | 1 |  |
| Zn11 | 0.463 0.462 0.610 | 1 |  |
| Zn12 | 0.113 0.113 0.658 | 1 |  |
| As1 | 0.609 0.605 0.180 | 1 |  |
| As2 | 0.552 0.549 0.347 | 1 |  |
| As3 | 0.387 0.385 0.844 | 1 |  |
| As4 | 0.332 0.331 0.010 | 1 |  |
| As5 | 0.497 0.494 0.513 | 1 |  |
| As6 | 0.133 0.131 0.602 | 1 |  |
| Se1 | 0.968 0.967 0.101 | 1 |  |
| Se2 | 0.246 0.242 0.268 | 1 |  |
| Se3 | 0.078 0.078 0.766 | 1 |  |
| Se4 | 0.026 0.023 0.931 | 1 |  |
| Se5 | 0.189 0.187 0.434 | 1 |  |
| Se6 | 0.439 0.439 0.680 | 1 |  |
| void 1 | 0.841 0.838 0.481 | 1 | 2.59 |
| void 2 | 0.897 0.893 0.315 | 1 | 2.59 |
| void 3 | 0.677 0.674 0.978 | 1 | 2.59 |
| void 4 | 0.729 0.729 0.812 | 1 | 2.59 |
| void 5 | 0.789 0.787 0.634 | 1 | 2.58 |
| void 6 | 0.309 0.308 0.078 | 1 | 2.57 |
| void 7 | 0.949 0.946 0.158 | 1 | 2.49 |
| void 8 | 0.297 0.297 0.112 | 1 | 2.42 |

Every vacancy, interstitial and antisite was first relaxed, shaken and neutral, in the potential PET-MAD, with the far atoms held, and the lowest site of each kind went on to DFT. Cations and anions were put on one another's sites only where their electronegativities are close. Such a potential knows no charge states, so a charged defect may prefer another site. The table gives the energy that it returned for each, in eV, with a star where the relaxation hadn't ended. The perfect supercell's was −400.757.

| Defect | Sites | Chosen |
|---|---|---|
| Na vacancy | Na1 −397.690; Na2 −397.677; Na3 −397.538; Na4 −397.501; Na5 −397.696; Na6 −397.501 | Na5 |
| Na interstitial | void 1 −401.844; void 2 −401.776; void 3 −401.838; void 4 −401.910; void 5 −401.869; void 6 −402.006; void 7 −401.504; void 8 −401.784 | void 6 |
| Na-on-Zn antisite | Zn1 −400.821; Zn2 −400.344; Zn3 −401.205; Zn4 −399.932; Zn5 −401.018; Zn6 −399.820; Zn7 −401.066; Zn8 −399.843; Zn9 −401.183; Zn10 −399.945; Zn11 −399.916; Zn12 −401.084 | Zn3 |
| Zn vacancy | Zn1 −396.828; Zn2 −397.403; Zn3 −397.723; Zn4 −397.500; Zn5 −397.587; Zn6 −397.416; Zn7 −397.573; Zn8 −397.401; Zn9 −397.753; Zn10 −397.538; Zn11 −397.520; Zn12 −397.679 | Zn9 |
| Zn interstitial | void 1 −399.859; void 2 −399.812; void 3 −399.870; void 4 −399.903; void 5 −399.880; void 6 −400.196; void 7 −400.135; void 8 −400.257 | void 8 |
| Zn-on-Na antisite | Na1 −398.170; Na2 −398.168; Na3 −398.183; Na4 −398.114; Na5 −398.268; Na6 −398.171 | Na5 |
| Zn-on-As antisite | As1 −394.088; As2 −394.256; As3 −394.251*; As4 −394.261; As5 −394.227*; As6 −394.259 | As4 |
| As vacancy | As1 −392.666; As2 −393.077; As3 −393.126; As4 −393.108; As5 −393.090; As6 −393.105 | As3 |
| As interstitial | void 1 −403.117; void 2 −403.144; void 3 −403.110; void 4 −403.021; void 5 −403.040*; void 6 −402.547; void 7 −403.757; void 8 −403.382 | void 7 |
| As-on-Zn antisite | Zn1 −401.729; Zn2 −402.574; Zn3 −401.556; Zn4 −401.820; Zn5 −401.664; Zn6 −401.870; Zn7 −401.630; Zn8 −401.843; Zn9 −401.601; Zn10 −401.868; Zn11 −401.910; Zn12 −401.653 | Zn2 |
| As-on-Se antisite | Se1 −400.248; Se2 −400.801; Se3 −400.672; Se4 −400.690; Se5 −400.793; Se6 −400.736 | Se2 |
| Se vacancy | Se1 −393.715; Se2 −393.160; Se3 −393.202; Se4 −393.190; Se5 −393.196; Se6 −393.247 | Se1 |
| Se interstitial | void 1 −402.797; void 2 −402.821; void 3 −402.842; void 4 −402.771; void 5 −401.213*; void 6 −403.305*; void 7 −403.086; void 8 −403.064 | void 6 |
| Se-on-As antisite | As1 −399.713; As2 −399.881; As3 −400.017; As4 −399.991; As5 −399.938; As6 −399.988 | As3 |

Together these 110 relaxations took 4 min of wall time on 60 CPU cores.

### How a charged supercell is read

A charged supercell has a neutralising background, and its charge meets its own images. The correction is that of Kumagai and Oba: the energy of a point charge's lattice in the permittivity above is taken away, and so is q times the constant by which the potential at the far atoms differs from that point charge's. The scatter about that constant, to which strain, shifted layers and any carrier held far from the defect also add, goes into the error bar. One thing is added to their method. A host atom whose potential misses the far atoms' median by over 1.5 V, and five times their median miss, has usually changed its charge or its bonds. So it and its nearest neighbours aren't counted among the far atoms.

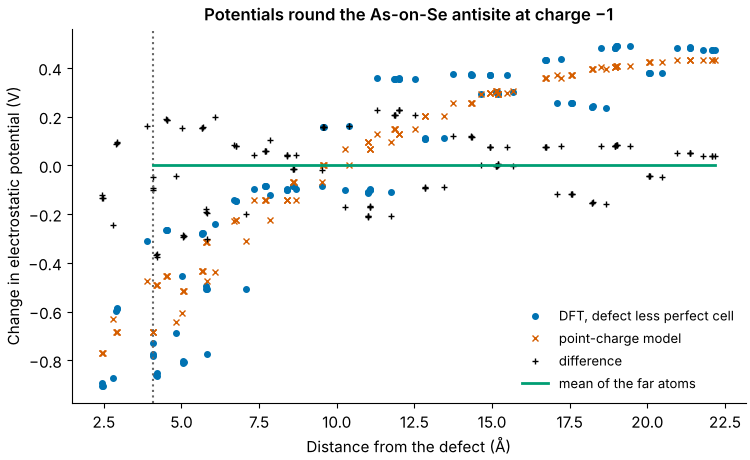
The change in potential at each atom round the As-on-Se antisite at charge −1, against that of a screened point charge. Beyond the dotted line, at 4.10 Å, the difference averages 0.003 V and scatters by 0.146 V.

Each defect's orbitals are measured from the perfect supercell's highest filled level, 2.042 eV, after aligning the two cells' mean potentials. Those well inside its gap, which ends at 2.20 eV on this scale, are listed, with the last filled and first empty ones. That highest level isn't E_v, since the supercell's one k-point misses the true band edges. In the same functional those lie at 0.43 and 1.19 eV on this scale. Atoms are numbered as in each supercell.

An orbital spans 1/Σw² atoms, where w are its shares in the atoms' spheres. The perfect supercell's highest filled and lowest empty orbitals span 10.5 and 29.3. A carrier counts as gone to a band if its orbital spans over 40% as many atoms as that band's, and lies no more than 0.35 eV into the gap from it. If the orbital closely resembles the band's own, twice that depth is allowed. An orbital that spans at most 12 atoms, and is centred within 3.2 Å of the defect, always counts as the defect's own. So does one that is mostly on a single ion, or whose band's edge is itself a level of single ions.

### The defects, one by one

Each energy's error bar adds these in quadrature, in this order: its change with the second sampling of k, the charge times the scatter of the far atoms' potentials, and the energy that the optimiser still expected to gain, or that of the last three steps where a large force was left. The sum goes up to the next 0.01 eV, unless it's within 0.003 eV of the one below, and is never under 0.01 eV. In VASP's lines F is the free energy and E0 the energy without smearing, which is the one used, and the count of steps starts again whenever the program did. Each defect's first charges were guessed from its ions' nominal charges or valence electrons, and go up to three steps towards neutral or just past it. The cheaper defects at least got a further charge where the last had a half-filled level or lost a carrier to a band, and some a second start where two charges had relaxed to different structures. A transition level's error bar is found in the same way, from the difference of its two states' changes with k and from their other parts, over the change of charge.

The nominal charges, +1 for Na, +2 for Zn, −3 for As and −2 for Se, balance the formula and choose the charges and dopants that are tried. They needn't be the ions' real ones.

#### The Na vacancy, on site Na5

##### Charge 0

VASP printed this energy after each step of the relaxation, in eV, and then these last iterations.

```
   1 F= -.12501177E+04 E0= -.12501156E+04  d E =-.422765E-02  mag=     0.9459
   1 F= -.12504690E+04 E0= -.12504677E+04  d E =-.125047E+04  mag=     0.9349
   2 F= -.12505083E+04 E0= -.12505066E+04  d E =-.125051E+04  mag=     0.9450
   3 F= -.12505324E+04 E0= -.12505303E+04  d E =-.125053E+04  mag=     0.9572
   4 F= -.12505514E+04 E0= -.12505502E+04  d E =-.125055E+04  mag=     0.9715
   5 F= -.12505716E+04 E0= -.12505704E+04  d E =-.125057E+04  mag=     0.9698
   6 F= -.12505815E+04 E0= -.12505808E+04  d E =-.125058E+04  mag=     0.9659
   7 F= -.12505892E+04 E0= -.12505882E+04  d E =-.125059E+04  mag=     0.9719
   8 F= -.12505911E+04 E0= -.12505903E+04  d E =-.125059E+04  mag=     0.9705
   9 F= -.12505926E+04 E0= -.12505915E+04  d E =-.125059E+04  mag=     0.9734
  10 F= -.12505934E+04 E0= -.12505922E+04  d E =-.125059E+04  mag=     0.9734
   1 F= -.12505945E+04 E0= -.12505928E+04  d E =-.325028E-02  mag=     0.9795

       N       E                     dE             d eps       ncg     rms          rms(c)
...
DAV:   2    -0.125060567297E+04    0.27373E-03   -0.19196E-01  2310   0.135E+00    0.620E-01
DAV:   3    -0.125059998148E+04    0.56915E-02   -0.38958E-02  2295   0.707E-01    0.360E-01
DAV:   4    -0.125059462532E+04    0.53562E-02   -0.16767E-02  2340   0.612E-01    0.175E-01
DAV:   5    -0.125059497357E+04   -0.34825E-03   -0.13615E-02  2505   0.523E-01    0.392E-01
DAV:   6    -0.125059458760E+04    0.38598E-03   -0.13085E-02  2100   0.256E-01    0.177E-01
DAV:   7    -0.125059446852E+04    0.11907E-03   -0.11454E-03  2010   0.156E-01
   1 F= -.12505945E+04 E0= -.12505928E+04  d E =-.325028E-02  mag=     0.9795

  free  energy   TOTEN  =     -1250.59446852 eV
  energy  without entropy=    -1250.59121825  energy(sigma->0) =    -1250.59284338
```

It started from PET-MAD's structure, with the bonds round one or two ions bent to hold the extra charge, slightly shaken. In 12 steps F fell by 0.48 eV, E0 ended at −1250.5928 eV, and the largest force ended at 0.026 eV/Å. The cell's moment is 0.95 μB. The relaxation and the second sampling of k took 17 min of wall time on 60 CPU cores.

Its atoms are Na 1 to 23, Zn 24 to 71, As 72 to 95 and Se 96 to 119. These are the relaxed atoms nearest to the defect, and any others that moved far or hold much spin, with the moments that VASP found in their spheres.

| Atom | From the defect (Å) | Offset x, y, z (Å) | Moved (Å) | Moment (μB) |
|---|---|---|---|---|
| As83 | 3.05 | −2.05 1.20 1.91 | 0.02 | 0.05 |
| As82 | 3.05 | −0.03 2.36 −1.94 | 0.02 | 0.05 |
| As89 | 3.06 | 0.02 −2.39 1.91 | 0.05 | 0.06 |
| As88 | 3.07 | 2.05 −1.21 −1.94 | 0.04 | 0.04 |
| As95 | 3.07 | 2.09 1.20 1.90 | 0.04 | 0.06 |
| As76 | 3.11 | −2.10 −1.21 −1.94 | 0.05 | 0.05 |
| Zn69 | 3.14 | 1.98 1.14 −2.15 | 0.17 | 0.02 |
| Zn34 | 3.17 | −1.97 −1.15 2.19 | 0.16 | 0.02 |
| Zn57 | 3.18 | −0.04 −2.34 −2.15 | 0.15 | 0.02 |
| Zn45 | 3.20 | −2.08 1.14 −2.15 | 0.16 | 0.02 |
| Zn46 | 3.21 | 0.04 2.34 2.19 | 0.16 | 0.02 |
| Zn58 | 3.22 | 2.06 −1.15 2.19 | 0.15 | 0.02 |
| Na22 | 4.09 | −2.04 3.55 −0.01 | 0.01 | 0.00 |
| Na16 | 4.09 | −4.09 −0.01 −0.01 | 0.01 | 0.00 |

VASP's levels round the last filled one were these, in eV.

```
 spin component 1
 k-point     1 :       0.1880   -0.1470   -0.4580
  band No.  band energies     occupation
    496       1.6534      1.00000
    497       1.7778      1.00000
    498       1.8004      1.00000
    499       1.8367      1.00000
    500       1.8860      1.00000
    501       1.9440      0.97463
    502       4.2413      0.00000
    503       4.3300      0.00000
    504       4.4123      0.00000
    505       4.4204      0.00000
    506       4.4456      0.00000
    507       4.4783      0.00000
 spin component 2
 k-point     1 :       0.1880   -0.1470   -0.4580
  band No.  band energies     occupation
    495       1.3660      1.00000
    496       1.7797      1.00000
    497       1.8198      1.00000
    498       1.8502      1.00000
    499       1.8871      1.00000
    500       1.9445      0.97263
    501       1.9945      0.05274
    502       4.2440      0.00000
    503       4.3312      0.00000
    504       4.4146      0.00000
    505       4.4213      0.00000
    506       4.4476      0.00000
```

The mean potential at the atoms differs from the perfect cell's so that +0.063 eV is added to each, and the perfect cell's highest filled level, 2.042 eV, is taken away. The shares are from VASP's projections on the atoms.

| Spin | Band | Level (eV) | Filling | Atoms spanned | Largest shares |
|---|---|---|---|---|---|
| up | 501 | −0.04 | 0.97 | 13.9 | As75 11%, As81 11%, As93 11% |
| up | 502 | 2.26 | 0.00 | 31.3 | Zn38 5%, Zn50 5%, Zn62 5% |
| down | 500 | −0.04 | 0.97 | 14.1 | As75 11%, As81 11%, As93 11% |
| down | 501 | 0.01 | 0.05 | 17.6 | As95 9%, As89 8%, As83 8% |

The orbital that holds the hole, or part of it, spans 17.6 atoms and lies near the valence band's edge, so the hole has gone to the band. From this start the defect doesn't localise that carrier, so this isn't counted as a charge state of its own. The carrier is taken as free, which leaves out any weaker binding.

##### Charge −1

VASP printed this energy after each step of the relaxation, in eV, and then these last iterations.

```
   1 F= -.12477901E+04 E0= -.12477901E+04  d E =-.219565E-20
   1 F= -.12482974E+04 E0= -.12482974E+04  d E =-.124830E+04
   2 F= -.12483281E+04 E0= -.12483281E+04  d E =-.124833E+04
   3 F= -.12483133E+04 E0= -.12483133E+04  d E =-.124831E+04
   4 F= -.12483608E+04 E0= -.12483608E+04  d E =-.124836E+04
   5 F= -.12483664E+04 E0= -.12483664E+04  d E =-.124837E+04
   6 F= -.12483771E+04 E0= -.12483771E+04  d E =-.124838E+04
   7 F= -.12483782E+04 E0= -.12483782E+04  d E =-.124838E+04
   8 F= -.12483817E+04 E0= -.12483817E+04  d E =-.124838E+04
   9 F= -.12483899E+04 E0= -.12483899E+04  d E =-.124839E+04
  10 F= -.12483933E+04 E0= -.12483933E+04  d E =-.124839E+04
  11 F= -.12483977E+04 E0= -.12483977E+04  d E =-.124840E+04
  12 F= -.12484006E+04 E0= -.12484006E+04  d E =-.124840E+04
  13 F= -.12484019E+04 E0= -.12484019E+04  d E =-.124840E+04
   1 F= -.12484025E+04 E0= -.12484025E+04  d E =-.660726E-26

       N       E                     dE             d eps       ncg     rms          rms(c)
DAV:   1    -0.124844026567E+04   -0.12484E+04   -0.27647E+00  1170   0.337E+00    0.103E+00
DAV:   2    -0.124840967057E+04    0.30595E-01   -0.24447E-01  1200   0.206E+00    0.531E-01
DAV:   3    -0.124840018729E+04    0.94833E-02   -0.85337E-02  1140   0.630E-01    0.305E-01
DAV:   4    -0.124840265191E+04   -0.24646E-02   -0.41821E-02  1110   0.406E-01    0.191E-01
DAV:   5    -0.124840266936E+04   -0.17448E-04   -0.43663E-03  1140   0.303E-01    0.114E-01
DAV:   6    -0.124840254178E+04    0.12758E-03   -0.94555E-04   960   0.154E-01
   1 F= -.12484025E+04 E0= -.12484025E+04  d E =-.660726E-26

  free  energy   TOTEN  =     -1248.40254178 eV
  energy  without entropy=    -1248.40254178  energy(sigma->0) =    -1248.40254178
```

At this charge every ion could keep its nominal one. It started from the perfect crystal's positions, slightly shaken. In 15 steps F fell by 0.61 eV, E0 ended at −1248.4025 eV, and the largest force ended at 0.020 eV/Å. Its electrons are even in number, and this run had no unpaired spins. The relaxation and the second sampling of k took 16 min of wall time on 60 CPU cores.

Its atoms are Na 1 to 23, Zn 24 to 71, As 72 to 95 and Se 96 to 119. These are the relaxed atoms nearest to the defect, and any others that moved far.

| Atom | From the defect (Å) | Offset x, y, z (Å) | Moved (Å) |
|---|---|---|---|
| As89 | 3.07 | 0.03 −2.36 1.96 | 0.04 |
| As83 | 3.08 | −2.04 1.21 1.96 | 0.04 |
| As88 | 3.09 | 2.03 −1.20 −1.99 | 0.04 |
| As82 | 3.09 | −0.02 2.37 −1.99 | 0.03 |
| Zn69 | 3.10 | 2.00 1.15 −2.07 | 0.24 |
| As95 | 3.10 | 2.09 1.20 1.95 | 0.04 |
| As76 | 3.11 | −2.08 −1.20 −1.98 | 0.03 |
| Zn45 | 3.12 | −2.03 1.15 −2.07 | 0.24 |
| Zn34 | 3.13 | −1.99 −1.15 2.11 | 0.23 |
| Zn46 | 3.15 | 0.02 2.34 2.11 | 0.23 |
| Zn58 | 3.16 | 2.05 −1.15 2.11 | 0.23 |
| Zn57 | 3.17 | −0.02 −2.35 −2.12 | 0.18 |
| Na22 | 4.10 | −2.05 3.55 0.00 | 0.00 |
| Na16 | 4.10 | −4.10 −0.01 0.01 | 0.01 |

VASP's levels round the last filled one were these, in eV.

```
 k-point     1 :       0.1880   -0.1470   -0.4580
  band No.  band energies     occupation
    496       1.5595      2.00000
    497       1.6049      2.00000
    498       1.6822      2.00000
    499       1.8204      2.00000
    500       2.2785      2.00000
    501       2.4406      2.00000
    502       4.0617      0.00000
    503       4.1171      0.00000
    504       4.1571      0.00000
    505       4.1842      0.00000
    506       4.2073      0.00000
    507       4.4023      0.00000
```

The mean potential at the atoms differs from the perfect cell's so that +0.055 eV is added to each, and the perfect cell's highest filled level, 2.042 eV, is taken away. The shares are from VASP's projections on the atoms.

| Band | Level (eV) | Filling | Atoms spanned | Largest shares |
|---|---|---|---|---|
| 500 | 0.29 | 1.00 | 14.9 | As76 10%, As82 10%, As88 10% |
| 501 | 0.45 | 1.00 | 14.7 | As95 11%, As83 10%, As89 10% |
| 502 | 2.07 | 0.00 | 28.1 | Zn30 6%, Zn42 6%, Zn66 6% |

VASP's potentials at the atoms were these, in eV.

```
       1 -52.5408       2 -52.1056       3 -52.3546       4 -52.3837       5 -52.0798
       6 -52.5423       7 -52.0820       8 -52.3571       9 -52.3835      10 -51.6306
      11 -52.0589      12 -52.5417      13 -52.0807      14 -52.3550      15 -52.3834
      16 -51.6470      17 -52.0632      18 -52.5407      19 -52.0866      20 -52.3547
      21 -52.3836      22 -51.6461      23 -52.0649      24 -42.7044      25 -42.8928
      26 -42.8547      27 -42.5979      28 -42.7299      29 -42.4959      30 -42.9516
      31 -42.7369      32 -42.1963      33 -41.9466      34 -41.8802      35 -42.1582
      36 -42.7045      37 -42.8925      38 -42.8563      39 -42.6006      40 -42.7308
      41 -42.4984      42 -42.9508      43 -42.7370      44 -42.1855      45 -41.9473
      46 -41.8899      47 -42.1336      48 -42.7045      49 -42.8929      50 -42.8574
      51 -42.6018      52 -42.7288      53 -42.4956      54 -42.9509      55 -42.7362
      56 -42.1892      57 -41.9427      58 -41.8911      59 -42.1377      60 -42.7044
      61 -42.8931      62 -42.8578      63 -42.6000      64 -42.7296      65 -42.4962
      66 -42.9516      67 -42.7358      68 -42.2131      69 -41.9401      70 -41.8839
      71 -42.1469      72 -56.2815      73 -56.0236      74 -55.8923      75 -56.1338
      76 -55.3738      77 -55.3757      78 -56.2817      79 -56.0237      80 -55.8928
      81 -56.1340      82 -55.3611      83 -55.2909      84 -56.2813      85 -56.0244
      86 -55.8920      87 -56.1340      88 -55.3617      89 -55.3000      90 -56.2812
      91 -56.0257      92 -55.8931      93 -56.1341      94 -55.4376      95 -55.3121
      96 -60.1131      97 -60.4057      98 -60.2589      99 -60.4796     100 -59.7548
     101 -59.6871     102 -60.1132     103 -60.4059     104 -60.2620     105 -60.4794
     106 -59.7608     107 -59.6925     108 -60.1134     109 -60.4065     110 -60.2577
     111 -60.4800     112 -59.7597     113 -59.6913     114 -60.1133     115 -60.4070
     116 -60.2574     117 -60.4798     118 -59.7610     119 -59.6944
```

The point-charge model gives −0.156 eV for the images. Beyond 4.10 Å the 104 far atoms' potentials differ from the model's by +0.029 V, with a scatter of 0.085 V. So E_corr = −0.156 − (−1)(0.029) = −0.127 eV.

E_defect − E_perfect = −1248.4025 − (−1256.1357) = 7.733 eV.

With the second sampling of k the same atoms gave this.

```
   1 F= -.12560763E+04 E0= -.12560763E+04  d E =-.914022E-22
```

There the difference is −1256.0763 − (−1263.8462) = 7.770 eV. The error bar is √(0.037² + 0.085² + 0.001²), which is rounded to 0.09 eV.

Against the pure elements, with E_F = 0, E_f = 7.733 + (−0.127) + (−3.274) + (−1)(2.221) = 2.11 ± 0.09 eV. It becomes 2.11 + (−1.30) = 0.81 eV when Se-rich and 2.11 + (−1.05) = 1.06 eV when Se-poor.

##### Its transition levels

Only charge −1 counts as a state of its own, so no level is found.

#### The Na interstitial, from void 6

##### Charge +1

VASP printed this energy after each step of the relaxation, in eV, and then these last iterations.

```
   1 F= -.12618432E+04 E0= -.12618432E+04  d E =-.157737E-15
   1 F= -.12620932E+04 E0= -.12620932E+04  d E =-.126209E+04
   2 F= -.12621390E+04 E0= -.12621390E+04  d E =-.126214E+04
   3 F= -.12621646E+04 E0= -.12621646E+04  d E =-.126216E+04
   4 F= -.12621620E+04 E0= -.12621620E+04  d E =-.126216E+04
   5 F= -.12621811E+04 E0= -.12621811E+04  d E =-.126218E+04
   6 F= -.12621944E+04 E0= -.12621944E+04  d E =-.126219E+04
   7 F= -.12622008E+04 E0= -.12622008E+04  d E =-.126220E+04
   8 F= -.12622028E+04 E0= -.12622028E+04  d E =-.126220E+04
   9 F= -.12622124E+04 E0= -.12622124E+04  d E =-.126221E+04
  10 F= -.12622148E+04 E0= -.12622148E+04  d E =-.126221E+04
   1 F= -.12622160E+04 E0= -.12622160E+04  d E =-.156173E-27

       N       E                     dE             d eps       ncg     rms          rms(c)
...
DAV:   3    -0.126218182576E+04    0.42001E-01   -0.70738E-01  1575   0.428E+00    0.605E-01
DAV:   4    -0.126221711544E+04   -0.35290E-01   -0.40120E-01  1065   0.123E+00    0.467E-01
DAV:   5    -0.126221639970E+04    0.71574E-03   -0.29024E-02  1140   0.102E+00    0.265E-01
DAV:   6    -0.126221627386E+04    0.12584E-03   -0.16042E-02  1095   0.263E-01    0.128E-01
DAV:   7    -0.126221592001E+04    0.35385E-03   -0.37765E-03  1110   0.314E-01    0.770E-02
DAV:   8    -0.126221600371E+04   -0.83702E-04   -0.16886E-03   975   0.103E-01
   1 F= -.12622160E+04 E0= -.12622160E+04  d E =-.156173E-27

  free  energy   TOTEN  =     -1262.21600371 eV
  energy  without entropy=    -1262.21600371  energy(sigma->0) =    -1262.21600371
```

At this charge every ion could keep its nominal one. It started from PET-MAD's structure, slightly shaken. In 12 steps F fell by 0.37 eV, E0 ended at −1262.2160 eV, and the largest force ended at 0.020 eV/Å. Its electrons are even in number, and this run had no unpaired spins. The relaxation and the second sampling of k took 13 min of wall time on 60 CPU cores.

Its atoms are Na 1 to 25, Zn 26 to 73, As 74 to 97 and Se 98 to 121. These are the relaxed atoms nearest to the defect, and any others that moved far.

| Atom | From the defect (Å) | Offset x, y, z (Å) | Moved (Å) |
|---|---|---|---|
| Na25 (the defect's) | 0.00 | 0.00 0.00 0.00 |  |
| Se116 | 2.67 | −2.07 −1.21 1.18 | 0.05 |
| Se110 | 2.69 | 0.02 2.41 1.18 | 0.07 |
| Se104 | 2.70 | 2.11 −1.21 1.17 | 0.06 |
| As77 | 2.81 | −0.01 0.03 −2.81 | 0.04 |
| Na10 | 2.87 | −0.01 −2.70 −0.99 | 0.36 |
| Na4 | 2.90 | 2.34 1.39 −0.98 | 0.36 |
| Na16 | 2.92 | −2.36 1.39 −0.99 | 0.41 |
| Zn26 | 3.24 | 2.06 1.18 2.19 | 0.08 |
| Zn50 | 3.25 | −2.08 1.19 2.19 | 0.07 |
| Zn38 | 3.25 | −0.01 −2.40 2.19 | 0.07 |
| Zn57 | 4.01 | 2.04 −1.15 −3.25 | 0.07 |
| Zn33 | 4.02 | −2.06 −1.15 −3.25 | 0.07 |
| Zn45 | 4.05 | −0.01 2.40 −3.26 | 0.08 |
| Zn69 | 5.87 | −0.01 −4.70 −3.52 | 0.33 |

These pairs are much closer than any of their kind in the perfect crystal: Na–Na at 2.87 Å, Na–Na at 2.90 Å, Na–Na at 2.92 Å and Na–Na at 3.48 Å.

VASP's levels round the last filled one were these, in eV.

```
 k-point     1 :       0.1880   -0.1470   -0.4580
  band No.  band energies     occupation
    502       1.6577      2.00000
    503       1.7000      2.00000
    504       1.9546      2.00000
    505       2.1730      2.00000
    506       2.2503      2.00000
    507       2.4336      2.00000
    508       4.0208      0.00000
    509       4.1082      0.00000
    510       4.1383      0.00000
    511       4.1825      0.00000
    512       4.3356      0.00000
    513       4.5080      0.00000
```

The mean potential at the atoms differs from the perfect cell's so that −0.056 eV is added to each, and the perfect cell's highest filled level, 2.042 eV, is taken away. The shares are from VASP's projections on the atoms.

| Band | Level (eV) | Filling | Atoms spanned | Largest shares |
|---|---|---|---|---|
| 506 | 0.15 | 1.00 | 13.2 | As78 12%, As84 12%, As96 12% |
| 507 | 0.34 | 1.00 | 13.1 | As79 12%, As85 12%, As97 12% |
| 508 | 1.92 | 0.00 | 24.8 | Zn32 7%, Zn62 7%, Se116 6% |
| 509 | 2.01 | 0.00 | 21.3 | Zn38 10%, Zn39 9%, Zn50 8% |
| 510 | 2.04 | 0.00 | 17.7 | Zn63 13%, Zn51 12%, Se110 7% |
| 511 | 2.08 | 0.00 | 19.5 | Zn27 15%, Se98 7%, Zn62 6% |

VASP's potentials at the atoms were these, in eV.

```
       1 -52.3146       2 -51.8957       3 -52.0564       4 -52.7035       5 -51.5820
       6 -51.8604       7 -52.3141       8 -51.8953       9 -52.0539      10 -52.7117
      11 -51.5818      12 -51.8621      13 -52.3153      14 -51.8953      15 -52.0530
      16 -52.6821      17 -51.5818      18 -51.8625      19 -52.3184      20 -51.8952
      21 -52.0915      22 -52.4484      23 -51.5821      24 -51.8574      25 -52.7261
      26 -42.8127      27 -42.7896      28 -42.5667      29 -42.3075      30 -42.3830
      31 -42.1241      32 -42.9185      33 -42.6343      34 -42.2275      35 -41.9858
      36 -41.8920      37 -42.1635      38 -42.8163      39 -42.7991      40 -42.5668
      41 -42.3071      42 -42.3898      43 -42.1258      44 -42.8555      45 -42.6256
      46 -42.2276      47 -41.9859      48 -41.8917      49 -42.1634      50 -42.8225
      51 -42.7998      52 -42.5670      53 -42.3069      54 -42.3890      55 -42.1255
      56 -42.8544      57 -42.6240      58 -42.2276      59 -41.9859      60 -41.8917
      61 -42.1635      62 -42.8736      63 -42.7995      64 -42.5665      65 -42.3074
      66 -42.3876      67 -42.1272      68 -42.8619      69 -42.6524      70 -42.2276
      71 -41.9858      72 -41.8919      73 -42.1633      74 -56.2190      75 -55.7432
      76 -55.5247      77 -56.1378      78 -55.4120      79 -55.3183      80 -56.2199
      81 -55.7434      82 -55.5334      83 -56.0158      84 -55.4119      85 -55.3183
      86 -56.2228      87 -55.7431      88 -55.5325      89 -56.0163      90 -55.4120
      91 -55.3184      92 -56.2432      93 -55.7430      94 -55.5310      95 -56.0158
      96 -55.4119      97 -55.3181      98 -60.3485      99 -60.1360     100 -59.9389
     101 -60.4091     102 -59.7887     103 -59.7181     104 -60.3352     105 -60.1346
     106 -59.9404     107 -60.4085     108 -59.7888     109 -59.7179     110 -60.3417
     111 -60.1345     112 -59.9401     113 -60.4088     114 -59.7888     115 -59.7178
     116 -60.3463     117 -60.1352     118 -59.9421     119 -60.4280     120 -59.7886
     121 -59.7180
```

The point-charge model gives −0.156 eV for the images. Beyond 4.10 Å the 107 far atoms' potentials differ from the model's by −0.041 V, with a scatter of 0.080 V. So E_corr = −0.156 − (+1)(−0.041) = −0.115 eV.

E_defect − E_perfect = −1262.2160 − (−1256.1357) = −6.080 eV.

With the second sampling of k the same atoms gave this.

```
   1 F= -.12698732E+04 E0= -.12698732E+04  d E =-.678801E-25
```

There the difference is −1269.8732 − (−1263.8462) = −6.027 eV. The error bar is √(0.053² + 0.080² + 0.001²), which is rounded to 0.10 eV.

Against the pure elements, with E_F = 0, E_f = −6.080 + (−0.115) − (−3.274) + (+1)(2.221) = −0.70 ± 0.10 eV. It becomes −0.70 − (−1.30) = 0.60 eV when Se-rich and −0.70 − (−1.05) = 0.35 eV when Se-poor.

##### Charge 0, from the atoms of charge −1

VASP printed this energy after each step of the relaxation, in eV, and then these last iterations.

```
   1 F= -.12573429E+04 E0= -.12573398E+04  d E =-.617089E-02  mag=     0.9374
   1 F= -.12577955E+04 E0= -.12577955E+04  d E =-.125780E+04  mag=     0.9920
   2 F= -.12579616E+04 E0= -.12579616E+04  d E =-.125796E+04  mag=     0.9980
   3 F= -.12580060E+04 E0= -.12580060E+04  d E =-.125801E+04  mag=     0.9990
   4 F= -.12580373E+04 E0= -.12580373E+04  d E =-.125804E+04  mag=     1.0001
   5 F= -.12580552E+04 E0= -.12580552E+04  d E =-.125806E+04  mag=     1.0010
   6 F= -.12580739E+04 E0= -.12580739E+04  d E =-.125807E+04  mag=     1.0037
   7 F= -.12580893E+04 E0= -.12580893E+04  d E =-.125809E+04  mag=     1.0024
   8 F= -.12581115E+04 E0= -.12581115E+04  d E =-.125811E+04  mag=     0.9991
   9 F= -.12581450E+04 E0= -.12581450E+04  d E =-.125815E+04  mag=     0.9981
  10 F= -.12579858E+04 E0= -.12579858E+04  d E =-.125799E+04  mag=     0.9977
  11 F= -.12581782E+04 E0= -.12581782E+04  d E =-.125818E+04  mag=     0.9989
  12 F= -.12582012E+04 E0= -.12582012E+04  d E =-.125820E+04  mag=     1.0005
  13 F= -.12582151E+04 E0= -.12582151E+04  d E =-.125822E+04  mag=     1.0009
  14 F= -.12582235E+04 E0= -.12582235E+04  d E =-.125822E+04  mag=     1.0000
  15 F= -.12582337E+04 E0= -.12582337E+04  d E =-.125823E+04  mag=     1.0007
  16 F= -.12582418E+04 E0= -.12582418E+04  d E =-.125824E+04  mag=     1.0016
  17 F= -.12582453E+04 E0= -.12582453E+04  d E =-.125825E+04  mag=     1.0011
  18 F= -.12582477E+04 E0= -.12582477E+04  d E =-.125825E+04  mag=     1.0009
  19 F= -.12582498E+04 E0= -.12582498E+04  d E =-.125825E+04  mag=     1.0002
  20 F= -.12582466E+04 E0= -.12582466E+04  d E =-.125825E+04  mag=     0.9996
  21 F= -.12582516E+04 E0= -.12582516E+04  d E =-.125825E+04  mag=     0.9998
  22 F= -.12582523E+04 E0= -.12582523E+04  d E =-.125825E+04  mag=     1.0000
  23 F= -.12582544E+04 E0= -.12582544E+04  d E =-.125825E+04  mag=     1.0002
   1 F= -.12582553E+04 E0= -.12582553E+04  d E =-.267139E-34  mag=     1.0000

       N       E                     dE             d eps       ncg     rms          rms(c)
...
DAV:   3    -0.125825736832E+04    0.65339E-02   -0.21518E-02  2220   0.372E-01    0.261E-01
DAV:   4    -0.125825575635E+04    0.16120E-02   -0.18369E-02  2220   0.458E-01    0.125E-01
DAV:   5    -0.125825601764E+04   -0.26129E-03   -0.78646E-03  2100   0.227E-01    0.112E-01
DAV:   6    -0.125825577092E+04    0.24672E-03   -0.12512E-03  2025   0.152E-01    0.656E-02
DAV:   7    -0.125825552139E+04    0.24953E-03   -0.40641E-04  1380   0.996E-02    0.336E-02
DAV:   8    -0.125825531460E+04    0.20679E-03   -0.48902E-04  1410   0.104E-01
   1 F= -.12582553E+04 E0= -.12582553E+04  d E =-.267139E-34  mag=     1.0000

  free  energy   TOTEN  =     -1258.25531460 eV
  energy  without entropy=    -1258.25531460  energy(sigma->0) =    -1258.25531460
```

It has 1 electron more than the nominal charges would give. It started from an earlier relaxed structure of charge −1, whose atoms had ended in other places. In 25 steps F fell by 0.91 eV, E0 ended at −1258.2553 eV, and the largest force ended at 0.023 eV/Å. The cell's moment is 1.00 μB. The relaxation and the second sampling of k took 41 min of wall time on 60 CPU cores.

Its atoms are Na 1 to 25, Zn 26 to 73, As 74 to 97 and Se 98 to 121. These are the relaxed atoms nearest to the defect, and any others that moved far or hold much spin, with the moments that VASP found in their spheres.

| Atom | From the defect (Å) | Offset x, y, z (Å) | Moved (Å) | Moment (μB) |
|---|---|---|---|---|
| Na25 (the defect's) | 0.00 | 0.00 0.00 0.00 |  | 0.00 |
| Se116 | 2.65 | −2.11 −1.15 1.10 | 0.13 | 0.03 |
| Se104 | 2.65 | 2.28 −1.10 0.78 | 0.34 | 0.06 |
| Se110 | 2.65 | 0.06 2.46 1.00 | 0.12 | 0.01 |
| Na10 | 2.85 | 0.20 −2.68 −0.94 | 0.35 | 0.00 |
| Na16 | 2.87 | −2.28 1.46 −0.94 | 0.41 | 0.00 |
| As77 | 2.90 | 0.12 0.04 −2.89 | 0.07 | 0.00 |
| Na4 | 3.00 | 2.48 1.40 −0.97 | 0.41 | 0.00 |
| Zn38 | 3.16 | −0.07 −2.17 2.29 | 0.34 | 0.07 |
| Zn26 | 3.18 | 2.10 1.20 2.06 | 0.04 | 0.00 |
| Zn50 | 3.23 | −2.04 1.20 2.19 | 0.15 | 0.01 |
| Zn27 | 3.91 | 0.09 −0.15 3.90 | 0.46 | 0.11 |
| Zn33 | 3.95 | −1.93 −1.14 −3.25 | 0.07 | 0.00 |
| Zn45 | 4.00 | 0.13 2.41 −3.19 | 0.11 | 0.00 |
| As80 | 5.39 | 0.00 −2.44 4.81 | 0.31 | 0.06 |
| Zn69 | 5.86 | −3.98 2.40 −3.57 | 0.31 | 0.00 |

These pairs are much closer than any of their kind in the perfect crystal: Zn–Zn at 2.59 Å, Na–Na at 2.85 Å, Na–Na at 2.87 Å and Na–Na at 3.00 Å.

VASP's levels round the last filled one were these, in eV.

```
 spin component 1
 k-point     1 :       0.1880   -0.1470   -0.4580
  band No.  band energies     occupation
    503       1.8738      1.00000
    504       1.9275      1.00000
    505       2.0639      1.00000
    506       2.1010      1.00000
    507       2.1953      1.00000
    508       3.5793      1.00000
    509       4.2303      0.00000
    510       4.3824      0.00000
    511       4.4124      0.00000
    512       4.4673      0.00000
    513       4.5323      0.00000
    514       4.5687      0.00000
 spin component 2
 k-point     1 :       0.1880   -0.1470   -0.4580
  band No.  band energies     occupation
    502       1.7464      1.00000
    503       1.8739      1.00000
    504       1.9276      1.00000
    505       2.0648      1.00000
    506       2.1025      1.00000
    507       2.2319      1.00000
    508       4.1550      0.00000
    509       4.2661      0.00000
    510       4.3959      0.00000
    511       4.4285      0.00000
    512       4.4746      0.00000
    513       4.5475      0.00000
```

The mean potential at the atoms differs from the perfect cell's so that −0.051 eV is added to each, and the perfect cell's highest filled level, 2.042 eV, is taken away. The shares are from VASP's projections on the atoms.

| Spin | Band | Level (eV) | Filling | Atoms spanned | Largest shares |
|---|---|---|---|---|---|
| up | 507 | 0.10 | 1.00 | 9.3 | As74 16%, As80 15%, As86 14% |
| up | 508 | 1.49 | 1.00 | 9.3 | Zn27 21%, Zn38 15%, As80 12% |
| up | 509 | 2.14 | 0.00 | 22 | Zn32 9%, Zn44 8%, Se107 7% |
| down | 507 | 0.14 | 1.00 | 8.8 | As74 17%, As80 15%, As86 14% |
| down | 508 | 2.06 | 0.00 | 23.7 | Zn38 10%, Zn27 9%, Se104 7% |

E_defect − E_perfect = −1258.2553 − (−1256.1357) = −2.120 eV.

With the second sampling of k the same atoms gave this.

```
   1 F= -.12656250E+04 E0= -.12656250E+04  d E =-.158238E-19  mag=     0.9493
```

There the difference is −1265.6250 − (−1263.8462) = −1.779 eV. The error bar is √(0.341² + 0.000²), which is rounded to 0.34 eV.

Against the pure elements, with E_F = 0, E_f = −2.120 − (−3.274) = 1.15 ± 0.34 eV. It becomes 1.15 − (−1.30) = 2.45 eV when Se-rich and 1.15 − (−1.05) = 2.21 eV when Se-poor.

Another start ended at nearly the same energy, in 39 min of wall time on 60 CPU cores.

```
1 F= -.12582450E+04 E0= -.12582450E+04  d E =-.341489E-14  mag=     1.0000
```

##### Charge −1

VASP printed this energy after each step of the relaxation, in eV, and then these last iterations.

```
   1 F= -.12535416E+04 E0= -.12535341E+04  d E =-.150826E-01
   1 F= -.12536622E+04 E0= -.12536571E+04  d E =-.125366E+04
   2 F= -.12536743E+04 E0= -.12536692E+04  d E =-.125367E+04
   3 F= -.12536881E+04 E0= -.12536830E+04  d E =-.125369E+04
   4 F= -.12536994E+04 E0= -.12536946E+04  d E =-.125370E+04
   5 F= -.12536964E+04 E0= -.12536920E+04  d E =-.125370E+04
   6 F= -.12537463E+04 E0= -.12537416E+04  d E =-.125375E+04
   7 F= -.12537617E+04 E0= -.12537572E+04  d E =-.125376E+04
   8 F= -.12537774E+04 E0= -.12537728E+04  d E =-.125378E+04
   9 F= -.12538131E+04 E0= -.12538083E+04  d E =-.125381E+04
  10 F= -.12538693E+04 E0= -.12538650E+04  d E =-.125387E+04
  11 F= -.12539053E+04 E0= -.12539021E+04  d E =-.125391E+04
  12 F= -.12539263E+04 E0= -.12539226E+04  d E =-.125393E+04
  13 F= -.12540071E+04 E0= -.12540033E+04  d E =-.125401E+04
  14 F= -.12540244E+04 E0= -.12540213E+04  d E =-.125402E+04
  15 F= -.12540694E+04 E0= -.12540667E+04  d E =-.125407E+04
  16 F= -.12539355E+04 E0= -.12539355E+04  d E =-.125394E+04
   1 F= -.12540703E+04 E0= -.12540664E+04  d E =-.779832E-02
   1 F= -.12540852E+04 E0= -.12540852E+04  d E =-.100373E-05
   1 F= -.12541115E+04 E0= -.12541092E+04  d E =-.125411E+04
   2 F= -.12541149E+04 E0= -.12541102E+04  d E =-.125411E+04
   3 F= -.12541604E+04 E0= -.12541501E+04  d E =-.125416E+04
   1 F= -.12535858E+04 E0= -.12535858E+04  d E =-.495605E-16
   1 F= -.12541498E+04 E0= -.12541494E+04  d E =-.752963E-03
   1 F= -.12541767E+04 E0= -.12541766E+04  d E =-.199584E-03
   1 F= -.12542279E+04 E0= -.12542279E+04  d E =-.277797E-09
   1 F= -.12541644E+04 E0= -.12541644E+04  d E =-.344596E-08
   1 F= -.12541950E+04 E0= -.12541950E+04  d E =-.167963E-05
   1 F= -.12542089E+04 E0= -.12542089E+04  d E =-.178861E-06
   1 F= -.12542251E+04 E0= -.12542251E+04  d E =-.110464E-11
   1 F= -.12542285E+04 E0= -.12542285E+04  d E =-.324690E-24
   1 F= -.12542604E+04 E0= -.12542604E+04  d E =-.673675E-31
   1 F= -.12542728E+04 E0= -.12542728E+04  d E =-.893462E-22
   1 F= -.12542938E+04 E0= -.12542938E+04  d E =-.422089E-16
   1 F= -.12543429E+04 E0= -.12543429E+04  d E =-.876035E-33
   1 F= -.12543599E+04 E0= -.12543599E+04  d E =-.218499E-11
   1 F= -.12543912E+04 E0= -.12543912E+04  d E =-.125360E-13
   1 F= -.12544158E+04 E0= -.12544158E+04  d E =-.985967E-28
   1 F= -.12544419E+04 E0= -.12544419E+04  d E =-.144841E-19
   1 F= -.12544151E+04 E0= -.12544151E+04  d E =-.312662E-29
   1 F= -.12544580E+04 E0= -.12544580E+04  d E =-.368605E-19
   1 F= -.12544664E+04 E0= -.12544664E+04  d E =-.129418E-29
   1 F= -.12544775E+04 E0= -.12544775E+04  d E =-.114500E-27
   1 F= -.12544515E+04 E0= -.12544515E+04  d E =-.287678E-21
   1 F= -.12544879E+04 E0= -.12544879E+04  d E =-.306706E-28
   1 F= -.12544988E+04 E0= -.12544988E+04  d E =-.284610E-29
   1 F= -.12545034E+04 E0= -.12545034E+04  d E =-.766244E-27
   1 F= -.12545099E+04 E0= -.12545099E+04  d E =-.283077E-25
   1 F= -.12545174E+04 E0= -.12545174E+04  d E =-.598845E-27
   1 F= -.12545247E+04 E0= -.12545247E+04  d E =-.205753E-14

       N       E                     dE             d eps       ncg     rms          rms(c)
...
DAV:   9    -0.125453321283E+04    0.17004E-02   -0.17938E-02  1080   0.335E-01    0.298E-01
DAV:  10    -0.125453148979E+04    0.17230E-02   -0.39180E-03  1110   0.228E-01    0.231E-01
DAV:  11    -0.125452624916E+04    0.52406E-02   -0.45843E-03  1215   0.657E-01    0.944E-02
DAV:  12    -0.125452404045E+04    0.22087E-02   -0.76970E-03  1140   0.430E-01    0.783E-02
DAV:  13    -0.125452464522E+04   -0.60476E-03   -0.75192E-03  1035   0.116E-01    0.833E-02
DAV:  14    -0.125452467075E+04   -0.25536E-04   -0.25173E-04   660   0.496E-02
   1 F= -.12545247E+04 E0= -.12545247E+04  d E =-.205753E-14

  free  energy   TOTEN  =     -1254.52467075 eV
  energy  without entropy=    -1254.52467075  energy(sigma->0) =    -1254.52467075
```

It has 2 electrons more than the nominal charges would give. It started from PET-MAD's structure, slightly shaken. In 50 steps F fell by 0.98 eV, E0 ended at −1254.5247 eV, and the largest force ended at 0.110 eV/Å. Its electrons are even in number, and this run had no unpaired spins. The last 32 of those steps, a run of their own, and the second sampling of k took 134 min of wall time on 60 CPU cores.

Its atoms are Na 1 to 25, Zn 26 to 73, As 74 to 97 and Se 98 to 121. These are the relaxed atoms nearest to the defect, and any others that moved far.

| Atom | From the defect (Å) | Offset x, y, z (Å) | Moved (Å) |
|---|---|---|---|
| Na25 (the defect's) | 0.00 | 0.00 0.00 0.00 |  |
| Se104 | 2.61 | 2.30 −1.19 −0.23 | 0.95 |
| Se116 | 2.65 | −2.31 −1.04 0.79 | 0.28 |
| Se110 | 2.67 | −0.13 2.59 0.66 | 0.21 |
| Na10 | 2.99 | 0.08 −2.68 −1.31 | 0.40 |
| Zn38 | 2.99 | −0.41 −2.18 2.01 | 0.52 |
| Na16 | 3.00 | −2.30 1.37 −1.36 | 0.29 |
| Zn26 | 3.06 | 1.80 1.54 1.93 | 0.46 |
| Na4 | 3.09 | 2.41 1.46 −1.28 | 0.40 |
| Zn50 | 3.18 | −2.23 1.34 1.83 | 0.24 |
| As77 | 3.23 | 0.12 0.01 −3.23 | 0.15 |
| Zn27 | 3.23 | 0.34 −0.14 3.21 | 0.84 |
| Zn57 | 3.76 | 2.20 −1.18 −2.81 | 0.84 |
| Zn33 | 4.20 | −1.95 −1.11 −3.55 | 0.14 |
| Zn62 | 4.57 | 3.71 −2.14 1.58 | 0.41 |
| Se98 | 4.60 | −0.16 −4.51 0.92 | 0.32 |
| Na22 | 4.64 | −3.71 −2.44 −1.35 | 0.41 |
| As80 | 5.03 | −0.12 −2.30 4.48 | 0.37 |

These pairs are much closer than any of their kind in the perfect crystal: Zn–Zn at 2.48 Å, Zn–Zn at 2.56 Å, Na–Na at 2.99 Å and Na–Na at 3.00 Å.

VASP's levels round the last filled one were these, in eV.

```
 k-point     1 :       0.1880   -0.1470   -0.4580
  band No.  band energies     occupation
    503       1.7708      2.00000
    504       1.8010      2.00000
    505       1.9536      2.00000
    506       2.3089      2.00000
    507       2.5287      2.00000
    508       3.3495      2.00000
    509       4.0972      0.00000
    510       4.2828      0.00000
    511       4.3284      0.00000
    512       4.3392      0.00000
    513       4.4408      0.00000
    514       4.5182      0.00000
```

The mean potential at the atoms differs from the perfect cell's so that −0.045 eV is added to each, and the perfect cell's highest filled level, 2.042 eV, is taken away. The shares are from VASP's projections on the atoms.

| Band | Level (eV) | Filling | Atoms spanned | Largest shares |
|---|---|---|---|---|
| 506 | 0.22 | 1.00 | 9 | As89 18%, As95 15%, As77 13% |
| 507 | 0.44 | 1.00 | 8.2 | As74 19%, As86 17%, As80 14% |
| 508 | 1.26 | 1.00 | 10.7 | Zn27 20%, Se104 11%, Zn38 11% |
| 509 | 2.01 | 0.00 | 25 | Zn46 6%, Zn34 5%, Zn49 5% |

VASP's potentials at the atoms were these, in eV.

```
       1 -51.7022       2 -52.2358       3 -51.9904       4 -51.7726       5 -52.2862
       6 -52.3993       7 -51.7960       8 -52.2109       9 -51.9820      10 -51.8065
      11 -52.2888      12 -52.4016      13 -51.7969      14 -52.2363      15 -52.0320
      16 -52.0405      17 -52.2885      18 -52.3994      19 -51.8009      20 -52.2434
      21 -52.0737      22 -51.4242      23 -52.2862      24 -52.3960      25 -51.3096
      26 -41.8777      27 -41.2780      28 -42.6431      29 -42.3683      30 -42.6709
      31 -42.4828      32 -42.2795      33 -42.0650      34 -42.8633      35 -42.6224
      36 -42.6222      37 -42.8925      38 -41.7858      39 -41.7061      40 -42.6317
      41 -42.3330      42 -42.6782      43 -42.4804      44 -42.3219      45 -42.0580
      46 -42.8651      47 -42.6226      48 -42.6225      49 -42.8932      50 -42.0512
      51 -41.8105      52 -42.6534      53 -42.3793      54 -42.6797      55 -42.4752
      56 -42.2022      57 -41.7963      58 -42.8638      59 -42.6223      60 -42.6219
      61 -42.8933      62 -41.8049      63 -41.7846      64 -42.6404      65 -42.3818
      66 -42.6764      67 -42.4799      68 -42.2098      69 -42.0932      70 -42.8622
      71 -42.6219      72 -42.6226      73 -42.8934      74 -55.1989      75 -55.7491
      76 -55.8800      77 -55.4774      78 -56.0281      79 -56.0347      80 -55.1512
      81 -55.7549      82 -55.8894      83 -55.5348      84 -56.0279      85 -56.0349
      86 -55.1367      87 -55.7787      88 -55.8890      89 -55.3599      90 -56.0275
      91 -56.0349      92 -55.3111      93 -55.7578      94 -55.8846      95 -55.3569
      96 -56.0269      97 -56.0350      98 -59.6048      99 -60.1688     100 -60.2056
     101 -59.8038     102 -60.3995     103 -60.4225     104 -58.7145     105 -60.1469
     106 -60.2021     107 -59.8299     108 -60.3964     109 -60.4231     110 -59.3785
     111 -60.1982     112 -60.2064     113 -59.8295     114 -60.3957     115 -60.4229
     116 -59.4688     117 -60.1872     118 -60.2120     119 -59.7997     120 -60.3983
     121 -60.4240
```

The point-charge model gives −0.156 eV for the images. Beyond 4.10 Å the 108 far atoms' potentials differ from the model's by −0.095 V, with a scatter of 0.157 V. So E_corr = −0.156 − (−1)(−0.095) = −0.251 eV.

E_defect − E_perfect = −1254.5247 − (−1256.1357) = 1.611 eV.

With the second sampling of k the same atoms gave this.

```
   1 F= -.12611262E+04 E0= -.12611262E+04  d E =-.500407E-15
```

There the difference is −1261.1262 − (−1263.8462) = 2.720 eV. The error bar is √(1.109² + 0.157² + 0.021²), which is rounded to 1.12 eV.

Against the pure elements, with E_F = 0, E_f = 1.611 + (−0.251) − (−3.274) + (−1)(2.221) = 2.41 ± 1.12 eV. It becomes 2.41 − (−1.30) = 3.71 eV when Se-rich and 2.41 − (−1.05) = 3.47 eV when Se-poor.

##### Charge −1, another start, from the atoms of charge 0

VASP printed this energy after each step of the relaxation, in eV, and then these last iterations.

```
   1 F= -.12539660E+04 E0= -.12539579E+04  d E =-.162407E-01
   1 F= -.12539964E+04 E0= -.12539904E+04  d E =-.125400E+04
   2 F= -.12535578E+04 E0= -.12535574E+04  d E =-.125356E+04
   3 F= -.12539744E+04 E0= -.12539713E+04  d E =-.125397E+04
   4 F= -.12540036E+04 E0= -.12539990E+04  d E =-.125400E+04
   5 F= -.12539669E+04 E0= -.12539650E+04  d E =-.125397E+04
   6 F= -.12540156E+04 E0= -.12540117E+04  d E =-.125402E+04
   7 F= -.12538456E+04 E0= -.12538450E+04  d E =-.125385E+04
   8 F= -.12539940E+04 E0= -.12539917E+04  d E =-.125399E+04
   9 F= -.12540205E+04 E0= -.12540172E+04  d E =-.125402E+04
  10 F= -.12540479E+04 E0= -.12540456E+04  d E =-.125405E+04
  11 F= -.12540322E+04 E0= -.12540288E+04  d E =-.125403E+04
  12 F= -.12538964E+04 E0= -.12538937E+04  d E =-.125390E+04
  13 F= -.12540170E+04 E0= -.12540149E+04  d E =-.125402E+04
  14 F= -.12538635E+04 E0= -.12538605E+04  d E =-.125386E+04
  15 F= -.12540365E+04 E0= -.12540337E+04  d E =-.125404E+04
  16 F= -.12540199E+04 E0= -.12540176E+04  d E =-.125402E+04
  17 F= -.12540576E+04 E0= -.12540551E+04  d E =-.125406E+04
  18 F= -.12540707E+04 E0= -.12540685E+04  d E =-.125407E+04
  19 F= -.12540923E+04 E0= -.12540906E+04  d E =-.125409E+04
  20 F= -.12536378E+04 E0= -.12536368E+04  d E =-.125364E+04
  21 F= -.12540281E+04 E0= -.12540268E+04  d E =-.125403E+04
  22 F= -.12540974E+04 E0= -.12540955E+04  d E =-.125410E+04
  23 F= -.12541154E+04 E0= -.12541144E+04  d E =-.125412E+04
  24 F= -.12541211E+04 E0= -.12541201E+04  d E =-.125412E+04
  25 F= -.12538453E+04 E0= -.12538433E+04  d E =-.125385E+04
  26 F= -.12540759E+04 E0= -.12540746E+04  d E =-.125408E+04
  27 F= -.12541071E+04 E0= -.12541064E+04  d E =-.125411E+04
  28 F= -.12541071E+04 E0= -.12541061E+04  d E =-.125411E+04
  29 F= -.12539400E+04 E0= -.12539377E+04  d E =-.125394E+04
  30 F= -.12540998E+04 E0= -.12540985E+04  d E =-.125410E+04
   1 F= -.12541156E+04 E0= -.12541151E+04  d E =-.940535E-03

       N       E                     dE             d eps       ncg     rms          rms(c)
...
DAV:  13    -0.125412134921E+04    0.14050E-02   -0.15394E-02  1125   0.318E-01    0.212E-01
DAV:  14    -0.125412140548E+04   -0.56272E-04   -0.37700E-03  1020   0.114E-01    0.210E-01
DAV:  15    -0.125412076168E+04    0.64379E-03   -0.14761E-04   615   0.981E-02    0.193E-01
DAV:  16    -0.125411578963E+04    0.49721E-02   -0.79023E-03  1425   0.886E-01    0.176E-01
DAV:  17    -0.125411580310E+04   -0.13471E-04   -0.52654E-03  1020   0.134E-01    0.146E-01
DAV:  18    -0.125411559918E+04    0.20392E-03   -0.70694E-04   840   0.153E-01
   1 F= -.12541156E+04 E0= -.12541151E+04  d E =-.940535E-03

  free  energy   TOTEN  =     -1254.11559918 eV
  energy  without entropy=    -1254.11465864  energy(sigma->0) =    -1254.11512891
```

It started from an earlier relaxed structure of charge 0, whose atoms had ended in other places. In 32 steps F fell by 0.15 eV, E0 ended at −1254.1151 eV, and the largest force ended at 0.223 eV/Å. Its electrons are even in number, and this run had no unpaired spins. The relaxation and the second sampling of k took 125 min of wall time on 60 CPU cores.

Its atoms are Na 1 to 25, Zn 26 to 73, As 74 to 97 and Se 98 to 121. These are the relaxed atoms nearest to the defect, and any others that moved far.

| Atom | From the defect (Å) | Offset x, y, z (Å) | Moved (Å) |
|---|---|---|---|
| Na25 (the defect's) | 0.00 | 0.00 0.00 0.00 |  |
| Se116 | 2.67 | −2.22 −1.16 0.91 | 0.22 |
| Se110 | 2.67 | −0.34 2.44 1.02 | 0.12 |
| Se104 | 2.71 | 2.06 −1.05 1.41 | 0.43 |
| Na4 | 2.75 | 2.16 1.45 −0.91 | 0.43 |
| Na10 | 2.87 | −0.32 −2.67 −1.00 | 0.37 |
| As77 | 2.96 | −0.30 0.03 −2.95 | 0.09 |
| Na16 | 3.05 | −2.53 1.36 −1.01 | 0.28 |
| Zn38 | 3.13 | −0.10 −2.28 2.15 | 0.21 |
| Zn50 | 3.30 | −2.38 1.16 1.97 | 0.13 |
| Zn26 | 3.39 | 1.75 1.69 2.37 | 0.56 |
| Zn57 | 3.84 | 1.77 −1.11 −3.23 | 0.03 |
| Zn45 | 4.00 | −0.31 2.41 −3.17 | 0.06 |
| Zn33 | 4.03 | −2.36 −1.15 −3.06 | 0.17 |
| Zn62 | 5.11 | 0.23 4.49 2.43 | 0.68 |
| As74 | 5.36 | 1.74 1.28 4.91 | 0.36 |
| Zn69 | 5.75 | 3.81 2.44 −3.55 | 0.33 |
| As92 | 6.82 | 3.79 −2.38 5.15 | 0.59 |

These pairs are much closer than any of their kind in the perfect crystal: Zn–Zn at 2.43 Å, Na–Na at 2.75 Å, Na–Na at 2.87 Å and Na–Na at 3.05 Å.

VASP's levels round the last filled one were these, in eV.

```
 k-point     1 :       0.1880   -0.1470   -0.4580
  band No.  band energies     occupation
    503       1.9099      2.00000
    504       1.9851      2.00000
    505       2.0606      2.00000
    506       2.1591      2.00000
    507       2.7540      2.00000
    508       3.9943      1.98830
    509       4.0656      0.01170
    510       4.2236      0.00000
    511       4.2293      0.00000
    512       4.2959      0.00000
    513       4.3766      0.00000
    514       4.4841      0.00000
```

The mean potential at the atoms differs from the perfect cell's so that −0.046 eV is added to each, and the perfect cell's highest filled level, 2.042 eV, is taken away. The shares are from VASP's projections on the atoms.

| Band | Level (eV) | Filling | Atoms spanned | Largest shares |
|---|---|---|---|---|
| 507 | 0.67 | 1.00 | 8.4 | As80 17%, As74 16%, As92 15% |
| 508 | 1.91 | 0.99 | 13.8 | Zn62 15%, Zn39 13%, As92 11% |
| 509 | 1.98 | 0.01 | 26.1 | Zn73 7%, Zn61 7%, Zn37 6% |

The orbital that holds the electron, or part of it, spans 13.8 atoms and lies near the conduction band's edge, so the electron has gone to the band. Another start for this charge left no carrier in a band, and that one counts as the defect's own state. Its cell's energy is 0.41 eV lower than this.

##### Its transition levels

Of these states, that at +1 is lowest for every Fermi level in the gap.

#### The Na-on-Zn antisite, on site Zn3

##### Charge 0

VASP printed this energy after each step of the relaxation, in eV, and then these last iterations.

```
   1 F= -.12504190E+04 E0= -.12504159E+04  d E =-.613362E-02  mag=     0.8772
   1 F= -.12507974E+04 E0= -.12507949E+04  d E =-.125080E+04  mag=     1.0021
   2 F= -.12508624E+04 E0= -.12508594E+04  d E =-.125086E+04  mag=     0.9518
   3 F= -.12508928E+04 E0= -.12508901E+04  d E =-.125089E+04  mag=     0.9350
   4 F= -.12509132E+04 E0= -.12509109E+04  d E =-.125091E+04  mag=     0.9654
   5 F= -.12509306E+04 E0= -.12509285E+04  d E =-.125093E+04  mag=     0.9731
   6 F= -.12509414E+04 E0= -.12509400E+04  d E =-.125094E+04  mag=     0.9836
   7 F= -.12509480E+04 E0= -.12509470E+04  d E =-.125095E+04  mag=     0.9805
   8 F= -.12509509E+04 E0= -.12509498E+04  d E =-.125095E+04  mag=     0.9792
   9 F= -.12509540E+04 E0= -.12509528E+04  d E =-.125095E+04  mag=     0.9771
  10 F= -.12509564E+04 E0= -.12509553E+04  d E =-.125096E+04  mag=     0.9747
  11 F= -.12509501E+04 E0= -.12509494E+04  d E =-.125095E+04  mag=     0.9755
  12 F= -.12509578E+04 E0= -.12509569E+04  d E =-.125096E+04  mag=     0.9789
  13 F= -.12509570E+04 E0= -.12509558E+04  d E =-.125096E+04  mag=     0.9785
  14 F= -.12509608E+04 E0= -.12509598E+04  d E =-.125096E+04  mag=     0.9758
  15 F= -.12509616E+04 E0= -.12509607E+04  d E =-.125096E+04  mag=     0.9729
   1 F= -.12509631E+04 E0= -.12509625E+04  d E =-.120264E-02  mag=     0.9498

       N       E                     dE             d eps       ncg     rms          rms(c)
...
DAV:   5    -0.125096869749E+04    0.11273E-01   -0.36142E-02  3000   0.869E-01    0.260E-01
DAV:   6    -0.125096762601E+04    0.10715E-02   -0.29190E-02  2175   0.431E-01    0.216E-01
DAV:   7    -0.125096598783E+04    0.16382E-02   -0.63229E-03  2145   0.308E-01    0.166E-01
DAV:   8    -0.125096319372E+04    0.27941E-02   -0.29682E-03  2415   0.436E-01    0.856E-02
DAV:   9    -0.125096322412E+04   -0.30406E-04   -0.43550E-03  2040   0.154E-01    0.873E-02
DAV:  10    -0.125096309865E+04    0.12547E-03   -0.73169E-04  1965   0.778E-02
   1 F= -.12509631E+04 E0= -.12509625E+04  d E =-.120264E-02  mag=     0.9498

  free  energy   TOTEN  =     -1250.96309865 eV
  energy  without entropy=    -1250.96189601  energy(sigma->0) =    -1250.96249733
```

It started from PET-MAD's structure, with the bonds round one or two ions bent to hold the extra charge, slightly shaken. In 17 steps F fell by 0.54 eV, E0 ended at −1250.9625 eV, and the largest force ended at 0.020 eV/Å. The cell's moment is 0.98 μB. The relaxation and the second sampling of k took 21 min of wall time on 60 CPU cores.

Its atoms are Na 1 to 25, Zn 26 to 72, As 73 to 96 and Se 97 to 120. These are the relaxed atoms nearest to the defect, and any others that moved far or hold much spin, with the moments that VASP found in their spheres.

| Atom | From the defect (Å) | Offset x, y, z (Å) | Moved (Å) | Moment (μB) |
|---|---|---|---|---|
| Na7 (the defect's) | 0.00 | 0.00 0.00 0.00 | 0.14 | 0.00 |
| Se98 | 2.66 | −2.16 −1.23 −0.94 | 0.16 | 0.00 |
| Se110 | 2.66 | 2.16 −1.23 −0.95 | 0.15 | 0.01 |
| Se104 | 2.67 | 0.00 2.50 −0.93 | 0.16 | 0.01 |
| As74 | 2.78 | −0.05 0.00 2.78 | 0.20 | 0.10 |
| Zn52 | 3.04 | 1.90 −1.19 2.06 | 0.22 | 0.03 |
| Zn40 | 3.06 | −0.10 2.29 2.03 | 0.22 | 0.03 |
| Zn28 | 3.12 | −2.10 −1.17 1.99 | 0.24 | 0.03 |
| Na8 | 3.60 | −0.01 −2.36 −2.72 | 0.01 | 0.00 |
| Na1 | 3.60 | 2.04 1.19 −2.71 | 0.01 | 0.00 |
| Na14 | 3.61 | −2.06 1.20 −2.71 | 0.01 | 0.00 |
| Zn39 | 4.08 | −2.12 −3.48 0.05 | 0.15 | 0.00 |
| Zn63 | 4.08 | 2.14 −3.48 0.08 | 0.09 | 0.00 |
| Zn51 | 4.10 | 4.10 −0.07 0.05 | 0.11 | 0.00 |
| As86 | 4.79 | 4.05 0.00 2.55 | 0.05 | 0.10 |
| As80 | 4.81 | 2.01 3.56 2.54 | 0.06 | 0.11 |
| As92 | 4.83 | 2.01 −3.56 2.58 | 0.03 | 0.11 |
| Zn64 | 5.01 | 3.99 2.34 1.93 | 0.31 | 0.03 |

VASP's levels round the last filled one were these, in eV.

```
 spin component 1
 k-point     1 :       0.1880   -0.1470   -0.4580
  band No.  band energies     occupation
    497       1.6908      1.00000
    498       1.7887      1.00000
    499       1.8863      1.00000
    500       1.9190      1.00000
    501       1.9457      1.00000
    502       2.0265      0.99201
    503       4.2774      0.00000
    504       4.3882      0.00000
    505       4.4364      0.00000
    506       4.4667      0.00000
    507       4.4872      0.00000
    508       4.5293      0.00000
 spin component 2
 k-point     1 :       0.1880   -0.1470   -0.4580
  band No.  band energies     occupation
    496       1.4300      1.00000
    497       1.7858      1.00000
    498       1.8846      1.00000
    499       1.9191      1.00000
    500       1.9452      1.00000
    501       2.0267      0.99173
    502       2.0908      0.01626
    503       4.2798      0.00000
    504       4.3913      0.00000
    505       4.4413      0.00000
    506       4.4760      0.00000
    507       4.4953      0.00000
```

The mean potential at the atoms differs from the perfect cell's so that +0.005 eV is added to each, and the perfect cell's highest filled level, 2.042 eV, is taken away. The shares are from VASP's projections on the atoms.

| Spin | Band | Level (eV) | Filling | Atoms spanned | Largest shares |
|---|---|---|---|---|---|
| up | 502 | −0.01 | 0.99 | 10.1 | As76 14%, As82 14%, As94 14% |
| up | 503 | 2.24 | 0.00 | 28.5 | Zn33 6%, Se119 6%, Zn57 6% |
| down | 501 | −0.01 | 0.99 | 10.1 | As76 14%, As82 14%, As94 14% |
| down | 502 | 0.05 | 0.02 | 8.4 | As92 16%, As80 16%, As74 16% |

The orbital that holds the hole, or part of it, spans 8.4 atoms and lies near the valence band's edge, so the hole has gone to the band. From this start the defect doesn't localise that carrier, so this isn't counted as a charge state of its own. The carrier is taken as free, which leaves out any weaker binding.

##### Charge −1

VASP printed this energy after each step of the relaxation, in eV, and then these last iterations.

```
   1 F= -.12476282E+04 E0= -.12476282E+04  d E =-.108092E-33
   1 F= -.12485141E+04 E0= -.12485141E+04  d E =-.111931E-29
   1 F= -.12486414E+04 E0= -.12486414E+04  d E =-.249288E-32
   1 F= -.12485889E+04 E0= -.12485889E+04  d E =-.461200E-28
   1 F= -.12486463E+04 E0= -.12486463E+04  d E =-.889539E-28
   1 F= -.12487372E+04 E0= -.12487372E+04  d E =-.446907E-31
   1 F= -.12485709E+04 E0= -.12485709E+04  d E =-.304105E-29
   1 F= -.12486691E+04 E0= -.12486691E+04  d E =-.442170E-22
   1 F= -.12486777E+04 E0= -.12486777E+04  d E =-.129866E-11
   1 F= -.12487498E+04 E0= -.12487498E+04  d E =-.117985E-14
   1 F= -.12486479E+04 E0= -.12486479E+04  d E =-.231692E-17
   1 F= -.12486831E+04 E0= -.12486831E+04  d E =-.140518E-17
   1 F= -.12486888E+04 E0= -.12486888E+04  d E =-.211989E-16
   1 F= -.12486892E+04 E0= -.12486892E+04  d E =-.209930E-18
   1 F= -.12486895E+04 E0= -.12486895E+04  d E =-.584385E-22
   1 F= -.12486934E+04 E0= -.12486934E+04  d E =-.124869E+04
   2 F= -.12486942E+04 E0= -.12486942E+04  d E =-.124869E+04
   1 F= -.12486946E+04 E0= -.12486946E+04  d E =-.334015E-12

       N       E                     dE             d eps       ncg     rms          rms(c)
DAV:   1    -0.124871501214E+04   -0.12487E+04   -0.14023E+00  1305   0.318E+00    0.719E-01
DAV:   2    -0.124869948327E+04    0.15529E-01   -0.16352E-01  1245   0.194E+00    0.403E-01
DAV:   3    -0.124869297906E+04    0.65042E-02   -0.51840E-02  1305   0.835E-01    0.246E-01
DAV:   4    -0.124869450760E+04   -0.15285E-02   -0.34188E-02  1035   0.337E-01    0.132E-01
DAV:   5    -0.124869467397E+04   -0.16637E-03   -0.48428E-03  1110   0.256E-01    0.870E-02
DAV:   6    -0.124869457301E+04    0.10096E-03   -0.75835E-04   870   0.995E-02
   1 F= -.12486946E+04 E0= -.12486946E+04  d E =-.334015E-12

  free  energy   TOTEN  =     -1248.69457301 eV
  energy  without entropy=    -1248.69457301  energy(sigma->0) =    -1248.69457301
```

At this charge every ion could keep its nominal one. It started from the perfect crystal's positions, slightly shaken. In 18 steps F fell by 1.07 eV, E0 ended at −1248.6946 eV, and the largest force ended at 0.015 eV/Å. Its electrons are even in number, and this run had no unpaired spins. The last 4 of those steps, a run of their own, and the second sampling of k took 7 min of wall time on 60 CPU cores.

Its atoms are Na 1 to 25, Zn 26 to 72, As 73 to 96 and Se 97 to 120. These are the relaxed atoms nearest to the defect, and any others that moved far.

| Atom | From the defect (Å) | Offset x, y, z (Å) | Moved (Å) |
|---|---|---|---|
| Na7 (the defect's) | 0.00 | 0.00 0.00 0.00 | 0.05 |
| Se98 | 2.71 | −2.12 −1.24 −1.13 | 0.19 |
| Se104 | 2.71 | 0.00 2.48 −1.10 | 0.19 |
| Se110 | 2.72 | 2.16 −1.25 −1.07 | 0.15 |
| As74 | 2.79 | −0.02 −0.02 2.79 | 0.32 |
| Zn52 | 3.13 | 1.97 −1.18 2.13 | 0.09 |
| Zn40 | 3.14 | −0.02 2.30 2.15 | 0.05 |
| Zn28 | 3.16 | −2.02 −1.17 2.12 | 0.07 |
| Na1 | 3.60 | 2.05 1.18 −2.72 | 0.11 |
| Na14 | 3.63 | −2.05 1.18 −2.75 | 0.08 |
| Na8 | 3.63 | 0.04 −2.39 −2.73 | 0.10 |
| Zn51 | 4.06 | −4.06 −0.11 −0.08 | 0.13 |
| Zn63 | 4.07 | −1.91 3.60 0.00 | 0.12 |
| Zn39 | 4.09 | −2.11 −3.50 −0.10 | 0.17 |

VASP's levels round the last filled one were these, in eV.

```
 k-point     1 :       0.1880   -0.1470   -0.4580
  band No.  band energies     occupation
    497       1.6883      2.00000
    498       1.7197      2.00000
    499       1.8850      2.00000
    500       1.9577      2.00000
    501       2.1427      2.00000
    502       2.5536      2.00000
    503       4.0230      0.00000
    504       4.1911      0.00000
    505       4.1976      0.00000
    506       4.2557      0.00000
    507       4.3787      0.00000
    508       4.4544      0.00000
```

The mean potential at the atoms differs from the perfect cell's so that +0.002 eV is added to each, and the perfect cell's highest filled level, 2.042 eV, is taken away. The shares are from VASP's projections on the atoms.

| Band | Level (eV) | Filling | Atoms spanned | Largest shares |
|---|---|---|---|---|
| 501 | 0.10 | 1.00 | 9.1 | As73 14%, As79 14%, As85 14% |
| 502 | 0.51 | 1.00 | 8.6 | As92 16%, As86 15%, As80 15% |
| 503 | 1.98 | 0.00 | 23.7 | Zn29 7%, Zn41 7%, Zn65 7% |

VASP's potentials at the atoms were these, in eV.

```
       1 -51.7013       2 -51.8088       3 -52.4656       4 -52.0414       5 -52.1775
       6 -52.5855       7 -50.6830       8 -51.6979       9 -51.7597      10 -52.4650
      11 -52.0478      12 -52.1823      13 -52.5852      14 -51.7019      15 -51.7516
      16 -52.4650      17 -52.0484      18 -52.1835      19 -52.5855      20 -51.2312
      21 -51.8780      22 -52.4652      23 -52.0490      24 -52.1680      25 -52.5856
      26 -42.0799      27 -42.1335      28 -41.7554      29 -43.0082      30 -42.8156
      31 -42.8380      32 -42.6078      33 -42.5742      34 -42.3701      35 -42.6813
      36 -42.9298      37 -42.0717      38 -42.1435      39 -41.8382      40 -41.7373
      41 -43.0084      42 -42.8158      43 -42.8376      44 -42.6074      45 -42.6052
      46 -42.3681      47 -42.6773      48 -42.9303      49 -42.0726      50 -42.1480
      51 -41.8541      52 -41.7316      53 -43.0083      54 -42.8159      55 -42.8374
      56 -42.6074      57 -42.6064      58 -42.3669      59 -42.6774      60 -42.9307
      61 -42.0746      62 -42.1563      63 -41.9190      64 -41.7187      65 -43.0082
      66 -42.8157      67 -42.8385      68 -42.6073      69 -42.6000      70 -42.3890
      71 -42.6792      72 -42.9286      73 -55.5666      74 -54.9086      75 -56.2125
      76 -56.0151      77 -55.7534      78 -56.0892      79 -55.5540      80 -55.1610
      81 -56.2123      82 -56.0150      83 -55.7796      84 -56.0905      85 -55.5562
      86 -55.1672      87 -56.2124      88 -56.0150      89 -55.7805      90 -56.0910
      91 -55.5595      92 -55.1989      93 -56.2123      94 -56.0156      95 -55.7812
      96 -56.0885      97 -59.5390      98 -59.1083      99 -60.5336     100 -60.3788
     101 -60.1326     102 -60.4644     103 -59.5403     104 -59.0556     105 -60.5335
     106 -60.3789     107 -60.1187     108 -60.4641     109 -59.5411     110 -59.0337
     111 -60.5335     112 -60.3791     113 -60.1186     114 -60.4642     115 -59.5412
     116 -59.4369     117 -60.5336     118 -60.3786     119 -60.1563     120 -60.4631
```

The point-charge model gives −0.156 eV for the images. Beyond 4.10 Å the 106 far atoms' potentials differ from the model's by +0.012 V, with a scatter of 0.095 V. So E_corr = −0.156 − (−1)(0.012) = −0.144 eV.

E_defect − E_perfect = −1248.6946 − (−1256.1357) = 7.441 eV.

With the second sampling of k the same atoms gave this.

```
   1 F= -.12562817E+04 E0= -.12562817E+04  d E =-.641454E-28
```

There the difference is −1256.2817 − (−1263.8462) = 7.565 eV. The error bar is √(0.123² + 0.095² + 0.001²), which is rounded to 0.16 eV.

Against the pure elements, with E_F = 0, E_f = 7.441 + (−0.144) − (−3.274) + (−8.558) + (−1)(2.221) = −0.21 ± 0.16 eV. It becomes −0.21 − (−1.30) + (−0.28) = 0.81 eV when Se-rich and −0.21 − (−1.05) + (0.00) = 0.85 eV when Se-poor.

##### Its transition levels

Only charge −1 counts as a state of its own, so no level is found.

#### The Zn vacancy, on site Zn9

##### Charge 0

VASP printed this energy after each step of the relaxation, in eV, and then these last iterations.

```
   1 F= -.12453734E+04 E0= -.12453718E+04  d E =-.316199E-02  mag=     0.0389
   1 F= -.12457679E+04 E0= -.12457663E+04  d E =-.124577E+04  mag=     0.0402
   2 F= -.12458736E+04 E0= -.12458723E+04  d E =-.124587E+04  mag=     0.0345
   3 F= -.12458833E+04 E0= -.12458826E+04  d E =-.124588E+04  mag=     0.0190
   4 F= -.12459494E+04 E0= -.12459489E+04  d E =-.124595E+04  mag=     0.0101
   5 F= -.12459545E+04 E0= -.12459542E+04  d E =-.124595E+04  mag=     0.0023
   6 F= -.12459655E+04 E0= -.12459655E+04  d E =-.124597E+04  mag=     0.0001
   7 F= -.12459720E+04 E0= -.12459719E+04  d E =-.124597E+04  mag=     0.0000
   8 F= -.12459841E+04 E0= -.12459839E+04  d E =-.124598E+04  mag=     0.0000
   9 F= -.12459886E+04 E0= -.12459886E+04  d E =-.124599E+04  mag=     0.0000
  10 F= -.12459888E+04 E0= -.12459887E+04  d E =-.124599E+04  mag=     0.0000
  11 F= -.12459902E+04 E0= -.12459902E+04  d E =-.124599E+04  mag=     0.0000
  12 F= -.12459929E+04 E0= -.12459929E+04  d E =-.124599E+04  mag=     0.0000
  13 F= -.12459950E+04 E0= -.12459950E+04  d E =-.124600E+04  mag=     0.0000
   1 F= -.12459954E+04 E0= -.12459954E+04  d E =-.512804E-04  mag=     0.0000

       N       E                     dE             d eps       ncg     rms          rms(c)
DAV:   1    -0.124599538999E+04   -0.12460E+04   -0.22561E-04  1380   0.689E-02    0.110E-02
DAV:   2    -0.124599539574E+04   -0.57499E-05   -0.96861E-05  1200   0.200E-02    0.107E-02
DAV:   3    -0.124599539499E+04    0.75244E-06   -0.20198E-05  1140   0.969E-03    0.948E-03
DAV:   4    -0.124599538973E+04    0.52577E-05   -0.33797E-06  1140   0.147E-02
   1 F= -.12459954E+04 E0= -.12459954E+04  d E =-.512804E-04  mag=     0.0000

  free  energy   TOTEN  =     -1245.99538973 eV
  energy  without entropy=    -1245.99533845  energy(sigma->0) =    -1245.99536409
```

It started from PET-MAD's structure, with the bonds round one or two ions bent to hold the extra charge, slightly shaken. In 15 steps F fell by 0.62 eV, E0 ended at −1245.9954 eV, and the largest force ended at 0.024 eV/Å. The cell's moment is 0.00 μB. The relaxation and the second sampling of k took 76 min of wall time on 60 CPU cores.

Its atoms are Na 1 to 24, Zn 25 to 71, As 72 to 95 and Se 96 to 119. These are the relaxed atoms nearest to the defect, and any others that moved far or hold much spin, with the moments that VASP found in their spheres.

| Atom | From the defect (Å) | Offset x, y, z (Å) | Moved (Å) | Moment (μB) |
|---|---|---|---|---|
| Se112 | 2.47 | 1.97 −1.13 −0.98 | 0.08 | 0.00 |
| Se106 | 2.52 | −0.02 2.33 −0.98 | 0.04 | 0.00 |
| Zn57 | 2.53 | 1.63 −1.20 1.52 | 0.70 | 0.00 |
| Se100 | 2.60 | −2.09 −1.19 −1.00 | 0.03 | 0.00 |
| As76 | 2.61 | −0.11 −0.01 2.61 | 0.14 | 0.00 |
| Zn45 | 2.62 | −0.28 2.11 1.54 | 0.68 | 0.00 |
| Zn33 | 2.88 | −2.11 −1.16 1.58 | 0.55 | 0.00 |
| Na2 | 3.64 | 1.99 1.17 −2.81 | 0.03 | 0.00 |
| Na14 | 3.66 | −2.06 1.12 −2.81 | 0.07 | 0.00 |
| Na8 | 3.66 | −0.06 −2.35 −2.81 | 0.03 | 0.00 |
| Zn56 | 4.06 | 4.05 −0.09 −0.14 | 0.19 | 0.00 |
| Zn68 | 4.07 | 2.09 −3.49 −0.18 | 0.21 | 0.00 |
| Zn44 | 4.08 | 1.93 3.59 −0.14 | 0.21 | 0.00 |
| As88 | 4.67 | 4.03 −0.04 2.37 | 0.12 | 0.00 |
| Zn69 | 4.84 | 3.88 2.30 1.76 | 0.40 | 0.00 |

VASP's levels round the last filled one were these, in eV. The second spin's were the same.

```
 spin component 1
 k-point     1 :       0.1880   -0.1470   -0.4580
  band No.  band energies     occupation
    493       1.4127      1.00000
    494       1.7791      1.00000
    495       1.8192      1.00000
    496       1.8387      1.00000
    497       1.9108      1.00000
    498       2.0123      0.99976
    499       2.1110      0.00024
    500       4.2528      0.00000
    501       4.3371      0.00000
    502       4.4154      0.00000
    503       4.4314      0.00000
    504       4.4538      0.00000
```

The mean potential at the atoms differs from the perfect cell's so that +0.058 eV is added to each, and the perfect cell's highest filled level, 2.042 eV, is taken away. The shares are from VASP's projections on the atoms.

| Band | Level (eV) | Filling | Atoms spanned | Largest shares |
|---|---|---|---|---|
| 498 | 0.03 | 1.00 | 10.1 | As75 14%, As81 14%, As93 14% |
| 499 | 0.13 | 0.00 | 8.3 | As88 17%, As82 17%, As76 16% |

The orbital that holds the hole, or part of it, spans 8.3 atoms and lies near the valence band's edge, so the hole has gone to the band. From this start the defect doesn't localise that carrier, so this isn't counted as a charge state of its own. The carrier is taken as free, which leaves out any weaker binding.

##### Charge −1

VASP printed this energy after each step of the relaxation, in eV, and then these last iterations.

```
   1 F= -.12418768E+04 E0= -.12418768E+04  d E =-.311848E-09  mag=     1.0000
   1 F= -.12430586E+04 E0= -.12430586E+04  d E =-.124306E+04  mag=     0.9713
   2 F= -.12434689E+04 E0= -.12434689E+04  d E =-.124347E+04  mag=     1.0071
   3 F= -.12435861E+04 E0= -.12435861E+04  d E =-.124359E+04  mag=     0.9980
   4 F= -.12436592E+04 E0= -.12436592E+04  d E =-.124366E+04  mag=     0.9897
   5 F= -.12436873E+04 E0= -.12436873E+04  d E =-.124369E+04  mag=     0.9961
   6 F= -.12436990E+04 E0= -.12436990E+04  d E =-.124370E+04  mag=     1.0014
   7 F= -.12437065E+04 E0= -.12437065E+04  d E =-.124371E+04  mag=     1.0002
   8 F= -.12437047E+04 E0= -.12437047E+04  d E =-.124370E+04  mag=     0.9951
   9 F= -.12437156E+04 E0= -.12437156E+04  d E =-.124372E+04  mag=     0.9993
  10 F= -.12437191E+04 E0= -.12437191E+04  d E =-.124372E+04  mag=     1.0004
  11 F= -.12437221E+04 E0= -.12437221E+04  d E =-.124372E+04  mag=     0.9997
  12 F= -.12437281E+04 E0= -.12437281E+04  d E =-.124373E+04  mag=     0.9989
  13 F= -.12437297E+04 E0= -.12437297E+04  d E =-.124373E+04  mag=     1.0030
  14 F= -.12437357E+04 E0= -.12437357E+04  d E =-.124374E+04  mag=     0.9999
  15 F= -.12437378E+04 E0= -.12437378E+04  d E =-.124374E+04  mag=     1.0010
  16 F= -.12437395E+04 E0= -.12437395E+04  d E =-.124374E+04  mag=     0.9979
  17 F= -.12437415E+04 E0= -.12437415E+04  d E =-.124374E+04  mag=     0.9966
  18 F= -.12437437E+04 E0= -.12437437E+04  d E =-.124374E+04  mag=     1.0007
  19 F= -.12437458E+04 E0= -.12437458E+04  d E =-.124375E+04  mag=     1.0021
   1 F= -.12437469E+04 E0= -.12437469E+04  d E =-.429420E-17  mag=     1.0000

       N       E                     dE             d eps       ncg     rms          rms(c)
...
DAV:   5    -0.124375225325E+04   -0.10860E-02   -0.38103E-02  2100   0.382E-01    0.188E-01
DAV:   6    -0.124375098962E+04    0.12636E-02   -0.50194E-03  2175   0.208E-01    0.126E-01
DAV:   7    -0.124374889055E+04    0.20991E-02   -0.15329E-03  2265   0.273E-01    0.622E-02
DAV:   8    -0.124374723710E+04    0.16534E-02   -0.25528E-03  2250   0.295E-01    0.620E-02
DAV:   9    -0.124374697054E+04    0.26656E-03   -0.37287E-03  2145   0.168E-01    0.528E-02
DAV:  10    -0.124374694187E+04    0.28667E-04   -0.16569E-03  1845   0.769E-02
   1 F= -.12437469E+04 E0= -.12437469E+04  d E =-.429420E-17  mag=     1.0000

  free  energy   TOTEN  =     -1243.74694187 eV
  energy  without entropy=    -1243.74694187  energy(sigma->0) =    -1243.74694187
```

It has 1 hole more than the nominal charges would give. It started from the perfect crystal's positions, with the bonds round one or two ions bent to hold the extra charge, slightly shaken. In 21 steps F fell by 1.87 eV, E0 ended at −1243.7469 eV, and the largest force ended at 0.030 eV/Å. The cell's moment is 1.00 μB. The relaxation and the second sampling of k took 34 min of wall time on 60 CPU cores.

Its atoms are Na 1 to 24, Zn 25 to 71, As 72 to 95 and Se 96 to 119. These are the relaxed atoms nearest to the defect, and any others that moved far or hold much spin, with the moments that VASP found in their spheres.

| Atom | From the defect (Å) | Offset x, y, z (Å) | Moved (Å) | Moment (μB) |
|---|---|---|---|---|
| Se112 | 2.47 | 1.98 −1.16 −0.92 | 0.07 | 0.01 |
| Se106 | 2.49 | −0.01 2.31 −0.92 | 0.08 | 0.01 |
| Se100 | 2.62 | −2.10 −1.22 −0.98 | 0.03 | 0.01 |
| As76 | 2.64 | −0.07 −0.02 2.64 | 0.17 | 0.13 |
| Zn57 | 2.72 | 1.77 −1.17 1.69 | 0.48 | 0.02 |
| Zn45 | 2.75 | −0.16 2.17 1.69 | 0.49 | 0.02 |
| Zn33 | 2.87 | −2.04 −1.15 1.66 | 0.47 | 0.03 |
| Na14 | 3.50 | −1.98 1.12 −2.66 | 0.21 | 0.00 |
| Na2 | 3.51 | 1.97 1.13 −2.67 | 0.17 | 0.00 |
| Na8 | 3.52 | −0.01 −2.30 −2.67 | 0.19 | 0.00 |
| Zn44 | 4.06 | 1.98 3.55 −0.11 | 0.13 | 0.00 |
| Zn56 | 4.07 | 4.07 −0.08 −0.11 | 0.14 | 0.00 |
| Zn68 | 4.09 | 2.10 −3.51 −0.08 | 0.11 | 0.00 |
| As88 | 4.68 | 4.04 −0.06 2.37 | 0.12 | 0.11 |
| As82 | 4.70 | 1.95 3.56 2.36 | 0.10 | 0.12 |
| Zn34 | 6.38 | −0.06 0.02 6.38 | 0.38 | 0.00 |

VASP's levels round the last filled one were these, in eV.

```
 spin component 1
 k-point     1 :       0.1880   -0.1470   -0.4580
  band No.  band energies     occupation
    494       1.6561      1.00000
    495       1.7287      1.00000
    496       1.8295      1.00000
    497       1.9067      1.00000
    498       2.0370      1.00000
    499       2.4562      1.00000
    500       4.0685      0.00000
    501       4.2225      0.00000
    502       4.2336      0.00000
    503       4.2671      0.00000
    504       4.3114      0.00000
    505       4.4079      0.00000
 spin component 2
 k-point     1 :       0.1880   -0.1470   -0.4580
  band No.  band energies     occupation
    493       1.6777      1.00000
    494       1.7286      1.00000
    495       1.7737      1.00000
    496       1.8318      1.00000
    497       1.9691      1.00000
    498       2.0478      1.00000
    499       2.8775      0.00000
    500       4.0686      0.00000
    501       4.2228      0.00000
    502       4.2337      0.00000
    503       4.2672      0.00000
    504       4.3123      0.00000
```

The mean potential at the atoms differs from the perfect cell's so that +0.052 eV is added to each, and the perfect cell's highest filled level, 2.042 eV, is taken away. The shares are from VASP's projections on the atoms.

| Spin | Band | Level (eV) | Filling | Atoms spanned | Largest shares |
|---|---|---|---|---|---|
| up | 499 | 0.47 | 1.00 | 8.6 | As76 17%, As82 16%, As88 16% |
| up | 500 | 2.08 | 0.00 | 21.3 | Zn31 7%, Zn42 7%, Zn66 7% |
| down | 498 | 0.06 | 1.00 | 9.3 | As83 14%, As89 14%, As77 14% |
| down | 499 | 0.89 | 0.00 | 7.9 | As76 18%, As82 17%, As88 16% |
| down | 500 | 2.08 | 0.00 | 21.3 | Zn31 7%, Zn42 7%, Zn66 7% |

VASP's potentials at the atoms were these, in eV.

```
       1 -52.4245       2 -51.9230       3 -52.4114       4 -52.3612       5 -51.7172
       6 -52.2406       7 -52.4193       8 -51.9259       9 -52.4119      10 -52.3614
      11 -51.6473      12 -52.2294      13 -52.4195      14 -51.9289      15 -52.4124
      16 -52.3615      17 -51.6353      18 -52.2265      19 -52.4200      20 -51.6775
      21 -52.4107      22 -52.3613      23 -51.7274      24 -52.2597      25 -42.6151
      26 -42.7781      27 -42.6758      28 -42.4463      29 -42.8179      30 -42.5851
      31 -42.9370      32 -42.7052      33 -41.8953      34 -42.1794      35 -42.3763
      36 -42.6141      37 -42.7778      38 -42.6557      39 -42.4648      40 -42.8175
      41 -42.5855      42 -42.9368      43 -42.7053      44 -42.1389      45 -41.8306
      46 -42.2341      47 -42.3654      48 -42.6140      49 -42.7777      50 -42.6554
      51 -42.4648      52 -42.8174      53 -42.5861      54 -42.9369      55 -42.7053
      56 -42.1440      57 -41.8113      58 -42.2344      59 -42.3629      60 -42.6140
      61 -42.7777      62 -42.6672      63 -42.4309      64 -42.8177      65 -42.5846
      66 -42.9371      67 -42.7052      68 -42.1826      69 -42.0123      70 -42.2328
      71 -42.4192      72 -56.1731      73 -55.8869      74 -55.9919      75 -56.1164
      76 -55.1507      77 -55.6314      78 -56.1720      79 -55.8656      80 -55.9902
      81 -56.1162      82 -55.5031      83 -55.6211      84 -56.1718      85 -55.8658
      86 -55.9905      87 -56.1163      88 -55.4827      89 -55.6172      90 -56.1720
      91 -55.8822      92 -55.9912      93 -56.1165      94 -55.4499      95 -55.6728
      96 -60.0394      97 -60.2064      98 -60.3479      99 -60.4778     100 -59.4247
     101 -59.9109     102 -60.0388     103 -60.2139     104 -60.3477     105 -60.4779
     106 -59.4319     107 -59.9159     108 -60.0392     109 -60.2130     110 -60.3468
     111 -60.4779     112 -59.4296     113 -59.9194     114 -60.0392     115 -60.2039
     116 -60.3466     117 -60.4777     118 -59.7847     119 -59.9171
```

The point-charge model gives −0.156 eV for the images. Beyond 4.10 Å the 106 far atoms' potentials differ from the model's by +0.040 V, with a scatter of 0.133 V. So E_corr = −0.156 − (−1)(0.040) = −0.116 eV.

E_defect − E_perfect = −1243.7469 − (−1256.1357) = 12.389 eV.

With the second sampling of k the same atoms gave this.

```
   1 F= -.12509430E+04 E0= -.12509430E+04  d E =-.653936E-28  mag=     0.9801
```

There the difference is −1250.9430 − (−1263.8462) = 12.903 eV. The error bar is √(0.514² + 0.133² + 0.001²), which is rounded to 0.53 eV.

Against the pure elements, with E_F = 0, E_f = 12.389 + (−0.116) + (−8.558) + (−1)(2.221) = 1.49 ± 0.53 eV. It becomes 1.49 + (−0.28) = 1.21 eV when Se-rich and 1.49 + (0.00) = 1.49 eV when Se-poor.

##### Charge −1, another start, from the atoms of charge −2

VASP printed this energy after each step of the relaxation, in eV, and then these last iterations.

```
   1 F= -.12432969E+04 E0= -.12432940E+04  d E =-.589445E-02  mag=     0.9193
   1 F= -.12434694E+04 E0= -.12434693E+04  d E =-.124347E+04  mag=     0.9150
   2 F= -.12435356E+04 E0= -.12435356E+04  d E =-.124354E+04  mag=     0.9967
   3 F= -.12435736E+04 E0= -.12435736E+04  d E =-.124357E+04  mag=     0.9986
   4 F= -.12435014E+04 E0= -.12435014E+04  d E =-.124350E+04  mag=     0.9992
   5 F= -.12436232E+04 E0= -.12436232E+04  d E =-.124362E+04  mag=     0.9940
   6 F= -.12436400E+04 E0= -.12436400E+04  d E =-.124364E+04  mag=     0.9984
   7 F= -.12436493E+04 E0= -.12436493E+04  d E =-.124365E+04  mag=     1.0086
   8 F= -.12436572E+04 E0= -.12436572E+04  d E =-.124366E+04  mag=     1.0097
   9 F= -.12436655E+04 E0= -.12436655E+04  d E =-.124367E+04  mag=     1.0049
  10 F= -.12436758E+04 E0= -.12436758E+04  d E =-.124368E+04  mag=     0.9987
  11 F= -.12436873E+04 E0= -.12436873E+04  d E =-.124369E+04  mag=     1.0012
  12 F= -.12436751E+04 E0= -.12436751E+04  d E =-.124368E+04  mag=     0.9996
  13 F= -.12437060E+04 E0= -.12437060E+04  d E =-.124371E+04  mag=     1.0015
  14 F= -.12437115E+04 E0= -.12437115E+04  d E =-.124371E+04  mag=     0.9984
  15 F= -.12437302E+04 E0= -.12437302E+04  d E =-.124373E+04  mag=     0.9966
  16 F= -.12436848E+04 E0= -.12436848E+04  d E =-.124368E+04  mag=     1.0043
  17 F= -.12437443E+04 E0= -.12437443E+04  d E =-.124374E+04  mag=     0.9989
  18 F= -.12437518E+04 E0= -.12437518E+04  d E =-.124375E+04  mag=     1.0006
  19 F= -.12437516E+04 E0= -.12437516E+04  d E =-.124375E+04  mag=     0.9981
  20 F= -.12437559E+04 E0= -.12437559E+04  d E =-.124376E+04  mag=     0.9993
   1 F= -.12437568E+04 E0= -.12437568E+04  d E =-.270462E-21  mag=     1.0000

       N       E                     dE             d eps       ncg     rms          rms(c)
...
DAV:   5    -0.124376172309E+04    0.12708E-02   -0.21922E-02  2235   0.318E-01    0.165E-01
DAV:   6    -0.124376016595E+04    0.15571E-02   -0.44834E-03  1995   0.226E-01    0.979E-02
DAV:   7    -0.124375849346E+04    0.16725E-02   -0.18431E-03  2100   0.203E-01    0.534E-02
DAV:   8    -0.124375730137E+04    0.11921E-02   -0.19419E-03  2145   0.186E-01    0.484E-02
DAV:   9    -0.124375705175E+04    0.24962E-03   -0.25570E-03  1830   0.124E-01    0.471E-02
DAV:  10    -0.124375682750E+04    0.22425E-03   -0.64233E-04  1605   0.873E-02
   1 F= -.12437568E+04 E0= -.12437568E+04  d E =-.270462E-21  mag=     1.0000

  free  energy   TOTEN  =     -1243.75682750 eV
  energy  without entropy=    -1243.75682750  energy(sigma->0) =    -1243.75682750
```

It started from an earlier relaxed structure of charge −2, whose atoms had ended in other places. In 22 steps F fell by 0.46 eV, E0 ended at −1243.7568 eV, and the largest force ended at 0.040 eV/Å. The cell's moment is 1.00 μB. The relaxation and the second sampling of k took 27 min of wall time on 60 CPU cores.

Its atoms are Na 1 to 24, Zn 25 to 71, As 72 to 95 and Se 96 to 119. These are the relaxed atoms nearest to the defect, and any others that moved far or hold much spin, with the moments that VASP found in their spheres.

| Atom | From the defect (Å) | Offset x, y, z (Å) | Moved (Å) | Moment (μB) |
|---|---|---|---|---|
| Se112 | 2.39 | 1.94 −1.14 −0.80 | 0.20 | 0.01 |
| Se106 | 2.43 | −0.03 2.29 −0.81 | 0.19 | 0.01 |
| Se100 | 2.57 | −2.09 −1.19 −0.92 | 0.06 | 0.00 |
| Zn57 | 2.81 | 1.79 −1.16 1.82 | 0.34 | 0.02 |
| Zn45 | 2.84 | −0.13 2.17 1.82 | 0.36 | 0.02 |
| As76 | 2.85 | −0.06 −0.01 2.85 | 0.39 | 0.11 |
| Zn33 | 2.97 | −2.05 −1.16 1.82 | 0.30 | 0.03 |
| Na2 | 3.43 | 1.90 1.13 −2.62 | 0.26 | 0.00 |
| Na8 | 3.48 | −0.02 −2.30 −2.62 | 0.24 | 0.00 |
| Na14 | 3.49 | −2.01 1.15 −2.60 | 0.26 | 0.00 |
| Zn56 | 4.07 | 4.07 −0.08 −0.08 | 0.12 | 0.00 |
| Zn68 | 4.08 | 2.11 −3.49 −0.02 | 0.08 | 0.00 |
| Zn44 | 4.09 | 1.96 3.59 −0.08 | 0.13 | 0.00 |
| As88 | 4.69 | 4.04 −0.04 2.38 | 0.09 | 0.10 |
| As82 | 4.71 | 1.99 3.54 2.37 | 0.08 | 0.10 |
| Zn28 | 5.46 | −2.16 −1.22 −4.87 | 0.31 | 0.00 |
| Zn34 | 5.61 | −0.02 0.01 5.61 | 1.14 | 0.00 |
| Zn63 | 6.70 | 3.99 2.33 −4.85 | 0.32 | 0.00 |
| Zn70 | 7.64 | −1.99 3.58 6.45 | 0.32 | 0.00 |

VASP's levels round the last filled one were these, in eV.

```
 spin component 1
 k-point     1 :       0.1880   -0.1470   -0.4580
  band No.  band energies     occupation
    494       1.6383      1.00000
    495       1.6933      1.00000
    496       1.7698      1.00000
    497       1.8380      1.00000
    498       2.1443      1.00000
    499       2.3766      1.00000
    500       4.0943      0.00000
    501       4.1794      0.00000
    502       4.2157      0.00000
    503       4.2420      0.00000
    504       4.2499      0.00000
    505       4.4169      0.00000
 spin component 2
 k-point     1 :       0.1880   -0.1470   -0.4580
  band No.  band energies     occupation
    493       1.6092      1.00000
    494       1.6384      1.00000
    495       1.6951      1.00000
    496       1.7963      1.00000
    497       1.8418      1.00000
    498       2.2809      1.00000
    499       2.6541      0.00000
    500       4.0945      0.00000
    501       4.1798      0.00000
    502       4.2159      0.00000
    503       4.2423      0.00000
    504       4.2508      0.00000
```

The mean potential at the atoms differs from the perfect cell's so that +0.052 eV is added to each, and the perfect cell's highest filled level, 2.042 eV, is taken away. The shares are from VASP's projections on the atoms.

| Spin | Band | Level (eV) | Filling | Atoms spanned | Largest shares |
|---|---|---|---|---|---|
| up | 498 | 0.15 | 1.00 | 16.9 | As94 10%, As88 9%, As82 9% |
| up | 499 | 0.39 | 1.00 | 15.8 | As77 11%, As83 9%, As89 9% |
| up | 500 | 2.10 | 0.00 | 30.3 | Zn31 6%, Zn42 6%, Zn66 6% |
| down | 498 | 0.29 | 1.00 | 10.8 | As77 15%, As83 14%, As89 13% |
| down | 499 | 0.66 | 0.00 | 10.3 | As76 16%, As82 15%, As88 14% |

The orbital that holds the hole, or part of it, spans 10.3 atoms and lies near the valence band's edge, so the hole has gone to the band. Another start for this charge left no carrier in a band, and that one counts as the defect's own state. Its cell's energy is 0.01 eV higher than this, so in this functional it is only metastable.

##### Charge −2, from the atoms of charge −1

VASP printed this energy after each step of the relaxation, in eV, and then these last iterations.

```
   1 F= -.12402351E+04 E0= -.12402314E+04  d E =-.741501E-02
   1 F= -.12404550E+04 E0= -.12404506E+04  d E =-.124045E+04
   2 F= -.12403539E+04 E0= -.12403539E+04  d E =-.124035E+04
   3 F= -.12406207E+04 E0= -.12406193E+04  d E =-.124062E+04
   4 F= -.12406982E+04 E0= -.12406982E+04  d E =-.124070E+04
   5 F= -.12407373E+04 E0= -.12407373E+04  d E =-.124074E+04
   6 F= -.12408047E+04 E0= -.12408047E+04  d E =-.124080E+04
   7 F= -.12408592E+04 E0= -.12408592E+04  d E =-.124086E+04
   8 F= -.12408984E+04 E0= -.12408984E+04  d E =-.124090E+04
   9 F= -.12409269E+04 E0= -.12409269E+04  d E =-.124093E+04
  10 F= -.12409421E+04 E0= -.12409421E+04  d E =-.124094E+04
  11 F= -.12409504E+04 E0= -.12409504E+04  d E =-.124095E+04
  12 F= -.12409554E+04 E0= -.12409554E+04  d E =-.124096E+04
  13 F= -.12409603E+04 E0= -.12409603E+04  d E =-.124096E+04
  14 F= -.12409620E+04 E0= -.12409620E+04  d E =-.124096E+04
  15 F= -.12409725E+04 E0= -.12409725E+04  d E =-.124097E+04
  16 F= -.12409728E+04 E0= -.12409728E+04  d E =-.124097E+04
  17 F= -.12409864E+04 E0= -.12409864E+04  d E =-.124099E+04
  18 F= -.12409843E+04 E0= -.12409843E+04  d E =-.124098E+04
  19 F= -.12410058E+04 E0= -.12410058E+04  d E =-.124101E+04
  20 F= -.12409984E+04 E0= -.12409984E+04  d E =-.124100E+04
  21 F= -.12410401E+04 E0= -.12410401E+04  d E =-.124104E+04
  22 F= -.12409699E+04 E0= -.12409699E+04  d E =-.124097E+04
  23 F= -.12410602E+04 E0= -.12410602E+04  d E =-.124106E+04
  24 F= -.12410690E+04 E0= -.12410690E+04  d E =-.124107E+04
  25 F= -.12410714E+04 E0= -.12410714E+04  d E =-.124107E+04
  26 F= -.12410771E+04 E0= -.12410771E+04  d E =-.124108E+04
  27 F= -.12410740E+04 E0= -.12410740E+04  d E =-.124107E+04
  28 F= -.12410804E+04 E0= -.12410804E+04  d E =-.124108E+04
  29 F= -.12410661E+04 E0= -.12410661E+04  d E =-.124107E+04
  30 F= -.12410796E+04 E0= -.12410796E+04  d E =-.124108E+04
  31 F= -.12410767E+04 E0= -.12410767E+04  d E =-.124108E+04
  32 F= -.12410827E+04 E0= -.12410827E+04  d E =-.124108E+04
  33 F= -.12410767E+04 E0= -.12410767E+04  d E =-.124108E+04
   1 F= -.12410827E+04 E0= -.12410827E+04  d E =-.734735E-31

       N       E                     dE             d eps       ncg     rms          rms(c)
DAV:   1    -0.124108271132E+04   -0.12411E+04   -0.28236E-04   660   0.283E-02    0.138E-02
DAV:   2    -0.124108271022E+04    0.11010E-05   -0.29768E-05   585   0.214E-02    0.852E-03
DAV:   3    -0.124108270871E+04    0.15101E-05   -0.11311E-05   570   0.133E-02    0.662E-03
DAV:   4    -0.124108270832E+04    0.39091E-06   -0.11232E-05   570   0.121E-02
   1 F= -.12410827E+04 E0= -.12410827E+04  d E =-.734735E-31

  free  energy   TOTEN  =     -1241.08270832 eV
  energy  without entropy=    -1241.08270832  energy(sigma->0) =    -1241.08270832
```

At this charge every ion could keep its nominal one. It started from an earlier relaxed structure of charge −1, whose atoms had ended in other places. In 35 steps F fell by 0.85 eV, E0 ended at −1241.0827 eV, and the largest force ended at 0.049 eV/Å. Its electrons are even in number, and this run had no unpaired spins. The relaxation and the second sampling of k took 43 min of wall time on 60 CPU cores.

Its atoms are Na 1 to 24, Zn 25 to 71, As 72 to 95 and Se 96 to 119. These are the relaxed atoms nearest to the defect, and any others that moved far.

| Atom | From the defect (Å) | Offset x, y, z (Å) | Moved (Å) |
|---|---|---|---|
| Se112 | 2.34 | 1.90 −1.16 −0.73 | 0.29 |
| Se106 | 2.36 | −0.06 2.25 −0.74 | 0.28 |
| Zn57 | 2.95 | 1.92 −1.11 1.95 | 0.18 |
| As76 | 2.96 | 0.02 0.04 2.96 | 0.52 |
| Se100 | 2.97 | −2.24 −1.29 −1.46 | 0.51 |
| Zn45 | 2.99 | −0.02 2.26 1.95 | 0.20 |
| Zn33 | 3.14 | −1.95 −1.11 2.20 | 0.22 |
| Na2 | 3.38 | 1.86 1.07 −2.61 | 0.30 |
| Na14 | 3.50 | −1.97 1.27 −2.60 | 0.29 |
| Na8 | 3.51 | 0.11 −2.35 −2.60 | 0.29 |
| Zn56 | 4.08 | −4.07 −0.10 −0.24 | 0.26 |
| Zn44 | 4.08 | −2.13 −3.47 −0.25 | 0.27 |
| Zn68 | 4.08 | 2.11 −3.49 0.06 | 0.11 |
| As82 | 4.60 | −2.03 −3.50 2.18 | 0.29 |
| Zn28 | 4.91 | −2.23 −1.27 −4.19 | 1.00 |
| Na5 | 4.92 | 2.25 1.33 4.17 | 0.39 |
| Na20 | 5.20 | 3.72 −2.57 −2.58 | 0.47 |
| Zn39 | 5.38 | −0.08 2.28 −4.87 | 0.31 |
| Zn51 | 5.38 | 1.92 −1.22 −4.88 | 0.31 |
| Zn34 | 5.58 | 0.01 0.03 5.58 | 1.17 |
| Zn63 | 6.55 | 3.96 2.29 −4.70 | 0.49 |
| Zn70 | 7.57 | 2.07 −3.52 6.37 | 0.38 |
| Zn58 | 7.63 | 4.08 −0.03 6.45 | 0.30 |

VASP's levels round the last filled one were these, in eV.

```
 k-point     1 :       0.1880   -0.1470   -0.4580
  band No.  band energies     occupation
    494       1.8151      2.00000
    495       1.9581      2.00000
    496       2.0678      2.00000
    497       2.2381      2.00000
    498       2.4196      2.00000
    499       2.7368      2.00000
    500       3.7037      0.00000
    501       3.9316      0.00000
    502       3.9921      0.00000
    503       4.1035      0.00000
    504       4.1232      0.00000
    505       4.2427      0.00000
```

The mean potential at the atoms differs from the perfect cell's so that +0.047 eV is added to each, and the perfect cell's highest filled level, 2.042 eV, is taken away. The shares are from VASP's projections on the atoms.

| Band | Level (eV) | Filling | Atoms spanned | Largest shares |
|---|---|---|---|---|
| 497 | 0.24 | 1.00 | 9.1 | As73 17%, As79 15%, As85 14% |
| 498 | 0.43 | 1.00 | 11.9 | As77 14%, As83 13%, As89 12% |
| 499 | 0.74 | 1.00 | 12.5 | As94 13%, As88 13%, As82 12% |
| 500 | 1.71 | 0.00 | 15.8 | Zn66 9%, Zn54 9%, Zn31 9% |
| 501 | 1.94 | 0.00 | 22.2 | Zn31 9%, Zn42 9%, Zn66 9% |
| 502 | 2.00 | 0.00 | 25.6 | Zn42 8%, Zn31 8%, Zn66 8% |

VASP's potentials at the atoms were these, in eV.

```
       1 -52.3722       2 -51.6415       3 -52.7806       4 -52.7213       5 -51.5286
       6 -52.2601       7 -52.3304       8 -51.5867       9 -52.7746      10 -52.7220
      11 -51.3698      12 -52.2382      13 -52.3273      14 -51.5794      15 -52.7748
      16 -52.7219      17 -51.3738      18 -52.2349      19 -52.3814      20 -51.4832
      21 -52.7790      22 -52.7218      23 -51.4718      24 -52.2542      25 -42.7906
      26 -42.8737      27 -42.3969      28 -41.9670      29 -43.0909      30 -42.8722
      31 -43.3645      32 -43.1486      33 -41.6725      34 -41.6858      35 -42.1143
      36 -42.7926      37 -42.8815      38 -42.3181      39 -42.1531      40 -43.1004
      41 -42.8818      42 -43.3649      43 -43.1492      44 -41.7959      45 -41.4778
      46 -41.9103      47 -42.0790      48 -42.7926      49 -42.8819      50 -42.3206
      51 -42.1602      52 -43.0998      53 -42.8764      54 -43.3649      55 -43.1491
      56 -41.8101      57 -41.4791      58 -41.9095      59 -42.0741      60 -42.7915
      61 -42.8772      62 -42.4218      63 -42.0563      64 -43.0954      65 -42.8726
      66 -43.3644      67 -43.1485      68 -41.9091      69 -41.6440      70 -41.8697
      71 -42.1779      72 -56.2880      73 -55.5766      74 -56.2671      75 -56.5490
      76 -54.9757      77 -55.2967      78 -56.2889      79 -55.4646      80 -56.2648
      81 -56.5488      82 -55.0358      83 -55.2365      84 -56.2892      85 -55.4697
      86 -56.2617      87 -56.5487      88 -55.0346      89 -55.2371      90 -56.2902
      91 -55.6120      92 -56.2709      93 -56.5489      94 -54.9585      95 -55.3801
      96 -60.2491      97 -59.9955      98 -60.6175      99 -60.8864     100 -59.2771
     101 -59.7284     102 -60.2475     103 -59.9454     104 -60.6064     105 -60.8869
     106 -59.1294     107 -59.6929     108 -60.2476     109 -59.9503     110 -60.6016
     111 -60.8865     112 -59.1239     113 -59.6685     114 -60.2499     115 -59.9545
     116 -60.6197     117 -60.8862     118 -59.3982     119 -59.6851
```

The point-charge model gives −0.625 eV for the images. Beyond 4.10 Å the 106 far atoms' potentials differ from the model's by −0.010 V, with a scatter of 0.210 V. So E_corr = −0.625 − (−2)(−0.010) = −0.645 eV.

E_defect − E_perfect = −1241.0827 − (−1256.1357) = 15.053 eV.

With the second sampling of k the same atoms gave this.

```
   1 F= -.12480919E+04 E0= -.12480919E+04  d E =-.170745E-15
```

There the difference is −1248.0919 − (−1263.8462) = 15.754 eV. The error bar is √(0.701² + 0.421² + 0.004²), which is rounded to 0.82 eV.

Against the pure elements, with E_F = 0, E_f = 15.053 + (−0.645) + (−8.558) + (−2)(2.221) = 1.41 ± 0.82 eV. It becomes 1.41 + (−0.28) = 1.12 eV when Se-rich and 1.41 + (0.00) = 1.41 eV when Se-poor.

Another start ended at nearly the same energy, in 65 min of wall time on 60 CPU cores.

```
1 F= -.12410777E+04 E0= -.12410777E+04  d E =-.383568E-34
```

##### Its transition levels

Of these states, that at −2 is lowest for every Fermi level in the gap.

#### The Zn interstitial, from void 8

##### Charge +2

VASP printed this energy after each step of the relaxation, in eV, and then these last iterations.

```
   1 F= -.12672655E+04 E0= -.12672528E+04  d E =-.254506E-01
   1 F= -.12674829E+04 E0= -.12674703E+04  d E =-.126748E+04
   2 F= -.12669884E+04 E0= -.12669777E+04  d E =-.126699E+04
   3 F= -.12675708E+04 E0= -.12675593E+04  d E =-.126757E+04
   4 F= -.12676215E+04 E0= -.12676105E+04  d E =-.126762E+04
   5 F= -.12676445E+04 E0= -.12676339E+04  d E =-.126764E+04
   6 F= -.12676457E+04 E0= -.12676355E+04  d E =-.126765E+04
   7 F= -.12674983E+04 E0= -.12674890E+04  d E =-.126750E+04
   1 F= -.12676593E+04 E0= -.12676489E+04  d E =-.206807E-01

       N       E                     dE             d eps       ncg     rms          rms(c)
...
DAV:  14    -0.126765991809E+04   -0.56305E-03   -0.17812E-04   615   0.191E-02    0.433E-01
DAV:  15    -0.126765946241E+04    0.45568E-03   -0.90472E-05   570   0.105E-02    0.364E-01
DAV:  16    -0.126766019552E+04   -0.73310E-03   -0.22204E-04   570   0.193E-02    0.497E-01
DAV:  17    -0.126765852482E+04    0.16707E-02   -0.45031E-03   585   0.679E-02    0.733E-02
DAV:  18    -0.126765928860E+04   -0.76378E-03   -0.62013E-04   750   0.467E-02    0.834E-02
DAV:  19    -0.126765928418E+04    0.44273E-05   -0.12752E-04   600   0.230E-02
   1 F= -.12676593E+04 E0= -.12676489E+04  d E =-.206807E-01

  free  energy   TOTEN  =     -1267.65928418 eV
  energy  without entropy=    -1267.63860345  energy(sigma->0) =    -1267.64894381
```

It started from PET-MAD's structure, slightly shaken. In 9 steps F fell by 0.39 eV, E0 ended at −1267.6489 eV, and the largest force ended at 0.093 eV/Å. Its electrons are even in number, and this run had no unpaired spins. The relaxation and the second sampling of k took 184 min of wall time on 60 CPU cores.

Its atoms are Na 1 to 24, Zn 25 to 73, As 74 to 97 and Se 98 to 121. These are the relaxed atoms nearest to the defect, and any others that moved far.

| Atom | From the defect (Å) | Offset x, y, z (Å) | Moved (Å) |
|---|---|---|---|
| Zn73 (the defect's) | 0.00 | 0.00 0.00 0.00 |  |
| Se110 | 2.51 | 0.00 2.36 −0.86 | 0.13 |
| Se104 | 2.54 | 2.06 −1.22 −0.85 | 0.12 |
| Se116 | 2.54 | −2.08 −1.23 −0.79 | 0.05 |
| Zn25 | 2.60 | 2.24 1.30 0.27 | 0.33 |
| Zn26 | 2.61 | −0.06 −0.07 2.60 | 0.10 |
| Zn37 | 2.64 | −0.08 −2.62 0.34 | 0.20 |
| Zn49 | 2.64 | −2.33 1.20 0.33 | 0.26 |
| As74 | 3.53 | 2.01 1.12 2.69 | 0.04 |
| As86 | 3.64 | −2.10 1.13 2.75 | 0.07 |
| As80 | 3.70 | 0.00 −2.45 2.77 | 0.07 |
| Na4 | 3.77 | 2.02 1.13 −2.97 | 0.21 |
| Na16 | 3.77 | −2.05 1.13 −2.96 | 0.20 |
| Na10 | 3.79 | −0.01 −2.37 −2.96 | 0.20 |

These pairs are much closer than any of their kind in the perfect crystal: Zn–Zn at 2.60 Å and Zn–Zn at 2.61 Å.

VASP's levels round the last filled one were these, in eV.

```
 k-point     1 :       0.1880   -0.1470   -0.4580
  band No.  band energies     occupation
    504       1.7003      2.00000
    505       1.9244      2.00000
    506       2.0617      2.00000
    507       2.1565      2.00000
    508       2.3117      1.95633
    509       2.3317      1.45119
    510       2.3478      0.59249
    511       3.5915      0.00000
    512       3.7131      0.00000
    513       3.7911      0.00000
    514       4.1694      0.00000
    515       4.3493      0.00000
```

The mean potential at the atoms differs from the perfect cell's so that −0.041 eV is added to each, and the perfect cell's highest filled level, 2.042 eV, is taken away. The shares are from VASP's projections on the atoms.

| Band | Level (eV) | Filling | Atoms spanned | Largest shares |
|---|---|---|---|---|
| 508 | 0.23 | 0.98 | 15.8 | As76 11%, As82 11%, As94 11% |
| 509 | 0.25 | 0.73 | 23.8 | As79 7%, As85 7%, As97 7% |
| 510 | 0.26 | 0.30 | 7.4 | Zn73 31%, Zn26 10%, Se104 10% |
| 511 | 1.51 | 0.00 | 11.5 | Zn61 19%, Se116 14%, Zn73 11% |
| 512 | 1.63 | 0.00 | 14.9 | Zn37 12%, Zn25 10%, Zn49 10% |
| 513 | 1.71 | 0.00 | 13.8 | Zn25 14%, Se98 11%, Zn37 11% |
| 514 | 2.09 | 0.00 | 18.2 | Zn61 12%, Zn73 7%, Zn49 7% |

The defect, or an ion beside it, has taken one or more electrons from the host, each of which leaves a hole. The orbital that holds the hole, or part of it, spans 23.8 atoms and lies near the valence band's edge, so the hole has gone to the band. From this start the defect doesn't localise that carrier, so this isn't counted as a charge state of its own. The carrier is taken as free, which leaves out any weaker binding.

##### Charge +1

VASP printed this energy after each step of the relaxation, in eV, and then these last iterations.

```
   1 F= -.12648105E+04 E0= -.12648067E+04  d E =-.753825E-02  mag=     0.7997
   1 F= -.12652670E+04 E0= -.12652651E+04  d E =-.126527E+04  mag=     0.8720
   2 F= -.12653737E+04 E0= -.12653737E+04  d E =-.126537E+04  mag=     0.8407
   3 F= -.12653888E+04 E0= -.12653888E+04  d E =-.126539E+04  mag=     0.8007
   4 F= -.12653898E+04 E0= -.12653898E+04  d E =-.126539E+04  mag=     0.6425
   5 F= -.12653989E+04 E0= -.12653976E+04  d E =-.126540E+04  mag=     0.5762
   6 F= -.12654064E+04 E0= -.12654064E+04  d E =-.126541E+04  mag=     0.8923
   7 F= -.12654561E+04 E0= -.12654561E+04  d E =-.126546E+04  mag=     0.9242
   8 F= -.12654433E+04 E0= -.12654433E+04  d E =-.126544E+04  mag=     0.9277
   9 F= -.12654678E+04 E0= -.12654678E+04  d E =-.126547E+04  mag=     0.9508
  10 F= -.12654712E+04 E0= -.12654712E+04  d E =-.126547E+04  mag=     0.9962
  11 F= -.12654781E+04 E0= -.12654780E+04  d E =-.126548E+04  mag=     1.0157
  12 F= -.12654652E+04 E0= -.12654652E+04  d E =-.126547E+04  mag=     1.0039
  13 F= -.12654882E+04 E0= -.12654882E+04  d E =-.126549E+04  mag=     1.0063
  14 F= -.12654898E+04 E0= -.12654897E+04  d E =-.126549E+04  mag=     1.0105
  15 F= -.12654987E+04 E0= -.12654981E+04  d E =-.126550E+04  mag=     0.9928
  16 F= -.12655084E+04 E0= -.12655084E+04  d E =-.126551E+04  mag=     0.9773
  17 F= -.12655184E+04 E0= -.12655184E+04  d E =-.126552E+04  mag=     0.9617
  18 F= -.12655319E+04 E0= -.12655306E+04  d E =-.126553E+04  mag=     0.9606
  19 F= -.12655313E+04 E0= -.12655298E+04  d E =-.126553E+04  mag=     0.9533
  20 F= -.12655443E+04 E0= -.12655421E+04  d E =-.126554E+04  mag=     0.9967
  21 F= -.12655514E+04 E0= -.12655498E+04  d E =-.126555E+04  mag=     0.9705
  22 F= -.12655553E+04 E0= -.12655519E+04  d E =-.126556E+04  mag=     0.9693
  23 F= -.12655574E+04 E0= -.12655552E+04  d E =-.126556E+04  mag=     0.9909
  24 F= -.12655631E+04 E0= -.12655617E+04  d E =-.126556E+04  mag=     0.9890
  25 F= -.12655672E+04 E0= -.12655649E+04  d E =-.126557E+04  mag=     0.9824
  26 F= -.12655705E+04 E0= -.12655679E+04  d E =-.126557E+04  mag=     0.9805
  27 F= -.12655723E+04 E0= -.12655703E+04  d E =-.126557E+04  mag=     0.9836
  28 F= -.12655741E+04 E0= -.12655713E+04  d E =-.126557E+04  mag=     0.9858
   1 F= -.12655758E+04 E0= -.12655721E+04  d E =-.731038E-02  mag=     0.9772

       N       E                     dE             d eps       ncg     rms          rms(c)
...
DAV:   8    -0.126557820295E+04    0.56668E-02   -0.66452E-03  2145   0.480E-01    0.246E-01
DAV:   9    -0.126558285540E+04   -0.46525E-02   -0.23899E-02  2430   0.432E-01    0.122E+00
DAV:  10    -0.126557191366E+04    0.10942E-01   -0.43904E-02  2130   0.428E-01    0.253E-01
DAV:  11    -0.126557549143E+04   -0.35778E-02   -0.43706E-03  2025   0.180E-01    0.621E-02
DAV:  12    -0.126557575033E+04   -0.25890E-03   -0.62810E-04  1725   0.792E-02    0.904E-02
DAV:  13    -0.126557579969E+04   -0.49357E-04   -0.38887E-04  1335   0.120E-01
   1 F= -.12655758E+04 E0= -.12655721E+04  d E =-.731038E-02  mag=     0.9772

  free  energy   TOTEN  =     -1265.57579969 eV
  energy  without entropy=    -1265.56848931  energy(sigma->0) =    -1265.57214450
```

It started from PET-MAD's structure, with the bonds round one or two ions bent to hold the extra charge, slightly shaken. In 30 steps F fell by 0.77 eV, E0 ended at −1265.5721 eV, and the largest force ended at 0.055 eV/Å. The cell's moment is 0.98 μB. The relaxation and the second sampling of k took 87 min of wall time on 60 CPU cores.

Its atoms are Na 1 to 24, Zn 25 to 73, As 74 to 97 and Se 98 to 121. These are the relaxed atoms nearest to the defect, and any others that moved far or hold much spin, with the moments that VASP found in their spheres.

| Atom | From the defect (Å) | Offset x, y, z (Å) | Moved (Å) | Moment (μB) |
|---|---|---|---|---|
| Zn73 (the defect's) | 0.00 | 0.00 0.00 0.00 |  | 0.12 |
| Se104 | 2.49 | 2.06 −1.02 −0.97 | 0.46 | 0.04 |
| Se110 | 2.50 | 0.13 2.31 −0.94 | 0.45 | 0.04 |
| Zn26 | 2.51 | −0.27 −0.15 2.50 | 0.21 | 0.06 |
| Zn25 | 2.64 | 2.28 1.32 0.26 | 0.50 | 0.00 |
| Se116 | 2.67 | −2.25 −1.30 −0.59 | 0.06 | 0.05 |
| Zn49 | 2.73 | −2.50 0.84 0.72 | 0.51 | 0.01 |
| Zn37 | 2.75 | −0.53 −2.60 0.71 | 0.50 | 0.01 |
| As74 | 3.38 | 1.81 1.06 2.65 | 0.21 | 0.02 |
| Na10 | 3.66 | −0.09 −2.41 −2.75 | 0.14 | 0.00 |
| Na16 | 3.66 | −2.14 1.14 −2.74 | 0.14 | 0.00 |
| Na4 | 3.72 | 1.99 1.19 −2.91 | 0.31 | 0.00 |
| As80 | 4.02 | −0.30 −2.49 3.14 | 0.35 | 0.02 |
| As86 | 4.03 | −2.30 1.00 3.16 | 0.36 | 0.02 |
| Zn61 | 4.49 | 3.66 −2.59 0.21 | 0.31 | 0.01 |
| Se98 | 4.66 | −3.92 2.46 −0.53 | 0.41 | 0.01 |

These pairs are much closer than any of their kind in the perfect crystal: Zn–Zn at 2.51 Å.

VASP's levels round the last filled one were these, in eV.

```
 spin component 1
 k-point     1 :       0.1880   -0.1470   -0.4580
  band No.  band energies     occupation
    505       1.8246      1.00000
    506       1.9245      1.00000
    507       1.9659      1.00000
    508       2.1492      1.00000
    509       2.2749      1.00000
    510       2.3323      0.99153
    511       3.5262      0.00000
    512       3.8043      0.00000
    513       3.9738      0.00000
    514       4.1430      0.00000
    515       4.2983      0.00000
    516       4.4354      0.00000
 spin component 2
 k-point     1 :       0.1880   -0.1470   -0.4580
  band No.  band energies     occupation
    504       1.7098      1.00000
    505       1.8264      1.00000
    506       1.9660      1.00000
    507       2.1580      1.00000
    508       2.2756      1.00000
    509       2.3520      0.84052
    510       2.3797      0.16795
    511       3.6050      0.00000
    512       3.8433      0.00000
    513       4.0391      0.00000
    514       4.2029      0.00000
    515       4.3385      0.00000
```

The mean potential at the atoms differs from the perfect cell's so that −0.045 eV is added to each, and the perfect cell's highest filled level, 2.042 eV, is taken away. The shares are from VASP's projections on the atoms.

| Spin | Band | Level (eV) | Filling | Atoms spanned | Largest shares |
|---|---|---|---|---|---|
| up | 509 | 0.19 | 1.00 | 9.7 | As76 14%, As82 14%, As94 14% |
| up | 510 | 0.25 | 0.99 | 14.1 | As79 11%, As85 11%, As97 11% |
| up | 511 | 1.44 | 0.00 | 14.5 | Zn37 14%, Zn49 13%, Zn38 8% |
| up | 512 | 1.72 | 0.00 | 14.2 | Zn62 15%, Se116 12%, Zn49 8% |
| up | 513 | 1.89 | 0.00 | 20 | Zn61 11%, Se110 7%, Se104 7% |
| up | 514 | 2.06 | 0.00 | 20.1 | Zn37 11%, Zn49 9%, Zn73 7% |
| down | 508 | 0.19 | 1.00 | 9.5 | As76 14%, As82 14%, As94 14% |
| down | 509 | 0.27 | 0.84 | 12.8 | As79 12%, As85 12%, As97 12% |
| down | 510 | 0.29 | 0.17 | 9.3 | Zn73 24%, Zn26 12%, Se116 9% |
| down | 511 | 1.52 | 0.00 | 15.1 | Zn37 13%, Zn49 12%, Zn38 8% |
| down | 512 | 1.76 | 0.00 | 14 | Zn62 16%, Se116 12%, Zn50 8% |
| down | 513 | 1.95 | 0.00 | 23.9 | Zn61 9%, Se98 7%, Se116 7% |

The defect, or an ion beside it, has taken one or more electrons from the host, each of which leaves a hole. The orbital that holds the hole, or part of it, spans 12.8 atoms and lies near the valence band's edge, so the hole has gone to the band. From this start the defect doesn't localise that carrier, so this isn't counted as a charge state of its own. The carrier is taken as free, which leaves out any weaker binding.

##### Charge 0

VASP printed this energy after each step of the relaxation, in eV, and then these last iterations.

```
   1 F= -.12624483E+04 E0= -.12624483E+04  d E =-.168322E-33
   1 F= -.12626425E+04 E0= -.12626425E+04  d E =-.126264E+04
   2 F= -.12627264E+04 E0= -.12627264E+04  d E =-.126273E+04
   3 F= -.12628074E+04 E0= -.12628074E+04  d E =-.126281E+04
   4 F= -.12629086E+04 E0= -.12629086E+04  d E =-.126291E+04
   5 F= -.12630294E+04 E0= -.12630294E+04  d E =-.126303E+04
   6 F= -.12631558E+04 E0= -.12631558E+04  d E =-.126316E+04
   7 F= -.12631819E+04 E0= -.12631819E+04  d E =-.126318E+04
   8 F= -.12632287E+04 E0= -.12632287E+04  d E =-.126323E+04
   9 F= -.12632429E+04 E0= -.12632429E+04  d E =-.126324E+04
  10 F= -.12632520E+04 E0= -.12632520E+04  d E =-.126325E+04
  11 F= -.12632531E+04 E0= -.12632531E+04  d E =-.126325E+04
  12 F= -.12632653E+04 E0= -.12632653E+04  d E =-.126327E+04
  13 F= -.12632736E+04 E0= -.12632736E+04  d E =-.126327E+04
  14 F= -.12632784E+04 E0= -.12632784E+04  d E =-.126328E+04
  15 F= -.12632832E+04 E0= -.12632832E+04  d E =-.126328E+04
  16 F= -.12632851E+04 E0= -.12632851E+04  d E =-.126329E+04
  17 F= -.12632861E+04 E0= -.12632861E+04  d E =-.126329E+04
  18 F= -.12632867E+04 E0= -.12632867E+04  d E =-.126329E+04
   1 F= -.12632870E+04 E0= -.12632870E+04  d E =-.306384E-12

       N       E                     dE             d eps       ncg     rms          rms(c)
DAV:   1    -0.126329096570E+04   -0.12633E+04   -0.17686E+00  1275   0.373E+00    0.734E-01
DAV:   2    -0.126329028964E+04    0.67606E-03   -0.20241E-01  1260   0.187E+00    0.459E-01
DAV:   3    -0.126328501951E+04    0.52701E-02   -0.39650E-02  1215   0.950E-01    0.294E-01
DAV:   4    -0.126328589759E+04   -0.87808E-03   -0.35773E-02  1050   0.457E-01    0.141E-01
DAV:   5    -0.126328711360E+04   -0.12160E-02   -0.14113E-02  1020   0.251E-01    0.140E-01
DAV:   6    -0.126328701931E+04    0.94290E-04   -0.76951E-04   885   0.209E-01
   1 F= -.12632870E+04 E0= -.12632870E+04  d E =-.306384E-12

  free  energy   TOTEN  =     -1263.28701931 eV
  energy  without entropy=    -1263.28701931  energy(sigma->0) =    -1263.28701931
```

It has 2 electrons more than the nominal charges would give. It started from PET-MAD's structure, slightly shaken. In 20 steps F fell by 0.84 eV, E0 ended at −1263.2870 eV, and the largest force ended at 0.017 eV/Å. Its electrons are even in number, and this run had no unpaired spins. The relaxation and the second sampling of k took 36 min of wall time on 60 CPU cores.

Its atoms are Na 1 to 24, Zn 25 to 73, As 74 to 97 and Se 98 to 121. These are the relaxed atoms nearest to the defect, and any others that moved far.

| Atom | From the defect (Å) | Offset x, y, z (Å) | Moved (Å) |
|---|---|---|---|
| Zn73 (the defect's) | 0.00 | 0.00 0.00 0.00 |  |
| Zn26 | 2.42 | −0.48 −0.27 2.36 | 0.26 |
| Se104 | 2.48 | 1.96 −1.02 −1.12 | 0.64 |
| Se110 | 2.50 | 0.08 2.24 −1.09 | 0.62 |
| Zn49 | 2.62 | −2.46 0.55 0.70 | 0.60 |
| Zn37 | 2.62 | −0.76 −2.41 0.69 | 0.55 |
| Zn25 | 2.63 | 2.24 1.36 0.22 | 0.73 |
| Se116 | 3.05 | −2.57 −1.47 −0.73 | 0.16 |
| As74 | 3.19 | 1.60 0.95 2.59 | 0.19 |
| Na10 | 3.62 | −0.24 −2.47 −2.64 | 0.18 |
| Na16 | 3.66 | −2.29 1.09 −2.64 | 0.18 |
| Na4 | 3.71 | 1.89 1.14 −2.98 | 0.38 |
| As80 | 4.14 | −0.59 −2.61 3.16 | 0.46 |
| As86 | 4.15 | −2.55 0.81 3.17 | 0.47 |
| Zn61 | 4.41 | 3.51 −2.67 0.04 | 0.31 |
| Se98 | 4.64 | 0.19 −4.62 −0.38 | 0.73 |
| Zn62 | 4.89 | 1.36 −3.94 2.56 | 0.38 |
| As92 | 5.02 | 3.44 −2.71 2.45 | 0.45 |

These pairs are much closer than any of their kind in the perfect crystal: Zn–Zn at 2.42 Å, Zn–Zn at 2.62 Å, Zn–Zn at 2.62 Å and Zn–Zn at 2.63 Å.

VASP's levels round the last filled one were these, in eV.

```
 k-point     1 :       0.1880   -0.1470   -0.4580
  band No.  band energies     occupation
    505       1.8768      2.00000
    506       1.9259      2.00000
    507       1.9896      2.00000
    508       2.0462      2.00000
    509       2.0550      2.00000
    510       2.3375      2.00000
    511       3.8868      0.00000
    512       4.3160      0.00000
    513       4.4029      0.00000
    514       4.4260      0.00000
    515       4.5078      0.00000
    516       4.5396      0.00000
```

The mean potential at the atoms differs from the perfect cell's so that −0.041 eV is added to each, and the perfect cell's highest filled level, 2.042 eV, is taken away. The shares are from VASP's projections on the atoms.

| Band | Level (eV) | Filling | Atoms spanned | Largest shares |
|---|---|---|---|---|
| 510 | 0.26 | 1.00 | 11.7 | Zn73 18%, Se116 10%, Zn26 10% |
| 511 | 1.80 | 0.00 | 12.8 | Zn49 16%, Zn37 16%, Se116 8% |

E_defect − E_perfect = −1263.2870 − (−1256.1357) = −7.151 eV.

With the second sampling of k the same atoms gave this.

```
   1 F= -.12698657E+04 E0= -.12698657E+04  d E =-.185269E-28
```

There the difference is −1269.8657 − (−1263.8462) = −6.019 eV. The error bar is √(1.132² + 0.001²), which is rounded to 1.13 eV.

Against the pure elements, with E_F = 0, E_f = −7.151 − (−8.558) = 1.41 ± 1.13 eV. It becomes 1.41 − (−0.28) = 1.69 eV when Se-rich and 1.41 − (0.00) = 1.41 eV when Se-poor.

##### Its transition levels

Only charge 0 counts as a state of its own, so no level is found.

#### The Zn-on-Na antisite, on site Na5

##### Charge +1

VASP printed this energy after each step of the relaxation, in eV, and then these last iterations.

```
   1 F= -.12607731E+04 E0= -.12607670E+04  d E =-.122564E-01
   1 F= -.12610541E+04 E0= -.12610489E+04  d E =-.126105E+04
   2 F= -.12610004E+04 E0= -.12610000E+04  d E =-.126100E+04
   3 F= -.12612033E+04 E0= -.12612003E+04  d E =-.126120E+04
   4 F= -.12608947E+04 E0= -.12608947E+04  d E =-.126089E+04
   5 F= -.12612329E+04 E0= -.12612328E+04  d E =-.126123E+04
   6 F= -.12612710E+04 E0= -.12612710E+04  d E =-.126127E+04
   7 F= -.12613131E+04 E0= -.12613131E+04  d E =-.126131E+04
   8 F= -.12613303E+04 E0= -.12613303E+04  d E =-.126133E+04
   9 F= -.12613413E+04 E0= -.12613413E+04  d E =-.126134E+04
  10 F= -.12613633E+04 E0= -.12613633E+04  d E =-.126136E+04
  11 F= -.12613767E+04 E0= -.12613767E+04  d E =-.126138E+04
  12 F= -.12613873E+04 E0= -.12613873E+04  d E =-.126139E+04
  13 F= -.12613984E+04 E0= -.12613984E+04  d E =-.126140E+04
  14 F= -.12614126E+04 E0= -.12614126E+04  d E =-.126141E+04
  15 F= -.12614556E+04 E0= -.12614556E+04  d E =-.126146E+04
  16 F= -.12614765E+04 E0= -.12614765E+04  d E =-.126148E+04
  17 F= -.12615060E+04 E0= -.12615060E+04  d E =-.126151E+04
  18 F= -.12615278E+04 E0= -.12615278E+04  d E =-.126153E+04
  19 F= -.12615469E+04 E0= -.12615469E+04  d E =-.126155E+04
  20 F= -.12615404E+04 E0= -.12615404E+04  d E =-.126154E+04
  21 F= -.12615696E+04 E0= -.12615696E+04  d E =-.126157E+04
  22 F= -.12615780E+04 E0= -.12615780E+04  d E =-.126158E+04
  23 F= -.12615975E+04 E0= -.12615975E+04  d E =-.126160E+04
  24 F= -.12616063E+04 E0= -.12616063E+04  d E =-.126161E+04
  25 F= -.12616328E+04 E0= -.12616328E+04  d E =-.126163E+04
  26 F= -.12616511E+04 E0= -.12616511E+04  d E =-.126165E+04
  27 F= -.12616621E+04 E0= -.12616621E+04  d E =-.126166E+04
  28 F= -.12616682E+04 E0= -.12616682E+04  d E =-.126167E+04
  29 F= -.12616746E+04 E0= -.12616746E+04  d E =-.126167E+04
  30 F= -.12616776E+04 E0= -.12616776E+04  d E =-.126168E+04
  31 F= -.12616802E+04 E0= -.12616802E+04  d E =-.126168E+04
  32 F= -.12616823E+04 E0= -.12616823E+04  d E =-.126168E+04
  33 F= -.12616832E+04 E0= -.12616832E+04  d E =-.126168E+04
   1 F= -.12616840E+04 E0= -.12616840E+04  d E =-.187982E-14

       N       E                     dE             d eps       ncg     rms          rms(c)
DAV:   1    -0.126168407243E+04   -0.12617E+04   -0.47577E-04   690   0.367E-02    0.158E-02
DAV:   2    -0.126168404707E+04    0.25354E-04   -0.75152E-05   585   0.588E-02    0.116E-02
DAV:   3    -0.126168404121E+04    0.58607E-05   -0.10124E-04   630   0.339E-02    0.912E-03
DAV:   4    -0.126168404361E+04   -0.23984E-05   -0.34517E-05   570   0.208E-02
   1 F= -.12616840E+04 E0= -.12616840E+04  d E =-.187982E-14

  free  energy   TOTEN  =     -1261.68404361 eV
  energy  without entropy=    -1261.68404361  energy(sigma->0) =    -1261.68404361
```

At this charge every ion could keep its nominal one. It started from the perfect crystal's positions, slightly shaken. In 35 steps F fell by 0.91 eV, E0 ended at −1261.6840 eV, and the largest force ended at 0.026 eV/Å. Its electrons are even in number, and this run had no unpaired spins. The relaxation and the second sampling of k took 109 min of wall time on 60 CPU cores.

Its atoms are Na 1 to 23, Zn 24 to 72, As 73 to 96 and Se 97 to 120. These are the relaxed atoms nearest to the defect, and any others that moved far.

| Atom | From the defect (Å) | Offset x, y, z (Å) | Moved (Å) |
|---|---|---|---|
| Zn24 (the defect's) | 0.00 | 0.00 0.00 0.00 | 1.30 |
| As77 | 2.45 | −0.99 −0.56 −2.16 | 0.08 |
| As90 | 2.50 | 1.05 −1.66 1.54 | 0.12 |
| As84 | 2.51 | −0.93 1.77 1.52 | 0.18 |
| Zn35 | 2.75 | −1.05 −0.60 2.47 | 0.43 |
| Na10 | 3.21 | −1.06 −3.01 −0.35 | 0.19 |
| Na16 | 3.22 | −3.14 0.60 −0.35 | 0.17 |
| Zn46 | 3.38 | −1.03 1.83 −2.65 | 0.10 |
| Zn58 | 3.40 | 1.07 −1.76 −2.70 | 0.16 |
| Zn47 | 3.69 | 1.10 3.00 1.86 | 0.22 |
| Zn59 | 3.70 | 3.12 −0.50 1.92 | 0.15 |
| As89 | 3.79 | 3.06 −0.55 −2.17 | 0.08 |
| As83 | 3.82 | 1.02 2.98 −2.17 | 0.10 |
| As78 | 3.84 | −3.02 −1.71 1.64 | 0.06 |

VASP's levels round the last filled one were these, in eV.

```
 k-point     1 :       0.1880   -0.1470   -0.4580
  band No.  band energies     occupation
    501       1.5339      2.00000
    502       1.6614      2.00000
    503       1.9493      2.00000
    504       2.0777      2.00000
    505       2.2204      2.00000
    506       2.4116      2.00000
    507       3.3032      0.00000
    508       3.8321      0.00000
    509       3.9080      0.00000
    510       4.0430      0.00000
    511       4.1126      0.00000
    512       4.2842      0.00000
```

The mean potential at the atoms differs from the perfect cell's so that +0.008 eV is added to each, and the perfect cell's highest filled level, 2.042 eV, is taken away. The shares are from VASP's projections on the atoms.

| Band | Level (eV) | Filling | Atoms spanned | Largest shares |
|---|---|---|---|---|
| 505 | 0.19 | 1.00 | 9.2 | As73 14%, As79 14%, As91 14% |
| 506 | 0.38 | 1.00 | 9 | As76 15%, As82 15%, As94 15% |
| 507 | 1.27 | 0.00 | 9.9 | Zn24 26%, As77 7%, Se120 7% |
| 508 | 1.80 | 0.00 | 21.8 | Zn33 11%, Zn24 7%, Se113 6% |
| 509 | 1.87 | 0.00 | 21 | Se102 10%, Zn48 10%, Zn60 9% |
| 510 | 2.01 | 0.00 | 17.1 | Zn36 18%, Se102 6%, Zn47 6% |
| 511 | 2.08 | 0.00 | 26.6 | Zn57 6%, Zn45 6%, Zn72 6% |

VASP's potentials at the atoms were these, in eV.

```
       1 -51.9839       2 -52.3173       3 -51.8114       4 -51.5458       5 -52.3342
       6 -51.9894       7 -52.2873       8 -51.8023       9 -51.5462      10 -52.4933
      11 -52.4455      12 -51.9889      13 -52.2829      14 -51.8033      15 -51.5463
      16 -52.4880      17 -52.4433      18 -51.9857      19 -52.3753      20 -51.8062
      21 -51.5461      22 -52.4926      23 -52.3465      24 -43.5148      25 -41.8570
      26 -42.0744      27 -42.5758      28 -42.3473      29 -42.4319      30 -42.1944
      31 -42.1164      32 -41.8700      33 -43.2957      34 -42.8320      35 -43.2719
      36 -43.2204      37 -41.8571      38 -42.0739      39 -42.5780      40 -42.3439
      41 -42.4382      42 -42.1925      43 -42.1164      44 -41.8700      45 -43.0144
      46 -42.8355      47 -42.9945      48 -43.3324      49 -41.8573      50 -42.0744
      51 -42.5787      52 -42.3447      53 -42.4372      54 -42.1930      55 -42.1163
      56 -41.8699      57 -43.0231      58 -42.8434      59 -42.9995      60 -43.3414
      61 -41.8574      62 -42.0746      63 -42.5713      64 -42.3411      65 -42.4409
      66 -42.1930      67 -42.1166      68 -41.8702      69 -43.0719      70 -42.7511
      71 -43.1068      72 -43.0708      73 -55.4799      74 -55.7624      75 -55.6231
      76 -55.2962      77 -56.6602      78 -56.4282      79 -55.4800      80 -55.7644
      81 -55.6272      82 -55.2961      83 -56.1455      84 -56.7645      85 -55.4803
      86 -55.7650      87 -55.6276      88 -55.2960      89 -56.1466      90 -56.7722
      91 -55.4804      92 -55.7556      93 -55.6256      94 -55.2964      95 -56.2265
      96 -56.2871      97 -59.2717      98 -60.1295      99 -59.9984     100 -59.6786
     101 -60.6807     102 -60.8775     103 -59.2716     104 -60.1256     105 -60.0020
     106 -59.6781     107 -60.6657     108 -60.7205     109 -59.2717     110 -60.1273
     111 -60.0023     112 -59.6781     113 -60.6947     114 -60.7406     115 -59.2719
     116 -60.1283     117 -60.0073     118 -59.6787     119 -60.5837     120 -60.7536
```

The point-charge model gives −0.156 eV for the images. Beyond 4.10 Å the 105 far atoms' potentials differ from the model's by +0.024 V, with a scatter of 0.103 V. So E_corr = −0.156 − (+1)(0.024) = −0.180 eV.

E_defect − E_perfect = −1261.6840 − (−1256.1357) = −5.548 eV.

With the second sampling of k the same atoms gave this.

```
   1 F= -.12692168E+04 E0= -.12692168E+04  d E =-.944483E-20
```

There the difference is −1269.2168 − (−1263.8462) = −5.371 eV. The error bar is √(0.178² + 0.103² + 0.001²), which is rounded to 0.21 eV.

Against the pure elements, with E_F = 0, E_f = −5.548 + (−0.180) + (−3.274) − (−8.558) + (+1)(2.221) = 1.78 ± 0.21 eV. It becomes 1.78 + (−1.30) − (−0.28) = 0.76 eV when Se-rich and 1.78 + (−1.05) − (0.00) = 0.72 eV when Se-poor.

Another start, from the atoms of charge 0, ended at nearly the same energy, in 126 min of wall time on 60 CPU cores.

```
1 F= -.12616759E+04 E0= -.12616759E+04  d E =-.212944E-12
```

##### Charge 0, from the atoms of charge +1

VASP printed this energy after each step of the relaxation, in eV, and then these last iterations.

```
   1 F= -.12579169E+04 E0= -.12579161E+04  d E =-.179702E-02  mag=     0.9866
   1 F= -.12583791E+04 E0= -.12583791E+04  d E =-.125838E+04  mag=     0.8824
   2 F= -.12585767E+04 E0= -.12585767E+04  d E =-.125858E+04  mag=     0.9757
   3 F= -.12586138E+04 E0= -.12586138E+04  d E =-.125861E+04  mag=     0.9783
   4 F= -.12586401E+04 E0= -.12586401E+04  d E =-.125864E+04  mag=     0.9844
   5 F= -.12586547E+04 E0= -.12586547E+04  d E =-.125865E+04  mag=     0.9891
   6 F= -.12586625E+04 E0= -.12586625E+04  d E =-.125866E+04  mag=     0.9895
   7 F= -.12586653E+04 E0= -.12586653E+04  d E =-.125867E+04  mag=     0.9901
   8 F= -.12586673E+04 E0= -.12586673E+04  d E =-.125867E+04  mag=     0.9942
   9 F= -.12586668E+04 E0= -.12586668E+04  d E =-.125867E+04  mag=     1.0003
  10 F= -.12586699E+04 E0= -.12586699E+04  d E =-.125867E+04  mag=     0.9980
  11 F= -.12586707E+04 E0= -.12586707E+04  d E =-.125867E+04  mag=     0.9939
  12 F= -.12586722E+04 E0= -.12586722E+04  d E =-.125867E+04  mag=     0.9967
   1 F= -.12586722E+04 E0= -.12586722E+04  d E =-.917591E-30  mag=     1.0000

       N       E                     dE             d eps       ncg     rms          rms(c)
...
DAV:   8    -0.125867284205E+04    0.50303E-02   -0.71342E-03  2535   0.822E-01    0.749E-02
DAV:   9    -0.125867257511E+04    0.26693E-03   -0.12667E-02  2310   0.375E-01    0.918E-02
DAV:  10    -0.125867299814E+04   -0.42303E-03   -0.55683E-03  2100   0.126E-01    0.949E-02
DAV:  11    -0.125867246294E+04    0.53520E-03   -0.85952E-04  1665   0.270E-01    0.643E-02
DAV:  12    -0.125867203992E+04    0.42302E-03   -0.15153E-03  1860   0.429E-01    0.539E-02
DAV:  13    -0.125867215114E+04   -0.11122E-03   -0.16264E-03  1560   0.776E-02
   1 F= -.12586722E+04 E0= -.12586722E+04  d E =-.917591E-30  mag=     1.0000

  free  energy   TOTEN  =     -1258.67215114 eV
  energy  without entropy=    -1258.67215114  energy(sigma->0) =    -1258.67215114
```

It has 1 electron more than the nominal charges would give. It started from an earlier relaxed structure of charge +1, whose atoms had ended in other places. In 14 steps F fell by 0.76 eV, E0 ended at −1258.6722 eV, and the largest force ended at 0.022 eV/Å. The cell's moment is 1.00 μB. The relaxation and the second sampling of k took 22 min of wall time on 60 CPU cores.

Its atoms are Na 1 to 23, Zn 24 to 72, As 73 to 96 and Se 97 to 120. These are the relaxed atoms nearest to the defect, and any others that moved far or hold much spin, with the moments that VASP found in their spheres.

| Atom | From the defect (Å) | Offset x, y, z (Å) | Moved (Å) | Moment (μB) |
|---|---|---|---|---|
| Zn24 (the defect's) | 0.00 | 0.00 0.00 0.00 | 0.48 | 0.26 |
| As77 | 2.73 | −1.64 −0.94 −1.96 | 0.06 | 0.03 |
| As90 | 2.77 | 0.38 −2.06 1.81 | 0.07 | 0.03 |
| As84 | 2.80 | −1.62 1.40 1.81 | 0.10 | 0.02 |
| Zn35 | 3.12 | −1.68 −0.94 2.45 | 0.17 | 0.01 |
| Zn58 | 3.26 | 0.40 −2.15 −2.42 | 0.09 | 0.00 |
| Zn46 | 3.28 | −1.68 1.44 −2.42 | 0.07 | 0.00 |
| As89 | 3.30 | 2.43 −0.96 −2.01 | 0.05 | 0.01 |
| As83 | 3.31 | 0.36 2.61 −2.00 | 0.03 | 0.01 |
| Zn47 | 3.36 | 0.42 2.60 2.09 | 0.21 | 0.00 |
| Zn59 | 3.36 | 2.44 −0.89 2.14 | 0.15 | 0.00 |
| As96 | 3.44 | 2.49 1.47 1.86 | 0.04 | 0.00 |
| Zn70 | 3.57 | 2.38 1.40 −2.26 | 0.12 | 0.01 |
| Na10 | 3.68 | −1.66 −3.29 −0.07 | 0.02 | 0.00 |

VASP's levels round the last filled one were these, in eV.

```
 spin component 1
 k-point     1 :       0.1880   -0.1470   -0.4580
  band No.  band energies     occupation
    502       1.8100      1.00000
    503       1.8495      1.00000
    504       1.9272      1.00000
    505       1.9399      1.00000
    506       2.0330      1.00000
    507       2.7767      1.00000
    508       4.2563      0.00000
    509       4.3709      0.00000
    510       4.3880      0.00000
    511       4.4453      0.00000
    512       4.4825      0.00000
    513       4.5227      0.00000
 spin component 2
 k-point     1 :       0.1880   -0.1470   -0.4580
  band No.  band energies     occupation
    501       1.7731      1.00000
    502       1.8124      1.00000
    503       1.8502      1.00000
    504       1.9329      1.00000
    505       1.9528      1.00000
    506       2.0330      1.00000
    507       3.2962      0.00000
    508       4.2693      0.00000
    509       4.3785      0.00000
    510       4.4132      0.00000
    511       4.4479      0.00000
    512       4.4896      0.00000
```

The mean potential at the atoms differs from the perfect cell's so that +0.009 eV is added to each, and the perfect cell's highest filled level, 2.042 eV, is taken away. The shares are from VASP's projections on the atoms.

| Spin | Band | Level (eV) | Filling | Atoms spanned | Largest shares |
|---|---|---|---|---|---|
| up | 507 | 0.74 | 1.00 | 6.6 | Zn24 36%, Se120 6%, Se101 5% |
| up | 508 | 2.22 | 0.00 | 29.9 | Zn63 5%, Zn51 5%, Zn39 5% |
| down | 506 | 0.00 | 1.00 | 10 | As76 14%, As82 14%, As94 14% |
| down | 507 | 1.26 | 0.00 | 6.7 | Zn24 36%, Se120 6%, Se101 6% |

E_defect − E_perfect = −1258.6722 − (−1256.1357) = −2.536 eV.

With the second sampling of k the same atoms gave this.

```
   1 F= -.12662670E+04 E0= -.12662670E+04  d E =-.394290E-16  mag=     0.9590
```

There the difference is −1266.2670 − (−1263.8462) = −2.421 eV. The error bar is √(0.116² + 0.000²), which is rounded to 0.12 eV.

Against the pure elements, with E_F = 0, E_f = −2.536 + (−3.274) − (−8.558) = 2.75 ± 0.12 eV. It becomes 2.75 + (−1.30) − (−0.28) = 1.73 eV when Se-rich and 2.75 + (−1.05) − (0.00) = 1.69 eV when Se-poor.

##### Charge 0, another start

VASP printed this energy after each step of the relaxation, in eV, and then these last iterations.

```
   1 F= -.12578217E+04 E0= -.12578217E+04  d E =-.197049E-22  mag=     1.0000
   1 F= -.12585641E+04 E0= -.12585641E+04  d E =-.125856E+04  mag=     0.9882
   2 F= -.12586025E+04 E0= -.12586025E+04  d E =-.125860E+04  mag=     0.9965
   3 F= -.12586179E+04 E0= -.12586179E+04  d E =-.125862E+04  mag=     1.0022
   4 F= -.12586273E+04 E0= -.12586273E+04  d E =-.125863E+04  mag=     0.9991
   5 F= -.12586309E+04 E0= -.12586309E+04  d E =-.125863E+04  mag=     1.0024
   6 F= -.12586398E+04 E0= -.12586398E+04  d E =-.125864E+04  mag=     0.9995
   7 F= -.12586438E+04 E0= -.12586438E+04  d E =-.125864E+04  mag=     1.0003
   8 F= -.12586451E+04 E0= -.12586451E+04  d E =-.125865E+04  mag=     0.9998
   9 F= -.12586474E+04 E0= -.12586474E+04  d E =-.125865E+04  mag=     1.0001
  10 F= -.12586479E+04 E0= -.12586479E+04  d E =-.125865E+04  mag=     1.0000
  11 F= -.12586492E+04 E0= -.12586492E+04  d E =-.125865E+04  mag=     1.0000
   1 F= -.12586501E+04 E0= -.12586501E+04  d E =-.208474E-11  mag=     1.0000

       N       E                     dE             d eps       ncg     rms          rms(c)
...
DAV:   6    -0.125865402756E+04   -0.21505E-03   -0.16353E-02  2100   0.252E-01    0.203E-01
DAV:   7    -0.125865192005E+04    0.21075E-02   -0.17816E-03  2250   0.368E-01    0.117E-01
DAV:   8    -0.125865043092E+04    0.14891E-02   -0.40504E-03  2250   0.349E-01    0.701E-02
DAV:   9    -0.125864995655E+04    0.47437E-03   -0.25874E-03  2250   0.252E-01    0.516E-02
DAV:  10    -0.125865003263E+04   -0.76079E-04   -0.28451E-03  2145   0.125E-01    0.458E-02
DAV:  11    -0.125865007218E+04   -0.39556E-04   -0.83509E-04  1770   0.642E-02
   1 F= -.12586501E+04 E0= -.12586501E+04  d E =-.208474E-11  mag=     1.0000

  free  energy   TOTEN  =     -1258.65007218 eV
  energy  without entropy=    -1258.65007218  energy(sigma->0) =    -1258.65007218
```

It has 1 electron more than the nominal charges would give. It started from PET-MAD's structure, with the bonds round one or two ions bent to hold the extra charge, slightly shaken. In 13 steps F fell by 0.83 eV, E0 ended at −1258.6501 eV, and the largest force ended at 0.033 eV/Å. The cell's moment is 1.00 μB. The relaxation and the second sampling of k took 36 min of wall time on 60 CPU cores.

Its atoms are Na 1 to 23, Zn 24 to 72, As 73 to 96 and Se 97 to 120. These are the relaxed atoms nearest to the defect, and any others that moved far or hold much spin, with the moments that VASP found in their spheres.

| Atom | From the defect (Å) | Offset x, y, z (Å) | Moved (Å) | Moment (μB) |
|---|---|---|---|---|
| Zn24 (the defect's) | 0.00 | 0.00 0.00 0.00 | 0.11 | 0.27 |
| As84 | 2.91 | −1.92 1.18 1.85 | 0.07 | 0.02 |
| As77 | 2.97 | −1.95 −1.18 −1.90 | 0.06 | 0.01 |
| As90 | 2.99 | 0.11 −2.34 1.85 | 0.08 | 0.02 |
| As83 | 3.04 | 0.08 2.34 −1.93 | 0.03 | 0.02 |
| As96 | 3.07 | 2.14 1.18 1.85 | 0.07 | 0.01 |
| As89 | 3.10 | 2.12 −1.19 −1.92 | 0.05 | 0.01 |
| Zn35 | 3.26 | −1.94 −1.18 2.34 | 0.01 | 0.01 |
| Zn46 | 3.29 | −1.97 1.18 −2.36 | 0.06 | 0.00 |
| Zn47 | 3.32 | 0.11 2.37 2.32 | 0.02 | 0.00 |
| Zn59 | 3.34 | 2.16 −1.18 2.26 | 0.08 | 0.00 |
| Zn70 | 3.34 | 2.13 1.17 −2.30 | 0.02 | 0.01 |
| Zn58 | 3.34 | 0.08 −2.38 −2.35 | 0.05 | 0.00 |
| Na16 | 3.99 | −3.99 −0.02 −0.02 | 0.02 | 0.00 |

VASP's levels round the last filled one were these, in eV.

```
 spin component 1
 k-point     1 :       0.1880   -0.1470   -0.4580
  band No.  band energies     occupation
    502       1.8028      1.00000
    503       1.8390      1.00000
    504       1.9464      1.00000
    505       1.9577      1.00000
    506       2.0227      1.00000
    507       2.7289      1.00000
    508       4.2541      0.00000
    509       4.3821      0.00000
    510       4.4139      0.00000
    511       4.4288      0.00000
    512       4.4723      0.00000
    513       4.5237      0.00000
 spin component 2
 k-point     1 :       0.1880   -0.1470   -0.4580
  band No.  band energies     occupation
    501       1.7820      1.00000
    502       1.8109      1.00000
    503       1.8406      1.00000
    504       1.9501      1.00000
    505       1.9735      1.00000
    506       2.0228      1.00000
    507       3.1721      0.00000
    508       4.2626      0.00000
    509       4.3877      0.00000
    510       4.4233      0.00000
    511       4.4335      0.00000
    512       4.4783      0.00000
```

The mean potential at the atoms differs from the perfect cell's so that +0.008 eV is added to each, and the perfect cell's highest filled level, 2.042 eV, is taken away. The shares are from VASP's projections on the atoms.

| Spin | Band | Level (eV) | Filling | Atoms spanned | Largest shares |
|---|---|---|---|---|---|
| up | 507 | 0.69 | 1.00 | 6.6 | Zn24 36%, Se120 6%, Se101 5% |
| up | 508 | 2.22 | 0.00 | 27.4 | Zn63 6%, Zn51 6%, Zn39 6% |
| down | 506 | −0.01 | 1.00 | 11.4 | As76 13%, As82 13%, As94 13% |
| down | 507 | 1.14 | 0.00 | 6 | Zn24 38%, Se120 6%, Se101 5% |

E_defect − E_perfect = −1258.6501 − (−1256.1357) = −2.514 eV.

With the second sampling of k the same atoms gave this.

```
   1 F= -.12663005E+04 E0= -.12663005E+04  d E =-.453642E-24  mag=     0.9627
```

There the difference is −1266.3005 − (−1263.8462) = −2.454 eV. The error bar is √(0.060² + 0.001²), which is rounded to 0.06 eV.

Against the pure elements, with E_F = 0, E_f = −2.514 + (−3.274) − (−8.558) = 2.77 ± 0.06 eV. It becomes 2.77 + (−1.30) − (−0.28) = 1.75 eV when Se-rich and 2.77 + (−1.05) − (0.00) = 1.72 eV when Se-poor. The first start shown for this charge has a formation energy lower by 0.022 eV, and that one counts.

##### Charge −1

VASP printed this energy after each step of the relaxation, in eV, and then these last iterations.

```
   1 F= -.12549925E+04 E0= -.12549914E+04  d E =-.224796E-02
   1 F= -.12553476E+04 E0= -.12553476E+04  d E =-.125535E+04
   2 F= -.12554370E+04 E0= -.12554370E+04  d E =-.125544E+04
   3 F= -.12554715E+04 E0= -.12554715E+04  d E =-.125547E+04
   4 F= -.12555019E+04 E0= -.12555019E+04  d E =-.125550E+04
   5 F= -.12555192E+04 E0= -.12555192E+04  d E =-.125552E+04
   6 F= -.12555249E+04 E0= -.12555249E+04  d E =-.125552E+04
   7 F= -.12555365E+04 E0= -.12555365E+04  d E =-.125554E+04
   8 F= -.12555395E+04 E0= -.12555395E+04  d E =-.125554E+04
   9 F= -.12555428E+04 E0= -.12555428E+04  d E =-.125554E+04
  10 F= -.12555395E+04 E0= -.12555395E+04  d E =-.125554E+04
  11 F= -.12555454E+04 E0= -.12555454E+04  d E =-.125555E+04
  12 F= -.12555423E+04 E0= -.12555423E+04  d E =-.125554E+04
  13 F= -.12555472E+04 E0= -.12555472E+04  d E =-.125555E+04
  14 F= -.12555477E+04 E0= -.12555477E+04  d E =-.125555E+04
   1 F= -.12555482E+04 E0= -.12555482E+04  d E =-.898417E-12

       N       E                     dE             d eps       ncg     rms          rms(c)
DAV:   1    -0.125554820421E+04   -0.12555E+04   -0.81398E-05   615   0.723E-02    0.651E-03
DAV:   2    -0.125554820971E+04   -0.54925E-05   -0.67841E-05   570   0.180E-02    0.567E-03
DAV:   3    -0.125554821032E+04   -0.61704E-06   -0.15255E-05   570   0.754E-03    0.488E-03
DAV:   4    -0.125554821044E+04   -0.11719E-06   -0.45224E-06   570   0.394E-03
   1 F= -.12555482E+04 E0= -.12555482E+04  d E =-.898417E-12

  free  energy   TOTEN  =     -1255.54821044 eV
  energy  without entropy=    -1255.54821044  energy(sigma->0) =    -1255.54821044
```

It has 2 electrons more than the nominal charges would give. It started from the perfect crystal's positions, slightly shaken. In 16 steps F fell by 0.56 eV, E0 ended at −1255.5482 eV, and the largest force ended at 0.012 eV/Å. Its electrons are even in number, and this run had no unpaired spins. The relaxation and the second sampling of k took 42 min of wall time on 60 CPU cores.

Its atoms are Na 1 to 23, Zn 24 to 72, As 73 to 96 and Se 97 to 120. These are the relaxed atoms nearest to the defect, and any others that moved far.

| Atom | From the defect (Å) | Offset x, y, z (Å) | Moved (Å) |
|---|---|---|---|
| Zn24 (the defect's) | 0.00 | 0.00 0.00 0.00 | 0.03 |
| As96 | 3.08 | 2.05 1.19 1.97 | 0.05 |
| As77 | 3.11 | −2.06 −1.21 −2.00 | 0.07 |
| As83 | 3.13 | 0.04 2.37 −2.05 | 0.12 |
| As90 | 3.15 | −0.01 −2.39 2.06 | 0.14 |
| As84 | 3.17 | −2.07 1.22 2.07 | 0.14 |
| Zn46 | 3.19 | −2.00 1.16 −2.19 | 0.11 |
| Zn58 | 3.19 | 0.02 −2.32 −2.19 | 0.10 |
| As89 | 3.20 | 2.10 −1.20 −2.08 | 0.16 |
| Zn59 | 3.22 | 2.03 −1.18 2.21 | 0.16 |
| Zn35 | 3.25 | −2.02 −1.15 2.27 | 0.08 |
| Zn70 | 3.27 | 2.07 1.16 −2.25 | 0.06 |
| Zn47 | 3.27 | 0.00 2.36 2.27 | 0.11 |
| Na16 | 4.07 | −4.07 0.01 0.01 | 0.02 |

VASP's levels round the last filled one were these, in eV.

```
 k-point     1 :       0.1880   -0.1470   -0.4580
  band No.  band energies     occupation
    502       1.6407      2.00000
    503       1.7290      2.00000
    504       1.8649      2.00000
    505       2.2318      2.00000
    506       2.3876      2.00000
    507       3.0904      2.00000
    508       4.1325      0.00000
    509       4.2089      0.00000
    510       4.2421      0.00000
    511       4.2703      0.00000
    512       4.2896      0.00000
    513       4.4670      0.00000
```

The mean potential at the atoms differs from the perfect cell's so that +0.016 eV is added to each, and the perfect cell's highest filled level, 2.042 eV, is taken away. The shares are from VASP's projections on the atoms.

| Band | Level (eV) | Filling | Atoms spanned | Largest shares |
|---|---|---|---|---|
| 505 | 0.21 | 1.00 | 18.1 | As83 8%, As89 8%, As77 8% |
| 506 | 0.36 | 1.00 | 17.2 | As78 8%, As84 8%, As90 8% |
| 507 | 1.06 | 1.00 | 6.3 | Zn24 37%, Se101 5%, Se120 5% |
| 508 | 2.11 | 0.00 | 25.5 | Zn31 7%, Zn43 7%, Zn67 7% |

VASP's potentials at the atoms were these, in eV.

```
       1 -52.4469       2 -52.0876       3 -52.2933       4 -52.3010       5 -52.0956
       6 -52.4395       7 -51.9936       8 -52.3014       9 -52.3002      10 -51.6700
      11 -52.0099      12 -52.4404      13 -52.0035      14 -52.3011      15 -52.3003
      16 -51.6983      17 -52.0083      18 -52.4405      19 -52.0383      20 -52.2973
      21 -52.3007      22 -51.7602      23 -52.0465      24 -40.8359      25 -42.6190
      26 -42.8012      27 -42.7539      28 -42.5179      29 -42.7102      30 -42.4555
      31 -42.8823      32 -42.6598      33 -42.2349      34 -41.8928      35 -41.9147
      36 -42.2143      37 -42.6187      38 -42.8022      39 -42.7543      40 -42.5654
      41 -42.7189      42 -42.4552      43 -42.8814      44 -42.6600      45 -42.1882
      46 -41.9612      47 -41.9313      48 -42.1256      49 -42.6187      50 -42.8022
      51 -42.7518      52 -42.5601      53 -42.7172      54 -42.4539      55 -42.8815
      56 -42.6600      57 -42.1762      58 -41.9571      59 -41.9308      60 -42.1226
      61 -42.6193      62 -42.8022      63 -42.7855      64 -42.5586      65 -42.6969
      66 -42.4549      67 -42.8828      68 -42.6598      69 -42.2737      70 -41.9424
      71 -41.8724      72 -42.1813      73 -56.1895      74 -55.9605      75 -55.8537
      76 -56.0566      77 -55.4345      78 -55.4166      79 -56.1892      80 -55.9582
      81 -55.8553      82 -56.0563      83 -55.3913      84 -55.3555      85 -56.1891
      86 -55.9542      87 -55.8533      88 -56.0563      89 -55.3772      90 -55.3507
      91 -56.1902      92 -55.9821      93 -55.8470      94 -56.0567      95 -55.4616
      96 -55.4044      97 -60.0291      98 -60.2924      99 -60.2555     100 -60.4112
     101 -59.7253     102 -59.7157     103 -60.0294     104 -60.3108     105 -60.2306
     106 -60.4130     107 -59.7895     108 -59.7254     109 -60.0296     110 -60.3105
     111 -60.2269     112 -60.4133     113 -59.7898     114 -59.7149     115 -60.0297
     116 -60.3195     117 -60.2406     118 -60.4121     119 -59.7877     120 -59.6455
```

The point-charge model gives −0.156 eV for the images. Beyond 4.10 Å the 104 far atoms' potentials differ from the model's by −0.023 V, with a scatter of 0.087 V. So E_corr = −0.156 − (−1)(−0.023) = −0.180 eV.

E_defect − E_perfect = −1255.5482 − (−1256.1357) = 0.587 eV.

With the second sampling of k the same atoms gave this.

```
   1 F= -.12630067E+04 E0= -.12630067E+04  d E =-.362433E-25
```

There the difference is −1263.0067 − (−1263.8462) = 0.840 eV. The error bar is √(0.252² + 0.087² + 0.000²), which is rounded to 0.27 eV.

Against the pure elements, with E_F = 0, E_f = 0.587 + (−0.180) + (−3.274) − (−8.558) + (−1)(2.221) = 3.47 ± 0.27 eV. It becomes 3.47 + (−1.30) − (−0.28) = 2.45 eV when Se-rich and 3.47 + (−1.05) − (0.00) = 2.42 eV when Se-poor.

##### Its transition levels

Its lowest states cross where E_F = (3.47 − (1.78))/2 = 0.85 eV, from +1 to −1.

#### The Zn-on-As antisite, on site As4

##### Charge +1, from the atoms of charge 0

VASP printed this energy after each step of the relaxation, in eV, and then these last iterations.

```
   1 F= -.12494257E+04 E0= -.12494154E+04  d E =-.205687E-01
   1 F= -.12495785E+04 E0= -.12495726E+04  d E =-.124958E+04
   2 F= -.12495027E+04 E0= -.12495027E+04  d E =-.124950E+04
   3 F= -.12497108E+04 E0= -.12497077E+04  d E =-.124971E+04
   4 F= -.12495470E+04 E0= -.12495470E+04  d E =-.124955E+04
   5 F= -.12497900E+04 E0= -.12497893E+04  d E =-.124979E+04
   6 F= -.12496461E+04 E0= -.12496461E+04  d E =-.124965E+04
   7 F= -.12498283E+04 E0= -.12498283E+04  d E =-.124983E+04
   8 F= -.12498714E+04 E0= -.12498714E+04  d E =-.124987E+04
   9 F= -.12499053E+04 E0= -.12499053E+04  d E =-.124991E+04
  10 F= -.12499278E+04 E0= -.12499278E+04  d E =-.124993E+04
  11 F= -.12499431E+04 E0= -.12499431E+04  d E =-.124994E+04
  12 F= -.12499466E+04 E0= -.12499466E+04  d E =-.124995E+04
  13 F= -.12499493E+04 E0= -.12499493E+04  d E =-.124995E+04
  14 F= -.12499702E+04 E0= -.12499702E+04  d E =-.124997E+04
  15 F= -.12499865E+04 E0= -.12499865E+04  d E =-.124999E+04
  16 F= -.12500074E+04 E0= -.12500074E+04  d E =-.125001E+04
  17 F= -.12500002E+04 E0= -.12500002E+04  d E =-.125000E+04
  18 F= -.12500452E+04 E0= -.12500452E+04  d E =-.125005E+04
  19 F= -.12500528E+04 E0= -.12500528E+04  d E =-.125005E+04
  20 F= -.12500664E+04 E0= -.12500664E+04  d E =-.125007E+04
  21 F= -.12500298E+04 E0= -.12500298E+04  d E =-.125003E+04
  22 F= -.12500780E+04 E0= -.12500780E+04  d E =-.125008E+04
  23 F= -.12500821E+04 E0= -.12500821E+04  d E =-.125008E+04
  24 F= -.12500902E+04 E0= -.12500902E+04  d E =-.125009E+04
  25 F= -.12500959E+04 E0= -.12500959E+04  d E =-.125010E+04
  26 F= -.12500968E+04 E0= -.12500968E+04  d E =-.125010E+04
  27 F= -.12500939E+04 E0= -.12500939E+04  d E =-.125009E+04
  28 F= -.12500958E+04 E0= -.12500958E+04  d E =-.125010E+04
  29 F= -.12500975E+04 E0= -.12500975E+04  d E =-.125010E+04
  30 F= -.12500949E+04 E0= -.12500949E+04  d E =-.125009E+04
  31 F= -.12500987E+04 E0= -.12500987E+04  d E =-.125010E+04
  32 F= -.12500993E+04 E0= -.12500993E+04  d E =-.125010E+04
   1 F= -.12501002E+04 E0= -.12501002E+04  d E =-.475769E-29

       N       E                     dE             d eps       ncg     rms          rms(c)
DAV:   1    -0.125010016081E+04   -0.12501E+04   -0.43438E-05   570   0.148E-02    0.519E-03
DAV:   2    -0.125010016156E+04   -0.75690E-06   -0.10078E-05   570   0.576E-03    0.566E-03
DAV:   3    -0.125010016155E+04    0.13111E-07   -0.28431E-06   570   0.232E-03
   1 F= -.12501002E+04 E0= -.12501002E+04  d E =-.475769E-29

  free  energy   TOTEN  =     -1250.10016155 eV
  energy  without entropy=    -1250.10016155  energy(sigma->0) =    -1250.10016155
```

It started from an earlier relaxed structure of charge 0, whose atoms had ended in other places. In 34 steps F fell by 0.67 eV, E0 ended at −1250.1002 eV, and the largest force ended at 0.044 eV/Å. Its electrons are even in number, and this run had no unpaired spins. The relaxation and the second sampling of k took 100 min of wall time on 60 CPU cores.

Its atoms are Na 1 to 24, Zn 25 to 73, As 74 to 96 and Se 97 to 120. These are the relaxed atoms nearest to the defect, and any others that moved far.

| Atom | From the defect (Å) | Offset x, y, z (Å) | Moved (Å) |
|---|---|---|---|
| Zn37 (the defect's) | 0.00 | 0.00 0.00 0.00 | 0.38 |
| Zn45 | 2.36 | −0.14 2.30 0.54 | 0.69 |
| Zn57 | 2.46 | 1.95 −1.35 −0.66 | 0.60 |
| Zn31 | 2.48 | 0.32 −0.52 −2.40 | 0.38 |
| Zn32 | 2.85 | −2.38 −1.54 −0.34 | 0.48 |
| Na16 | 3.32 | −2.14 0.93 2.36 | 0.22 |
| Na4 | 3.37 | 2.12 1.01 2.41 | 0.20 |
| Na10 | 3.59 | 0.00 −2.66 2.41 | 0.21 |
| Se106 | 3.64 | 0.15 1.92 −3.09 | 0.21 |
| Se100 | 3.88 | −1.91 −1.52 −3.01 | 0.17 |
| As82 | 3.95 | 2.09 3.33 0.38 | 0.12 |
| As88 | 3.98 | 3.97 −0.15 0.25 | 0.24 |
| As94 | 4.08 | 1.97 −3.55 0.29 | 0.30 |
| Zn68 | 4.23 | −1.77 3.21 −2.12 | 0.17 |
| Se112 | 4.43 | 2.36 −1.60 −3.39 | 0.34 |
| Na22 | 5.24 | 4.05 −2.34 2.36 | 0.34 |

These pairs are much closer than any of their kind in the perfect crystal: Zn–Zn at 2.36 Å, Zn–Zn at 2.46 Å, Zn–Zn at 2.48 Å and Zn–Zn at 2.53 Å.

VASP's levels round the last filled one were these, in eV.

```
 k-point     1 :       0.1880   -0.1470   -0.4580
  band No.  band energies     occupation
    502       1.5787      2.00000
    503       1.7479      2.00000
    504       1.8804      2.00000
    505       2.0618      2.00000
    506       2.1743      2.00000
    507       2.3309      2.00000
    508       3.0173      0.00000
    509       3.2201      0.00000
    510       3.7729      0.00000
    511       4.0231      0.00000
    512       4.1020      0.00000
    513       4.3236      0.00000
```

The mean potential at the atoms differs from the perfect cell's so that +0.021 eV is added to each, and the perfect cell's highest filled level, 2.042 eV, is taken away. The shares are from VASP's projections on the atoms.

| Band | Level (eV) | Filling | Atoms spanned | Largest shares |
|---|---|---|---|---|
| 506 | 0.15 | 1.00 | 16.7 | As78 10%, As84 10%, As96 10% |
| 507 | 0.31 | 1.00 | 16 | As77 10%, As83 10%, As95 10% |
| 508 | 1.00 | 0.00 | 8.1 | Zn37 27%, Zn31 12%, Zn45 10% |
| 509 | 1.20 | 0.00 | 7.8 | Zn37 23%, Zn32 17%, As82 13% |
| 510 | 1.75 | 0.00 | 13.1 | Zn56 15%, Zn68 11%, Se112 10% |
| 511 | 2.00 | 0.00 | 16.6 | Zn44 15%, Zn69 11%, Zn45 7% |
| 512 | 2.08 | 0.00 | 16.2 | Zn68 16%, Zn31 9%, Zn56 7% |

VASP's potentials at the atoms were these, in eV.

```
       1 -52.1259       2 -51.8482       3 -52.4125       4 -52.4958       5 -51.6674
       6 -52.0805       7 -52.1282       8 -51.8489       9 -52.4662      10 -52.4736
      11 -51.6671      12 -52.0834      13 -52.1210      14 -51.8496      15 -52.4805
      16 -52.4721      17 -51.6678      18 -52.0821      19 -52.1276      20 -51.8479
      21 -52.3784      22 -52.4576      23 -51.6669      24 -52.0927      25 -42.4522
      26 -42.5256      27 -42.4520      28 -42.2048      29 -42.7175      30 -42.4300
      31 -43.3338      32 -43.4269      33 -42.2742      34 -42.0097      35 -42.0480
      36 -42.2876      37 -43.2133      38 -42.4584      39 -42.5229      40 -42.4522
      41 -42.2059      42 -42.7223      43 -42.4338      44 -43.3010      45 -43.0815
      46 -42.2743      47 -42.0096      48 -42.0491      49 -42.2878      50 -42.4377
      51 -42.5194      52 -42.4529      53 -42.2064      54 -42.7068      55 -42.4156
      56 -43.4035      57 -43.0950      58 -42.2743      59 -42.0095      60 -42.0482
      61 -42.2877      62 -42.4428      63 -42.5227      64 -42.4528      65 -42.2049
      66 -42.7090      67 -42.4358      68 -43.2399      69 -43.1269      70 -42.2742
      71 -42.0098      72 -42.0489      73 -42.2887      74 -55.9476      75 -55.6263
      76 -55.8458      77 -55.4297      78 -55.4730      79 -55.9457      80 -55.6251
      81 -55.8441      82 -56.8779      83 -55.4298      84 -55.4740      85 -55.9426
      86 -55.6256      87 -55.8360      88 -56.7615      89 -55.4298      90 -55.4733
      91 -55.9424      92 -55.6263      93 -55.8284      94 -56.4115      95 -55.4297
      96 -55.4742      97 -59.9076      98 -60.0164      99 -60.2609     100 -60.9881
     101 -59.8325     102 -59.8418     103 -59.9286     104 -60.0184     105 -60.2781
     106 -60.8183     107 -59.8323     108 -59.8451     109 -59.9688     110 -60.0207
     111 -60.2561     112 -60.8831     113 -59.8323     114 -59.8444     115 -59.9140
     116 -60.0199     117 -60.2707     118 -60.8548     119 -59.8325     120 -59.8443
```

The point-charge model gives −0.156 eV for the images. Beyond 4.10 Å the 107 far atoms' potentials differ from the model's by +0.023 V, with a scatter of 0.110 V. So E_corr = −0.156 − (+1)(0.023) = −0.179 eV.

E_defect − E_perfect = −1250.1002 − (−1256.1357) = 6.036 eV.

With the second sampling of k the same atoms gave this.

```
   1 F= -.12564107E+04 E0= -.12564104E+04  d E =-.591615E-03
```

There the difference is −1256.4104 − (−1263.8462) = 7.436 eV. The error bar is √(1.400² + 0.110² + 0.006²), which is rounded to 1.41 eV.

Against the pure elements, with E_F = 0, E_f = 6.036 + (−0.179) − (−8.558) + (−14.594) + (+1)(2.221) = 2.04 ± 1.41 eV. It becomes 2.04 − (−0.28) + (−0.15) = 2.17 eV when Se-rich and 2.04 − (0.00) + (−0.54) = 1.50 eV when Se-poor.

Another start ended at nearly the same energy, in 69 min of wall time on 60 CPU cores.

```
1 F= -.12501005E+04 E0= -.12501005E+04  d E =-.352111E-12
```

##### Charge 0, from the atoms of charge +1

VASP printed this energy after each step of the relaxation, in eV, and then these last iterations.

```
   1 F= -.12464932E+04 E0= -.12464927E+04  d E =-.107643E-02  mag=     0.9768
   1 F= -.12470400E+04 E0= -.12470400E+04  d E =-.124704E+04  mag=     0.9985
   2 F= -.12471537E+04 E0= -.12471537E+04  d E =-.124715E+04  mag=     0.9992
   3 F= -.12472347E+04 E0= -.12472347E+04  d E =-.124723E+04  mag=     0.9995
   4 F= -.12472503E+04 E0= -.12472503E+04  d E =-.124725E+04  mag=     0.9997
   5 F= -.12472611E+04 E0= -.12472611E+04  d E =-.124726E+04  mag=     1.0000
   6 F= -.12472682E+04 E0= -.12472682E+04  d E =-.124727E+04  mag=     1.0001
   7 F= -.12472718E+04 E0= -.12472718E+04  d E =-.124727E+04  mag=     1.0003
   8 F= -.12472733E+04 E0= -.12472733E+04  d E =-.124727E+04  mag=     1.0002
   9 F= -.12472747E+04 E0= -.12472747E+04  d E =-.124727E+04  mag=     1.0001
  10 F= -.12472754E+04 E0= -.12472754E+04  d E =-.124728E+04  mag=     1.0001
  11 F= -.12472750E+04 E0= -.12472750E+04  d E =-.124728E+04  mag=     1.0001
   1 F= -.12472761E+04 E0= -.12472761E+04  d E =-.522322E-34  mag=     1.0000

       N       E                     dE             d eps       ncg     rms          rms(c)
...
DAV:   4    -0.124727694892E+04    0.34138E-02   -0.22745E-02  2835   0.611E-01    0.115E-01
DAV:   5    -0.124727754230E+04   -0.59338E-03   -0.15195E-02  2175   0.288E-01    0.119E-01
DAV:   6    -0.124727721389E+04    0.32841E-03   -0.25750E-03  2115   0.149E-01    0.813E-02
DAV:   7    -0.124727657766E+04    0.63623E-03   -0.57240E-04  1755   0.174E-01    0.397E-02
DAV:   8    -0.124727610734E+04    0.47033E-03   -0.87889E-04  1740   0.224E-01    0.333E-02
DAV:   9    -0.124727605642E+04    0.50912E-04   -0.13601E-03  1725   0.121E-01
   1 F= -.12472761E+04 E0= -.12472761E+04  d E =-.522322E-34  mag=     1.0000

  free  energy   TOTEN  =     -1247.27605642 eV
  energy  without entropy=    -1247.27605642  energy(sigma->0) =    -1247.27605642
```

It started from an earlier relaxed structure of charge +1, whose atoms had ended in other places. In 13 steps F fell by 0.78 eV, E0 ended at −1247.2761 eV, and the largest force ended at 0.023 eV/Å. The cell's moment is 1.00 μB. The relaxation and the second sampling of k took 19 min of wall time on 60 CPU cores.

Its atoms are Na 1 to 24, Zn 25 to 73, As 74 to 96 and Se 97 to 120. These are the relaxed atoms nearest to the defect, and any others that moved far or hold much spin, with the moments that VASP found in their spheres.

| Atom | From the defect (Å) | Offset x, y, z (Å) | Moved (Å) | Moment (μB) |
|---|---|---|---|---|
| Zn37 (the defect's) | 0.00 | 0.00 0.00 0.00 | 0.15 | 0.15 |
| Zn45 | 2.33 | −0.08 2.33 −0.18 | 0.32 | 0.07 |
| Zn57 | 2.38 | 1.94 −1.14 −0.77 | 0.44 | 0.04 |
| Zn31 | 2.49 | 0.39 −0.09 −2.46 | 0.19 | 0.05 |
| Zn32 | 2.76 | −2.32 −1.35 −0.64 | 0.47 | 0.00 |
| Na16 | 3.04 | −2.05 1.16 1.93 | 0.15 | 0.00 |
| Na10 | 3.07 | 0.11 −2.38 1.93 | 0.06 | 0.01 |
| Na4 | 3.14 | 2.09 1.20 2.01 | 0.16 | 0.00 |
| Se100 | 4.00 | −1.82 −1.24 −3.34 | 0.16 | 0.01 |
| As94 | 4.02 | 2.09 −3.43 −0.13 | 0.21 | 0.01 |
| As88 | 4.04 | 4.03 0.05 −0.09 | 0.22 | 0.00 |
| As82 | 4.07 | 2.13 3.47 −0.02 | 0.06 | 0.02 |
| Se106 | 4.23 | 0.25 2.25 −3.57 | 0.13 | 0.04 |
| Se115 | 4.58 | −1.98 −1.19 3.95 | 0.10 | 0.00 |
| Se112 | 4.63 | 2.38 −1.32 −3.75 | 0.31 | 0.01 |

These pairs are much closer than any of their kind in the perfect crystal: Zn–Zn at 2.33 Å, Zn–Zn at 2.38 Å, Zn–Zn at 2.49 Å and Zn–Zn at 2.52 Å.

VASP's levels round the last filled one were these, in eV.

```
 spin component 1
 k-point     1 :       0.1880   -0.1470   -0.4580
  band No.  band energies     occupation
    503       1.7527      1.00000
    504       1.8633      1.00000
    505       1.8696      1.00000
    506       1.9593      1.00000
    507       2.1380      1.00000
    508       2.7427      1.00000
    509       3.8943      0.00000
    510       4.1888      0.00000
    511       4.3494      0.00000
    512       4.3736      0.00000
    513       4.4144      0.00000
    514       4.4617      0.00000
 spin component 2
 k-point     1 :       0.1880   -0.1470   -0.4580
  band No.  band energies     occupation
    502       1.6900      1.00000
    503       1.7529      1.00000
    504       1.8646      1.00000
    505       1.8699      1.00000
    506       1.9598      1.00000
    507       2.2579      1.00000
    508       3.5654      0.00000
    509       4.0072      0.00000
    510       4.1903      0.00000
    511       4.3556      0.00000
    512       4.3749      0.00000
    513       4.4155      0.00000
```

The mean potential at the atoms differs from the perfect cell's so that +0.039 eV is added to each, and the perfect cell's highest filled level, 2.042 eV, is taken away. The shares are from VASP's projections on the atoms.

| Spin | Band | Level (eV) | Filling | Atoms spanned | Largest shares |
|---|---|---|---|---|---|
| up | 507 | 0.13 | 1.00 | 9 | Zn37 19%, Zn57 15%, Zn31 14% |
| up | 508 | 0.74 | 1.00 | 7.2 | Zn37 29%, Zn45 14%, Zn31 10% |
| up | 509 | 1.89 | 0.00 | 7.1 | Zn37 23%, Zn32 19%, As82 15% |
| down | 507 | 0.25 | 1.00 | 8.5 | Zn37 19%, Zn57 16%, Zn31 13% |
| down | 508 | 1.56 | 0.00 | 8.2 | Zn37 25%, Zn45 14%, Zn31 12% |
| down | 509 | 2.00 | 0.00 | 7.7 | Zn37 22%, Zn32 18%, As82 13% |

E_defect − E_perfect = −1247.2761 − (−1256.1357) = 8.860 eV.

With the second sampling of k the same atoms gave this.

```
   1 F= -.12538599E+04 E0= -.12538599E+04  d E =-.452766E-22  mag=     0.9491
```

There the difference is −1253.8599 − (−1263.8462) = 9.986 eV. The error bar is √(1.127² + 0.001²), which is rounded to 1.13 eV.

Against the pure elements, with E_F = 0, E_f = 8.860 − (−8.558) + (−14.594) = 2.82 ± 1.13 eV. It becomes 2.82 − (−0.28) + (−0.15) = 2.95 eV when Se-rich and 2.82 − (0.00) + (−0.54) = 2.28 eV when Se-poor.

Another start ended at nearly the same energy, in 18 min of wall time on 60 CPU cores.

```
1 F= -.12472697E+04 E0= -.12472697E+04  d E =-.128551E-13  mag=     1.0000
```

##### Charge −1

VASP printed this energy after each step of the relaxation, in eV, and then these last iterations.

```
   1 F= -.12428967E+04 E0= -.12428957E+04  d E =-.206569E-02
   1 F= -.12434266E+04 E0= -.12434265E+04  d E =-.194686E-03
   1 F= -.12437368E+04 E0= -.12437368E+04  d E =-.317590E-22
   1 F= -.12438123E+04 E0= -.12438123E+04  d E =-.145317E-31
   1 F= -.12438755E+04 E0= -.12438755E+04  d E =-.190196E-28
   1 F= -.12439174E+04 E0= -.12439174E+04  d E =-.107446E-13
   1 F= -.12439419E+04 E0= -.12439419E+04  d E =-.110473E-13
   1 F= -.12439558E+04 E0= -.12439558E+04  d E =-.220130E-12
   1 F= -.12439538E+04 E0= -.12439538E+04  d E =-.149312E-25
   1 F= -.12439810E+04 E0= -.12439810E+04  d E =-.188976E-22
   1 F= -.12439896E+04 E0= -.12439896E+04  d E =-.962316E-24
   1 F= -.12439948E+04 E0= -.12439948E+04  d E =-.317884E-25
   1 F= -.12439766E+04 E0= -.12439766E+04  d E =-.783580E-20
   1 F= -.12440039E+04 E0= -.12440039E+04  d E =-.153117E-26
   1 F= -.12440086E+04 E0= -.12440086E+04  d E =-.198035E-33
   1 F= -.12440103E+04 E0= -.12440103E+04  d E =-.696004E-19
   1 F= -.12440116E+04 E0= -.12440116E+04  d E =-.106665E-22
   1 F= -.12440148E+04 E0= -.12440148E+04  d E =-.545456E-24

       N       E                     dE             d eps       ncg     rms          rms(c)
...
DAV:   4    -0.124401217017E+04   -0.21664E-01   -0.45799E-01  1110   0.199E+00    0.619E-01
DAV:   5    -0.124401385928E+04   -0.16891E-02   -0.11392E-01  1200   0.170E+00    0.276E-01
DAV:   6    -0.124401572681E+04   -0.18675E-02   -0.36698E-02  1095   0.450E-01    0.263E-01
DAV:   7    -0.124401543389E+04    0.29292E-03   -0.82490E-03  1095   0.387E-01    0.146E-01
DAV:   8    -0.124401487659E+04    0.55730E-03   -0.22108E-03   990   0.154E-01    0.792E-02
DAV:   9    -0.124401479504E+04    0.81556E-04   -0.16899E-03   960   0.109E-01
   1 F= -.12440148E+04 E0= -.12440148E+04  d E =-.545456E-24

  free  energy   TOTEN  =     -1244.01479504 eV
  energy  without entropy=    -1244.01479504  energy(sigma->0) =    -1244.01479504
```

It started from the perfect crystal's positions, slightly shaken. In 18 steps F fell by 1.12 eV, E0 ended at −1244.0148 eV, and the largest force ended at 0.059 eV/Å. Its electrons are even in number, and this run had no unpaired spins. The relaxation and the second sampling of k took 99 min of wall time on 60 CPU cores.

Its atoms are Na 1 to 24, Zn 25 to 73, As 74 to 96 and Se 97 to 120. These are the relaxed atoms nearest to the defect, and any others that moved far.

| Atom | From the defect (Å) | Offset x, y, z (Å) | Moved (Å) |
|---|---|---|---|
| Zn37 (the defect's) | 0.00 | 0.00 0.00 0.00 | 0.35 |
| Zn57 | 2.33 | 1.90 −1.11 −0.75 | 0.34 |
| Zn45 | 2.34 | −0.06 2.18 −0.85 | 0.45 |
| Zn31 | 2.49 | 0.43 0.19 −2.44 | 0.34 |
| Zn32 | 2.71 | −2.28 −1.28 −0.70 | 0.47 |
| Na10 | 2.87 | 0.14 −2.38 1.59 | 0.19 |
| Na16 | 2.88 | −2.03 1.31 1.58 | 0.20 |
| Na4 | 2.93 | 2.05 1.21 1.70 | 0.22 |
| Se100 | 4.06 | −1.77 −1.01 −3.51 | 0.22 |
| As88 | 4.07 | 4.06 0.12 −0.29 | 0.21 |
| As82 | 4.08 | 2.10 3.48 −0.30 | 0.23 |
| As94 | 4.12 | 2.21 −3.45 −0.47 | 0.20 |
| Se115 | 4.34 | −1.92 −1.10 3.73 | 0.07 |
| Se109 | 4.52 | 0.14 2.48 3.78 | 0.09 |
| Se112 | 4.76 | 2.37 −1.01 −4.00 | 0.31 |
| Se106 | 4.79 | 0.30 2.60 −4.01 | 0.32 |

These pairs are much closer than any of their kind in the perfect crystal: Zn–Zn at 2.33 Å, Zn–Zn at 2.34 Å, Zn–Zn at 2.49 Å and Zn–Zn at 2.59 Å.

VASP's levels round the last filled one were these, in eV.

```
 k-point     1 :       0.1880   -0.1470   -0.4580
  band No.  band energies     occupation
    503       1.7996      2.00000
    504       1.8427      2.00000
    505       2.1440      2.00000
    506       2.1797      2.00000
    507       3.0475      2.00000
    508       3.2587      2.00000
    509       3.8241      0.00000
    510       4.0341      0.00000
    511       4.0879      0.00000
    512       4.1043      0.00000
    513       4.2448      0.00000
    514       4.2568      0.00000
```

The mean potential at the atoms differs from the perfect cell's so that +0.047 eV is added to each, and the perfect cell's highest filled level, 2.042 eV, is taken away. The shares are from VASP's projections on the atoms.

| Band | Level (eV) | Filling | Atoms spanned | Largest shares |
|---|---|---|---|---|
| 505 | 0.15 | 1.00 | 12.1 | As93 12%, As81 12%, As87 12% |
| 506 | 0.18 | 1.00 | 10.1 | As94 24%, Zn69 12%, As88 10% |
| 507 | 1.05 | 1.00 | 8.8 | Zn31 22%, Zn37 17%, Zn45 10% |
| 508 | 1.26 | 1.00 | 7.3 | Zn37 25%, Zn57 18%, Zn45 16% |
| 509 | 1.83 | 0.00 | 23.2 | Zn70 7%, Zn33 7%, Zn58 7% |
| 510 | 2.04 | 0.00 | 34.7 | Zn33 7%, Zn46 6%, Zn70 6% |
| 511 | 2.09 | 0.00 | 37.3 | Zn58 6%, Zn33 6%, Zn46 5% |

VASP's potentials at the atoms were these, in eV.

```
       1 -52.4556       2 -52.6691       3 -51.5237       4 -51.4070       5 -52.4909
       6 -52.2326       7 -52.4418       8 -52.6687       9 -51.7126      10 -51.3381
      11 -52.4912      12 -52.2382      13 -52.4405      14 -52.6684      15 -51.7214
      16 -51.3183      17 -52.4913      18 -52.2380      19 -52.4400      20 -52.6677
      21 -51.3664      22 -51.5786      23 -52.4909      24 -52.2483      25 -42.1928
      26 -42.4927      27 -43.1091      28 -42.8825      29 -42.3091      30 -42.1744
      31 -41.1939      32 -41.9292      33 -43.1616      34 -42.9546      35 -42.7428
      36 -42.9692      37 -40.9969      38 -42.1430      39 -42.4871      40 -43.1103
      41 -42.8802      42 -42.3065      43 -42.0987      44 -41.9223      45 -41.1432
      46 -43.1618      47 -42.9548      48 -42.7441      49 -42.9683      50 -42.1419
      51 -42.4864      52 -43.1103      53 -42.8804      54 -42.3122      55 -42.1038
      56 -41.9209      57 -41.0850      58 -43.1618      59 -42.9545      60 -42.7437
      61 -42.9680      62 -42.0986      63 -42.4810      64 -43.1089      65 -42.8809
      66 -42.2792      67 -42.1319      68 -41.8063      69 -41.6195      70 -43.1620
      71 -42.9548      72 -42.7433      73 -42.9686      74 -55.8788      75 -56.2838
      76 -55.5464      77 -56.3559      78 -56.1356      79 -55.8648      80 -56.2838
      81 -55.5419      82 -55.3425      83 -56.3561      84 -56.1351      85 -55.8623
      86 -56.2838      87 -55.5473      88 -55.2197      89 -56.3561      90 -56.1349
      91 -55.8520      92 -56.2827      93 -55.5072      94 -54.8085      95 -56.3563
      96 -56.1360      97 -59.5608      98 -60.6475      99 -59.8479     100 -59.4200
     101 -60.6961     102 -60.4955     103 -59.5039     104 -60.6413     105 -59.8644
     106 -59.1939     107 -60.6963     108 -60.4959     109 -59.5205     110 -60.6415
     111 -59.8604     112 -59.2073     113 -60.6961     114 -60.4953     115 -59.5053
     116 -60.6437     117 -59.8308     118 -59.4268     119 -60.6965     120 -60.4934
```

The point-charge model gives −0.156 eV for the images. Beyond 4.10 Å the 109 far atoms' potentials differ from the model's by +0.035 V, with a scatter of 0.173 V. So E_corr = −0.156 − (−1)(0.035) = −0.121 eV.

E_defect − E_perfect = −1244.0148 − (−1256.1357) = 12.121 eV.

With the second sampling of k the same atoms gave this.

```
   1 F= -.12501577E+04 E0= -.12501577E+04  d E =-.191397E-24
```

There the difference is −1250.1577 − (−1263.8462) = 13.689 eV. The error bar is √(1.568² + 0.173² + 0.003²), which is rounded to 1.58 eV.

Against the pure elements, with E_F = 0, E_f = 12.121 + (−0.121) − (−8.558) + (−14.594) + (−1)(2.221) = 3.74 ± 1.58 eV. It becomes 3.74 − (−0.28) + (−0.15) = 3.87 eV when Se-rich and 3.74 − (0.00) + (−0.54) = 3.20 eV when Se-poor.

##### Charge −2

VASP printed this energy after each step of the relaxation, in eV, and then these last iterations.

```
   1 F= -.12389552E+04 E0= -.12389495E+04  d E =-.112838E-01  mag=     0.0709
   1 F= -.12395625E+04 E0= -.12395621E+04  d E =-.123956E+04  mag=     0.9052
   2 F= -.12397915E+04 E0= -.12397913E+04  d E =-.123979E+04  mag=     0.8315
   3 F= -.12398437E+04 E0= -.12398404E+04  d E =-.123984E+04  mag=     0.8466
   4 F= -.12399016E+04 E0= -.12399015E+04  d E =-.123990E+04  mag=     0.7376
   5 F= -.12399216E+04 E0= -.12399187E+04  d E =-.123992E+04  mag=     0.7048
   6 F= -.12399532E+04 E0= -.12399531E+04  d E =-.123995E+04  mag=     0.8862
   7 F= -.12399674E+04 E0= -.12399673E+04  d E =-.123997E+04  mag=     0.9138
   8 F= -.12399810E+04 E0= -.12399810E+04  d E =-.123998E+04  mag=     0.9367
   9 F= -.12399917E+04 E0= -.12399917E+04  d E =-.123999E+04  mag=     0.9735
  10 F= -.12400053E+04 E0= -.12400052E+04  d E =-.124001E+04  mag=     1.0271
  11 F= -.12399996E+04 E0= -.12399994E+04  d E =-.124000E+04  mag=     1.1475
  12 F= -.12400269E+04 E0= -.12400251E+04  d E =-.124003E+04  mag=     0.9755
  13 F= -.12400374E+04 E0= -.12400355E+04  d E =-.124004E+04  mag=     0.9377
  14 F= -.12400389E+04 E0= -.12400388E+04  d E =-.124004E+04  mag=     1.2208
  15 F= -.12400401E+04 E0= -.12400400E+04  d E =-.124004E+04  mag=     1.0022
  16 F= -.12400396E+04 E0= -.12400396E+04  d E =-.124004E+04  mag=     0.9898
  17 F= -.12400459E+04 E0= -.12400459E+04  d E =-.124005E+04  mag=     0.9293
  18 F= -.12400423E+04 E0= -.12400423E+04  d E =-.124004E+04  mag=     0.8616
  19 F= -.12400492E+04 E0= -.12400492E+04  d E =-.124005E+04  mag=     0.9602
  20 F= -.12400441E+04 E0= -.12400440E+04  d E =-.124004E+04  mag=     1.0937
  21 F= -.12400511E+04 E0= -.12400511E+04  d E =-.124005E+04  mag=     0.9933
  22 F= -.12400240E+04 E0= -.12400239E+04  d E =-.124002E+04  mag=     0.9135
  23 F= -.12400511E+04 E0= -.12400510E+04  d E =-.124005E+04  mag=     0.9834
   1 F= -.12400525E+04 E0= -.12400524E+04  d E =-.820050E-04  mag=     0.9712

       N       E                     dE             d eps       ncg     rms          rms(c)
...
DAV:   5    -0.124005435489E+04    0.47383E-02   -0.36774E-02  2445   0.576E-01    0.247E-01
DAV:   6    -0.124005426953E+04    0.85362E-04   -0.17809E-02  2175   0.343E-01    0.192E-01
DAV:   7    -0.124005354467E+04    0.72485E-03   -0.32723E-03  2220   0.294E-01    0.111E-01
DAV:   8    -0.124005291885E+04    0.62582E-03   -0.12099E-03  1935   0.167E-01    0.577E-02
DAV:   9    -0.124005251351E+04    0.40534E-03   -0.10280E-03  1830   0.172E-01    0.403E-02
DAV:  10    -0.124005245188E+04    0.61634E-04   -0.10960E-03  1695   0.844E-02
   1 F= -.12400525E+04 E0= -.12400524E+04  d E =-.820050E-04  mag=     0.9712

  free  energy   TOTEN  =     -1240.05245188 eV
  energy  without entropy=    -1240.05236987  energy(sigma->0) =    -1240.05241087
```

It started from the perfect crystal's positions, slightly shaken. In 25 steps F fell by 1.10 eV, E0 ended at −1240.0524 eV, and the largest force ended at 0.022 eV/Å. The cell's moment is 1.00 μB. The relaxation and the second sampling of k took 52 min of wall time on 60 CPU cores.

Its atoms are Na 1 to 24, Zn 25 to 73, As 74 to 96 and Se 97 to 120. These are the relaxed atoms nearest to the defect, and any others that moved far or hold much spin, with the moments that VASP found in their spheres.

| Atom | From the defect (Å) | Offset x, y, z (Å) | Moved (Å) | Moment (μB) |
|---|---|---|---|---|
| Zn37 (the defect's) | 0.00 | 0.00 0.00 0.00 | 0.36 | 0.00 |
| Zn57 | 2.32 | 1.89 −1.12 −0.76 | 0.34 | 0.00 |
| Zn45 | 2.34 | −0.08 2.17 −0.88 | 0.43 | 0.00 |
| Zn31 | 2.50 | 0.39 0.16 −2.46 | 0.34 | 0.00 |
| Zn32 | 2.69 | −2.24 −1.29 −0.72 | 0.41 | 0.00 |
| Na16 | 2.86 | −2.01 1.26 1.60 | 0.16 | 0.00 |
| Na10 | 2.89 | 0.15 −2.40 1.61 | 0.12 | 0.00 |
| Na4 | 2.96 | 2.12 1.18 1.70 | 0.15 | 0.00 |
| As82 | 4.06 | 2.10 3.46 −0.32 | 0.20 | 0.00 |
| As88 | 4.08 | 4.07 0.09 −0.32 | 0.21 | 0.00 |
| Se100 | 4.11 | −1.79 −1.05 −3.55 | 0.21 | 0.00 |
| As94 | 4.13 | 2.20 −3.46 −0.47 | 0.17 | 0.00 |
| Se115 | 4.32 | −1.91 −1.15 3.71 | 0.06 | 0.00 |
| Se109 | 4.48 | 0.16 2.43 3.77 | 0.11 | 0.00 |
| Se106 | 4.77 | 0.27 2.57 −4.01 | 0.30 | 0.00 |

These pairs are much closer than any of their kind in the perfect crystal: Zn–Zn at 2.32 Å, Zn–Zn at 2.34 Å, Zn–Zn at 2.50 Å and Zn–Zn at 2.60 Å.

VASP's levels round the last filled one were these, in eV.

```
 spin component 1
 k-point     1 :       0.1880   -0.1470   -0.4580
  band No.  band energies     occupation
    504       1.8008      1.00000
    505       1.8272      1.00000
    506       1.8583      1.00000
    507       2.7470      1.00000
    508       2.9449      1.00000
    509       4.0577      0.99915
    510       4.2413      0.00000
    511       4.2538      0.00000
    512       4.2798      0.00000
    513       4.3203      0.00000
    514       4.3594      0.00000
    515       4.4150      0.00000
 spin component 2
 k-point     1 :       0.1880   -0.1470   -0.4580
  band No.  band energies     occupation
    503       1.7243      1.00000
    504       1.8042      1.00000
    505       1.8277      1.00000
    506       1.8587      1.00000
    507       2.7476      1.00000
    508       2.9451      1.00000
    509       4.1465      0.00085
    510       4.2692      0.00000
    511       4.3060      0.00000
    512       4.3145      0.00000
    513       4.3543      0.00000
    514       4.3688      0.00000
```

The mean potential at the atoms differs from the perfect cell's so that +0.039 eV is added to each, and the perfect cell's highest filled level, 2.042 eV, is taken away. The shares are from VASP's projections on the atoms.

| Spin | Band | Level (eV) | Filling | Atoms spanned | Largest shares |
|---|---|---|---|---|---|
| up | 507 | 0.74 | 1.00 | 8.9 | Zn31 21%, Zn37 17%, Zn45 11% |
| up | 508 | 0.94 | 1.00 | 7.3 | Zn37 26%, Zn57 18%, Zn45 15% |
| up | 509 | 2.05 | 1.00 | 31.4 | Zn46 4%, Zn58 4%, Zn70 4% |
| up | 510 | 2.24 | 0.00 | 31.7 | Zn49 5%, Zn73 5%, Zn61 5% |
| down | 507 | 0.74 | 1.00 | 8.9 | Zn31 21%, Zn37 17%, Zn45 11% |
| down | 508 | 0.94 | 1.00 | 7.3 | Zn37 26%, Zn57 18%, Zn45 15% |
| down | 509 | 2.14 | 0.00 | 34.6 | Zn33 4%, Zn46 4%, Se107 4% |

The orbital that holds the electron, or part of it, spans 31.4 atoms and lies near the conduction band's edge, so the electron has gone to the band. From this start the defect doesn't localise that carrier, so this isn't counted as a charge state of its own. The carrier is taken as free, which leaves out any weaker binding.

##### Charge −3

VASP printed this energy after each step of the relaxation, in eV, and then these last iterations.

```
   1 F= -.12348220E+04 E0= -.12348157E+04  d E =-.126571E-01
   1 F= -.12354664E+04 E0= -.12354598E+04  d E =-.123547E+04
   2 F= -.12356141E+04 E0= -.12356062E+04  d E =-.123561E+04
   3 F= -.12357268E+04 E0= -.12357189E+04  d E =-.123573E+04
   4 F= -.12357792E+04 E0= -.12357712E+04  d E =-.123578E+04
   5 F= -.12357678E+04 E0= -.12357602E+04  d E =-.123577E+04
   6 F= -.12357957E+04 E0= -.12357880E+04  d E =-.123580E+04
   7 F= -.12358081E+04 E0= -.12358004E+04  d E =-.123581E+04
   8 F= -.12358265E+04 E0= -.12358190E+04  d E =-.123583E+04
   9 F= -.12358332E+04 E0= -.12358264E+04  d E =-.123583E+04
  10 F= -.12358434E+04 E0= -.12358371E+04  d E =-.123584E+04
  11 F= -.12358300E+04 E0= -.12358242E+04  d E =-.123583E+04
  12 F= -.12358456E+04 E0= -.12358394E+04  d E =-.123585E+04
  13 F= -.12358438E+04 E0= -.12358379E+04  d E =-.123584E+04
  14 F= -.12358558E+04 E0= -.12358508E+04  d E =-.123586E+04
  15 F= -.12358589E+04 E0= -.12358552E+04  d E =-.123586E+04
  16 F= -.12358729E+04 E0= -.12358696E+04  d E =-.123587E+04
  17 F= -.12358685E+04 E0= -.12358642E+04  d E =-.123587E+04
  18 F= -.12358840E+04 E0= -.12358796E+04  d E =-.123588E+04
  19 F= -.12358555E+04 E0= -.12358510E+04  d E =-.123586E+04
  20 F= -.12358862E+04 E0= -.12358818E+04  d E =-.123589E+04
  21 F= -.12358774E+04 E0= -.12358733E+04  d E =-.123588E+04
  22 F= -.12358898E+04 E0= -.12358857E+04  d E =-.123589E+04
  23 F= -.12357998E+04 E0= -.12357970E+04  d E =-.123580E+04
  24 F= -.12358833E+04 E0= -.12358802E+04  d E =-.123588E+04
  25 F= -.12358920E+04 E0= -.12358889E+04  d E =-.123589E+04
  26 F= -.12358650E+04 E0= -.12358622E+04  d E =-.123587E+04
  27 F= -.12358940E+04 E0= -.12358909E+04  d E =-.123589E+04
  28 F= -.12358906E+04 E0= -.12358877E+04  d E =-.123589E+04
  29 F= -.12358994E+04 E0= -.12358962E+04  d E =-.123590E+04
  30 F= -.12359010E+04 E0= -.12358978E+04  d E =-.123590E+04
  31 F= -.12359075E+04 E0= -.12359042E+04  d E =-.123591E+04
  32 F= -.12358955E+04 E0= -.12358926E+04  d E =-.123590E+04
  33 F= -.12359092E+04 E0= -.12359059E+04  d E =-.123591E+04
  34 F= -.12359059E+04 E0= -.12359026E+04  d E =-.123591E+04
  35 F= -.12359139E+04 E0= -.12359107E+04  d E =-.123591E+04
  36 F= -.12359057E+04 E0= -.12359025E+04  d E =-.123591E+04
  37 F= -.12359151E+04 E0= -.12359120E+04  d E =-.123592E+04
  38 F= -.12359073E+04 E0= -.12359041E+04  d E =-.123591E+04
  39 F= -.12359176E+04 E0= -.12359143E+04  d E =-.123592E+04
  40 F= -.12359018E+04 E0= -.12358988E+04  d E =-.123590E+04
  41 F= -.12359162E+04 E0= -.12359130E+04  d E =-.123592E+04
  42 F= -.12358580E+04 E0= -.12358545E+04  d E =-.123586E+04
   1 F= -.12359176E+04 E0= -.12359145E+04  d E =-.629845E-02

       N       E                     dE             d eps       ncg     rms          rms(c)
...
DAV:  11    -0.123591942579E+04   -0.17909E-02   -0.21168E-02   705   0.134E-01    0.473E-01
DAV:  12    -0.123591716098E+04    0.22648E-02   -0.11437E-02   825   0.896E-02    0.800E-02
DAV:  13    -0.123591766490E+04   -0.50392E-03   -0.30317E-04   645   0.301E-02    0.522E-02
DAV:  14    -0.123591787449E+04   -0.20959E-03   -0.27764E-03   615   0.522E-02    0.138E-01
DAV:  15    -0.123591761526E+04    0.25923E-03   -0.59890E-04   615   0.364E-02    0.617E-02
DAV:  16    -0.123591759973E+04    0.15528E-04   -0.34573E-04   570   0.236E-02
   1 F= -.12359176E+04 E0= -.12359145E+04  d E =-.629845E-02

  free  energy   TOTEN  =     -1235.91759973 eV
  energy  without entropy=    -1235.91130128  energy(sigma->0) =    -1235.91445051
```

It started from the perfect crystal's positions, slightly shaken. In 44 steps F fell by 1.10 eV, E0 ended at −1235.9144 eV, and the largest force ended at 0.043 eV/Å. Its electrons are even in number, and this run had no unpaired spins. The relaxation and the second sampling of k took 132 min of wall time on 60 CPU cores.

Its atoms are Na 1 to 24, Zn 25 to 73, As 74 to 96 and Se 97 to 120. These are the relaxed atoms nearest to the defect, and any others that moved far.

| Atom | From the defect (Å) | Offset x, y, z (Å) | Moved (Å) |
|---|---|---|---|
| Zn37 (the defect's) | 0.00 | 0.00 0.00 0.00 | 0.38 |
| Zn57 | 2.33 | 1.92 −1.09 −0.74 | 0.36 |
| Zn45 | 2.35 | −0.02 2.18 −0.87 | 0.45 |
| Zn31 | 2.48 | 0.39 0.17 −2.44 | 0.32 |
| Zn32 | 2.51 | −2.15 −1.21 −0.47 | 0.39 |
| Na16 | 2.86 | −1.98 1.32 1.59 | 0.18 |
| Na10 | 2.87 | 0.16 −2.37 1.61 | 0.17 |
| Na4 | 2.97 | 2.14 1.23 1.65 | 0.17 |
| As88 | 4.10 | 4.09 0.12 −0.32 | 0.22 |
| As82 | 4.11 | 2.12 3.50 −0.32 | 0.22 |
| As94 | 4.12 | −1.85 3.66 −0.45 | 0.17 |
| Se100 | 4.12 | −1.74 −0.99 −3.60 | 0.15 |
| Se115 | 4.31 | −1.88 −1.11 3.72 | 0.07 |
| Se109 | 4.50 | 0.19 2.48 3.75 | 0.08 |

These pairs are much closer than any of their kind in the perfect crystal: Zn–Zn at 2.33 Å, Zn–Zn at 2.35 Å, Zn–Zn at 2.48 Å and Zn–Zn at 2.51 Å.

VASP's levels round the last filled one were these, in eV.

```
 k-point     1 :       0.1880   -0.1470   -0.4580
  band No.  band energies     occupation
    504       1.7587      2.00000
    505       1.7888      2.00000
    506       1.8516      2.00000
    507       2.7286      2.00000
    508       2.9861      2.00000
    509       4.1266      1.88987
    510       4.1718      0.11013
    511       4.2826      0.00000
    512       4.2984      0.00000
    513       4.3247      0.00000
    514       4.3386      0.00000
    515       4.4118      0.00000
```

The mean potential at the atoms differs from the perfect cell's so that +0.037 eV is added to each, and the perfect cell's highest filled level, 2.042 eV, is taken away. The shares are from VASP's projections on the atoms.

| Band | Level (eV) | Filling | Atoms spanned | Largest shares |
|---|---|---|---|---|
| 507 | 0.72 | 1.00 | 9.2 | Zn31 21%, Zn37 17%, Zn45 10% |
| 508 | 0.98 | 1.00 | 7.3 | Zn37 24%, Zn57 19%, Zn45 15% |
| 509 | 2.12 | 0.94 | 40.7 | Zn27 4%, Se101 3%, Zn46 3% |
| 510 | 2.17 | 0.06 | 11.1 | Zn37 18%, Zn32 16%, As82 12% |

The orbital that holds the electron, or part of it, spans 40.7 atoms and lies near the conduction band's edge, so the electron has gone to the band. From this start the defect doesn't localise that carrier, so this isn't counted as a charge state of its own. The carrier is taken as free, which leaves out any weaker binding.

##### Its transition levels

Its lowest states cross where E_F = (2.82 − (2.04))/1 = 0.78 eV, from +1 to 0 and E_F = (3.74 − (2.82))/1 = 0.92 eV, from 0 to −1.

#### The As vacancy, on site As3

##### Charge +3

VASP printed this energy after each step of the relaxation, in eV, and then these last iterations.

```
   1 F= -.12450664E+04 E0= -.12450557E+04  d E =-.214178E-01
   1 F= -.12454480E+04 E0= -.12454367E+04  d E =-.124545E+04
   2 F= -.12455807E+04 E0= -.12455686E+04  d E =-.124558E+04
   3 F= -.12457686E+04 E0= -.12457566E+04  d E =-.124577E+04
   4 F= -.12458611E+04 E0= -.12458495E+04  d E =-.124586E+04
   5 F= -.12458703E+04 E0= -.12458586E+04  d E =-.124587E+04
   6 F= -.12458794E+04 E0= -.12458678E+04  d E =-.124588E+04
   7 F= -.12458876E+04 E0= -.12458759E+04  d E =-.124589E+04
   8 F= -.12458973E+04 E0= -.12458856E+04  d E =-.124590E+04
   9 F= -.12459079E+04 E0= -.12458961E+04  d E =-.124591E+04
  10 F= -.12459087E+04 E0= -.12458970E+04  d E =-.124591E+04
  11 F= -.12459150E+04 E0= -.12459033E+04  d E =-.124591E+04
  12 F= -.12459129E+04 E0= -.12459012E+04  d E =-.124591E+04
  13 F= -.12458985E+04 E0= -.12458869E+04  d E =-.124590E+04
  14 F= -.12459023E+04 E0= -.12458908E+04  d E =-.124590E+04
  15 F= -.12457335E+04 E0= -.12457224E+04  d E =-.124573E+04
  16 F= -.12459056E+04 E0= -.12458941E+04  d E =-.124591E+04
  17 F= -.12458659E+04 E0= -.12458544E+04  d E =-.124587E+04
  18 F= -.12459143E+04 E0= -.12459028E+04  d E =-.124591E+04
   1 F= -.12459161E+04 E0= -.12459045E+04  d E =-.230707E-01

       N       E                     dE             d eps       ncg     rms          rms(c)
...
DAV:  10    -0.124591431763E+04    0.16240E-01   -0.36933E-02   930   0.318E-01    0.248E-01
DAV:  11    -0.124591632114E+04   -0.20035E-02   -0.13874E-02   960   0.122E-01    0.249E-01
DAV:  12    -0.124591644813E+04   -0.12700E-03   -0.24947E-03   975   0.780E-02    0.285E-01
DAV:  13    -0.124591669777E+04   -0.24964E-03   -0.16507E-02   615   0.935E-02    0.327E-01
DAV:  14    -0.124591622847E+04    0.46931E-03   -0.29948E-03   735   0.498E-02    0.221E-01
DAV:  15    -0.124591605061E+04    0.17785E-03   -0.15213E-03   570   0.371E-02
   1 F= -.12459161E+04 E0= -.12459045E+04  d E =-.230707E-01

  free  energy   TOTEN  =     -1245.91605061 eV
  energy  without entropy=    -1245.89297995  energy(sigma->0) =    -1245.90451528
```

It started from the perfect crystal's positions, slightly shaken. In 20 steps F fell by 0.85 eV, E0 ended at −1245.9045 eV, and the largest force ended at 0.052 eV/Å. Its electrons are even in number, and this run had no unpaired spins. The relaxation and the second sampling of k took 167 min of wall time on 60 CPU cores.

Its atoms are Na 1 to 24, Zn 25 to 72, As 73 to 95 and Se 96 to 119. These are the relaxed atoms nearest to the defect, and any others that moved far.

| Atom | From the defect (Å) | Offset x, y, z (Å) | Moved (Å) |
|---|---|---|---|
| Zn29 | 1.97 | −0.04 −0.02 −1.97 | 0.50 |
| Zn30 | 2.40 | −1.99 −1.18 −0.65 | 0.32 |
| Zn42 | 2.53 | 0.03 2.43 −0.72 | 0.38 |
| Zn54 | 2.67 | 2.24 −1.27 −0.73 | 0.44 |
| Na15 | 3.09 | −2.03 1.20 1.99 | 0.04 |
| Na9 | 3.13 | 0.07 −2.43 1.98 | 0.07 |
| Na3 | 3.20 | 2.18 1.23 1.98 | 0.13 |
| Se110 | 3.98 | 1.96 −1.14 −3.28 | 0.21 |
| As86 | 4.03 | −4.03 0.02 −0.01 | 0.07 |
| Se104 | 4.04 | 0.01 2.28 −3.33 | 0.14 |
| As92 | 4.06 | −2.01 3.53 0.00 | 0.05 |
| As80 | 4.08 | −1.99 −3.56 −0.03 | 0.07 |
| Se98 | 4.18 | −2.05 −1.19 −3.44 | 0.05 |
| Se99 | 4.42 | −1.97 −1.18 3.77 | 0.05 |

These pairs are much closer than any of their kind in the perfect crystal: Zn–Zn at 2.62 Å.

VASP's levels round the last filled one were these, in eV.

```
 k-point     1 :       0.1880   -0.1470   -0.4580
  band No.  band energies     occupation
    495       1.2900      2.00000
    496       1.3917      2.00000
    497       1.8080      2.00000
    498       1.9199      1.99968
    499       1.9486      1.88370
    500       1.9624      1.44694
    501       1.9768      0.66968
    502       3.3876      0.00000
    503       3.9148      0.00000
    504       4.1621      0.00000
    505       4.2441      0.00000
    506       4.3343      0.00000
```

The mean potential at the atoms differs from the perfect cell's so that +0.086 eV is added to each, and the perfect cell's highest filled level, 2.042 eV, is taken away. The shares are from VASP's projections on the atoms.

| Band | Level (eV) | Filling | Atoms spanned | Largest shares |
|---|---|---|---|---|
| 500 | 0.01 | 0.72 | 21.4 | As93 9%, As75 9%, As87 9% |
| 501 | 0.02 | 0.33 | 34.1 | As76 5%, As74 5%, As79 5% |
| 502 | 1.43 | 0.00 | 7.9 | Zn29 20%, Zn54 19%, Zn42 16% |
| 503 | 1.96 | 0.00 | 10.2 | Zn30 15%, Zn29 13%, Zn42 13% |

The defect, or an ion beside it, has taken one or more electrons from the host, each of which leaves a hole. The orbital that holds the hole, or part of it, spans 21.4 atoms and lies near the valence band's edge, so the hole has gone to the band. From this start the defect doesn't localise that carrier, so this isn't counted as a charge state of its own. The carrier is taken as free, which leaves out any weaker binding.

##### Charge +2

VASP printed this energy after each step of the relaxation, in eV, and then these last iterations.

```
   1 F= -.12431067E+04 E0= -.12430993E+04  d E =-.148178E-01  mag=     0.0030
   1 F= -.12435080E+04 E0= -.12435020E+04  d E =-.124351E+04  mag=    -0.2221
   2 F= -.12435494E+04 E0= -.12435432E+04  d E =-.124355E+04  mag=    -0.2903
   3 F= -.12437277E+04 E0= -.12437213E+04  d E =-.124373E+04  mag=    -0.3167
   4 F= -.12437850E+04 E0= -.12437784E+04  d E =-.124378E+04  mag=    -0.3358
   5 F= -.12438740E+04 E0= -.12438673E+04  d E =-.124387E+04  mag=    -0.3345
   6 F= -.12438149E+04 E0= -.12438082E+04  d E =-.124381E+04  mag=    -0.2729
   7 F= -.12439133E+04 E0= -.12439066E+04  d E =-.124391E+04  mag=    -0.2940
   8 F= -.12439215E+04 E0= -.12439148E+04  d E =-.124392E+04  mag=    -0.2288
   9 F= -.12439233E+04 E0= -.12439166E+04  d E =-.124392E+04  mag=    -0.2201
  10 F= -.12438931E+04 E0= -.12438865E+04  d E =-.124389E+04  mag=    -0.1861
  11 F= -.12439309E+04 E0= -.12439242E+04  d E =-.124393E+04  mag=    -0.1911
  12 F= -.12439276E+04 E0= -.12439208E+04  d E =-.124393E+04  mag=    -0.2035
  13 F= -.12437218E+04 E0= -.12437149E+04  d E =-.124372E+04  mag=    -0.3429
  14 F= -.12439014E+04 E0= -.12438946E+04  d E =-.124390E+04  mag=    -0.2829
   1 F= -.12439331E+04 E0= -.12439262E+04  d E =-.137473E-01  mag=    -0.2046

       N       E                     dE             d eps       ncg     rms          rms(c)
...
DAV:   2    -0.124397451436E+04   -0.37409E-01   -0.38123E-01  2070   0.938E-01    0.138E+00
DAV:   3    -0.124393441635E+04    0.40098E-01   -0.17250E-01  2220   0.659E-01    0.109E+00
DAV:   4    -0.124393033484E+04    0.40815E-02   -0.25293E-02  2025   0.217E-01    0.375E-01
DAV:   5    -0.124393490023E+04   -0.45654E-02   -0.16696E-03  1920   0.761E-02    0.543E-01
DAV:   6    -0.124393310908E+04    0.17911E-02   -0.33784E-04  1275   0.682E-02    0.317E-01
DAV:   7    -0.124393308727E+04    0.21812E-04   -0.13829E-03  1515   0.108E-01
   1 F= -.12439331E+04 E0= -.12439262E+04  d E =-.137473E-01  mag=    -0.2046

  free  energy   TOTEN  =     -1243.93308727 eV
  energy  without entropy=    -1243.91934002  energy(sigma->0) =    -1243.92621364
```

It started from the perfect crystal's positions, slightly shaken. In 16 steps F fell by 0.83 eV, E0 ended at −1243.9262 eV, and the largest force ended at 0.118 eV/Å. The cell's moment is −0.27 μB. The relaxation and the second sampling of k took 202 min of wall time on 60 CPU cores.

Its atoms are Na 1 to 24, Zn 25 to 72, As 73 to 95 and Se 96 to 119. These are the relaxed atoms nearest to the defect, and any others that moved far or hold much spin, with the moments that VASP found in their spheres.

| Atom | From the defect (Å) | Offset x, y, z (Å) | Moved (Å) | Moment (μB) |
|---|---|---|---|---|
| Zn29 | 1.96 | −0.06 −0.01 −1.96 | 0.51 | 0.00 |
| Zn30 | 2.41 | −1.99 −1.17 −0.67 | 0.34 | 0.00 |
| Zn42 | 2.54 | 0.02 2.43 −0.74 | 0.41 | 0.00 |
| Zn54 | 2.66 | 2.23 −1.26 −0.75 | 0.45 | 0.00 |
| Na15 | 3.12 | −2.05 1.24 1.99 | 0.08 | 0.00 |
| Na9 | 3.13 | 0.07 −2.43 1.97 | 0.07 | 0.00 |
| Na3 | 3.18 | 2.17 1.23 1.97 | 0.12 | 0.00 |
| Se110 | 3.98 | 1.95 −1.13 −3.28 | 0.22 | 0.00 |
| As86 | 4.04 | −4.04 0.03 −0.03 | 0.08 | 0.00 |
| Se104 | 4.04 | 0.01 2.28 −3.34 | 0.14 | 0.00 |
| As92 | 4.07 | −2.01 3.54 −0.02 | 0.04 | 0.00 |
| As80 | 4.08 | −1.99 −3.56 −0.05 | 0.08 | 0.00 |
| Se98 | 4.18 | −2.04 −1.19 −3.44 | 0.04 | 0.00 |
| Se99 | 4.37 | −1.98 −1.17 3.71 | 0.10 | 0.00 |

These pairs are much closer than any of their kind in the perfect crystal: Zn–Zn at 2.60 Å.

VASP's levels round the last filled one were these, in eV.

```
 spin component 1
 k-point     1 :       0.1880   -0.1470   -0.4580
  band No.  band energies     occupation
    495       1.2788      1.00000
    496       1.4211      1.00000
    497       1.7824      1.00000
    498       1.9296      1.00000
    499       1.9858      0.99842
    500       2.0104      0.88717
    501       2.0282      0.48213
    502       3.2460      0.00000
    503       3.7691      0.00000
    504       4.0454      0.00000
    505       4.1819      0.00000
    506       4.3225      0.00000
 spin component 2
 k-point     1 :       0.1880   -0.1470   -0.4580
  band No.  band energies     occupation
    496       1.4162      1.00000
    497       1.8370      1.00000
    498       1.9022      1.00000
    499       1.9413      1.00000
    500       1.9713      0.99997
    501       2.0228      0.63231
    502       3.2460      0.00000
    503       3.7691      0.00000
    504       4.0454      0.00000
    505       4.1818      0.00000
    506       4.3227      0.00000
    507       4.3530      0.00000
```

The mean potential at the atoms differs from the perfect cell's so that +0.076 eV is added to each, and the perfect cell's highest filled level, 2.042 eV, is taken away. The shares are from VASP's projections on the atoms.

| Spin | Band | Level (eV) | Filling | Atoms spanned | Largest shares |
|---|---|---|---|---|---|
| up | 500 | 0.04 | 0.89 | 11.1 | As93 13%, As81 13%, As87 13% |
| up | 501 | 0.06 | 0.48 | 22.1 | As74 7%, As79 7%, As91 7% |
| up | 502 | 1.28 | 0.00 | 7.9 | Zn54 20%, Zn29 19%, Zn42 16% |
| up | 503 | 1.80 | 0.00 | 9.8 | Zn30 16%, Zn29 14%, Zn42 14% |
| up | 504 | 2.08 | 0.00 | 12.5 | Zn65 16%, Se116 14%, Zn53 11% |
| down | 501 | 0.06 | 0.63 | 14.8 | As76 11%, As82 11%, As94 11% |
| down | 502 | 1.28 | 0.00 | 7.9 | Zn54 20%, Zn29 19%, Zn42 16% |
| down | 503 | 1.80 | 0.00 | 9.8 | Zn30 16%, Zn29 14%, Zn42 14% |
| down | 504 | 2.08 | 0.00 | 12.5 | Zn65 16%, Se116 14%, Zn53 11% |

The defect, or an ion beside it, has taken one or more electrons from the host, each of which leaves a hole. The orbital that holds the hole, or part of it, spans 14.8 atoms and lies near the valence band's edge, so the hole has gone to the band. From this start the defect doesn't localise that carrier, so this isn't counted as a charge state of its own. The carrier is taken as free, which leaves out any weaker binding.

##### Charge +1

VASP printed this energy after each step of the relaxation, in eV, and then these last iterations.

```
   1 F= -.12409451E+04 E0= -.12409451E+04  d E =-.226098E-04
   1 F= -.12413619E+04 E0= -.12413589E+04  d E =-.611406E-02
   1 F= -.12416315E+04 E0= -.12416315E+04  d E =-.229455E-30
   1 F= -.12417521E+04 E0= -.12417521E+04  d E =-.151208E-31
   1 F= -.12417815E+04 E0= -.12417815E+04  d E =-.413072E-15
   1 F= -.12418296E+04 E0= -.12418296E+04  d E =-.501375E-37
   1 F= -.12418470E+04 E0= -.12418470E+04  d E =-.314308E-27
   1 F= -.12418574E+04 E0= -.12418574E+04  d E =-.842609E-28
   1 F= -.12418065E+04 E0= -.12418065E+04  d E =-.389238E-29
   1 F= -.12418594E+04 E0= -.12418594E+04  d E =-.805725E-31
   1 F= -.12418679E+04 E0= -.12418679E+04  d E =-.128466E-13
   1 F= -.12418681E+04 E0= -.12418681E+04  d E =-.352929E-29
   1 F= -.12418741E+04 E0= -.12418741E+04  d E =-.381124E-29
   1 F= -.12418717E+04 E0= -.12418717E+04  d E =-.234582E-11
   1 F= -.12418843E+04 E0= -.12418843E+04  d E =-.936380E-35
   1 F= -.12418479E+04 E0= -.12418479E+04  d E =-.109200E-13
   1 F= -.12418747E+04 E0= -.12418747E+04  d E =-.182319E-28

       N       E                     dE             d eps       ncg     rms          rms(c)
...
DAV:   5    -0.124188190304E+04    0.45902E-02   -0.80494E-02  1185   0.150E+00    0.568E-01
DAV:   6    -0.124187555427E+04    0.63488E-02   -0.26831E-02  1410   0.686E-01    0.291E-01
DAV:   7    -0.124187500476E+04    0.54951E-03   -0.22693E-02  1200   0.494E-01    0.158E-01
DAV:   8    -0.124187511903E+04   -0.11427E-03   -0.50698E-03  1050   0.194E-01    0.110E-01
DAV:   9    -0.124187486216E+04    0.25687E-03   -0.83077E-04   915   0.147E-01    0.630E-02
DAV:  10    -0.124187468790E+04    0.17426E-03   -0.54307E-04   750   0.953E-02
   1 F= -.12418747E+04 E0= -.12418747E+04  d E =-.182319E-28

  free  energy   TOTEN  =     -1241.87468790 eV
  energy  without entropy=    -1241.87468790  energy(sigma->0) =    -1241.87468790
```

It has 2 electrons more than the nominal charges would give. It started from the perfect crystal's positions, slightly shaken. In 17 steps F fell by 0.93 eV, E0 ended at −1241.8747 eV, and the largest force ended at 0.051 eV/Å. Its electrons are even in number, and this run had no unpaired spins. The relaxation and the second sampling of k took 89 min of wall time on 60 CPU cores.

Its atoms are Na 1 to 24, Zn 25 to 72, As 73 to 95 and Se 96 to 119. These are the relaxed atoms nearest to the defect, and any others that moved far.

| Atom | From the defect (Å) | Offset x, y, z (Å) | Moved (Å) |
|---|---|---|---|
| Zn29 | 1.95 | −0.05 −0.01 −1.95 | 0.52 |
| Zn30 | 2.40 | −2.00 −1.17 −0.64 | 0.30 |
| Zn42 | 2.53 | 0.02 2.44 −0.69 | 0.36 |
| Zn54 | 2.65 | 2.22 −1.26 −0.71 | 0.41 |
| Na15 | 3.14 | −2.05 1.24 2.02 | 0.10 |
| Na9 | 3.15 | 0.06 −2.42 2.01 | 0.08 |
| Na3 | 3.20 | 2.15 1.22 2.02 | 0.12 |
| Se110 | 3.97 | 1.95 −1.12 −3.27 | 0.23 |
| Se104 | 4.03 | 0.00 2.29 −3.32 | 0.15 |
| As86 | 4.04 | −4.04 0.03 0.01 | 0.06 |
| As80 | 4.07 | −2.00 −3.55 −0.01 | 0.05 |
| As92 | 4.08 | −2.02 3.54 0.01 | 0.04 |
| Se98 | 4.16 | −2.05 −1.19 −3.41 | 0.06 |
| Se99 | 4.38 | −1.99 −1.16 3.72 | 0.09 |

These pairs are much closer than any of their kind in the perfect crystal: Zn–Zn at 2.63 Å.

VASP's levels round the last filled one were these, in eV.

```
 k-point     1 :       0.1880   -0.1470   -0.4580
  band No.  band energies     occupation
    496       1.5920      2.00000
    497       1.7476      2.00000
    498       1.7965      2.00000
    499       2.1072      2.00000
    500       2.1465      2.00000
    501       2.2603      2.00000
    502       2.8889      0.00000
    503       3.4296      0.00000
    504       3.7409      0.00000
    505       3.8834      0.00000
    506       4.0487      0.00000
    507       4.2147      0.00000
```

The mean potential at the atoms differs from the perfect cell's so that +0.064 eV is added to each, and the perfect cell's highest filled level, 2.042 eV, is taken away. The shares are from VASP's projections on the atoms.

| Band | Level (eV) | Filling | Atoms spanned | Largest shares |
|---|---|---|---|---|
| 499 | 0.13 | 1.00 | 10.1 | As76 14%, As82 14%, As94 14% |
| 500 | 0.17 | 1.00 | 9.7 | As73 14%, As78 14%, As90 14% |
| 501 | 0.28 | 1.00 | 9.8 | As74 14%, As79 14%, As91 14% |
| 502 | 0.91 | 0.00 | 7.8 | Zn54 20%, Zn29 19%, Zn42 17% |
| 503 | 1.45 | 0.00 | 9.5 | Zn30 16%, Zn42 14%, Zn29 14% |
| 504 | 1.76 | 0.00 | 11.1 | Zn65 16%, Se116 15%, Zn53 12% |
| 505 | 1.90 | 0.00 | 17.9 | Zn29 14%, Zn30 10%, Zn54 7% |
| 506 | 2.07 | 0.00 | 13.7 | Zn41 18%, Zn53 12%, Se104 7% |

VASP's potentials at the atoms were these, in eV.

```
       1 -51.8597       2 -51.8514       3 -52.6969       4 -51.9243       5 -51.9903
       6 -52.6906       7 -51.8596       8 -51.8515       9 -52.7102      10 -51.9188
      11 -51.9943      12 -52.6714      13 -51.8596      14 -51.8515      15 -52.7101
      16 -51.9205      17 -51.9921      18 -52.6543      19 -51.8595      20 -51.8523
      21 -52.5505      22 -51.9150      23 -51.9802      24 -52.7563      25 -42.0099
      26 -42.1320      27 -42.2570      28 -42.0258      29 -43.6004      30 -43.3679
      31 -42.7180      32 -42.4775      33 -42.3922      34 -42.1875      35 -42.5004
      36 -42.7547      37 -42.0095      38 -42.1302      39 -42.2573      40 -42.0258
      41 -43.5019      42 -43.4790      43 -42.7331      44 -42.4771      45 -42.3936
      46 -42.1867      47 -42.5029      48 -42.7583      49 -42.0092      50 -42.1305
      51 -42.2572      52 -42.0258      53 -43.5212      54 -43.5442      55 -42.7329
      56 -42.4779      57 -42.3933      58 -42.1868      59 -42.5056      60 -42.7568
      61 -42.0109      62 -42.1305      63 -42.2572      64 -42.0258      65 -43.5233
      66 -43.2376      67 -42.7360      68 -42.4533      69 -42.3925      70 -42.1890
      71 -42.5068      72 -42.7453      73 -55.5469      74 -55.4519      75 -55.9121
      76 -55.6057      77 -55.9337      78 -55.5476      79 -55.4523      80 -56.9160
      81 -55.9012      82 -55.6075      83 -55.9350      84 -55.5474      85 -55.4522
      86 -56.8606      87 -55.9008      88 -55.6073      89 -55.9357      90 -55.5474
      91 -55.4521      92 -56.6181      93 -55.9019      94 -55.6060      95 -55.9329
      96 -59.4588      97 -59.8128      98 -61.0258      99 -60.3259     100 -59.9417
     101 -60.3273     102 -59.4575     103 -59.8130     104 -61.1642     105 -60.3182
     106 -59.9416     107 -60.3189     108 -59.4577     109 -59.8130     110 -61.2118
     111 -60.3188     112 -59.9410     113 -60.3232     114 -59.4582     115 -59.8130
     116 -61.0428     117 -60.2902     118 -59.9426     119 -60.3258
```

The point-charge model gives −0.156 eV for the images. Beyond 4.10 Å the 107 far atoms' potentials differ from the model's by +0.048 V, with a scatter of 0.136 V. So E_corr = −0.156 − (+1)(0.048) = −0.204 eV.

E_defect − E_perfect = −1241.8747 − (−1256.1357) = 14.261 eV.

With the second sampling of k the same atoms gave this.

```
   1 F= -.12488076E+04 E0= -.12488076E+04  d E =-.492432E-36
```

There the difference is −1248.8076 − (−1263.8462) = 15.039 eV. The error bar is √(0.778² + 0.136² + 0.011²), which is rounded to 0.79 eV.

Against the pure elements, with E_F = 0, E_f = 14.261 + (−0.204) + (−14.594) + (+1)(2.221) = 1.68 ± 0.79 eV. It becomes 1.68 + (−0.15) = 1.53 eV when Se-rich and 1.68 + (−0.54) = 1.14 eV when Se-poor.

##### Charge 0

VASP printed this energy after each step of the relaxation, in eV, and then these last iterations.

```
   1 F= -.12387678E+04 E0= -.12387678E+04  d E =-.720214E-24  mag=     0.9999
   1 F= -.12388946E+04 E0= -.12388946E+04  d E =-.123889E+04  mag=     0.9929
   2 F= -.12389538E+04 E0= -.12389538E+04  d E =-.123895E+04  mag=     0.9938
   3 F= -.12389871E+04 E0= -.12389871E+04  d E =-.123899E+04  mag=     1.0011
   4 F= -.12390115E+04 E0= -.12390115E+04  d E =-.123901E+04  mag=     1.0036
   5 F= -.12390188E+04 E0= -.12390188E+04  d E =-.123902E+04  mag=     1.0031
   6 F= -.12390333E+04 E0= -.12390333E+04  d E =-.123903E+04  mag=     1.0055
   7 F= -.12390276E+04 E0= -.12390276E+04  d E =-.123903E+04  mag=     1.0035
   8 F= -.12390461E+04 E0= -.12390461E+04  d E =-.123905E+04  mag=     1.0011
   9 F= -.12390478E+04 E0= -.12390478E+04  d E =-.123905E+04  mag=     1.0002
  10 F= -.12390524E+04 E0= -.12390524E+04  d E =-.123905E+04  mag=     1.0011
  11 F= -.12390513E+04 E0= -.12390513E+04  d E =-.123905E+04  mag=     1.0003
  12 F= -.12390562E+04 E0= -.12390562E+04  d E =-.123906E+04  mag=     0.9996
  13 F= -.12390498E+04 E0= -.12390498E+04  d E =-.123905E+04  mag=     0.9984
  14 F= -.12390589E+04 E0= -.12390589E+04  d E =-.123906E+04  mag=     0.9989
  15 F= -.12390450E+04 E0= -.12390450E+04  d E =-.123904E+04  mag=     1.0011
  16 F= -.12390603E+04 E0= -.12390603E+04  d E =-.123906E+04  mag=     0.9997
  17 F= -.12390558E+04 E0= -.12390558E+04  d E =-.123906E+04  mag=     0.9990
  18 F= -.12390625E+04 E0= -.12390625E+04  d E =-.123906E+04  mag=     0.9996
   1 F= -.12390620E+04 E0= -.12390620E+04  d E =-.169196E-28  mag=     1.0000

       N       E                     dE             d eps       ncg     rms          rms(c)
...
DAV:   4    -0.123906326423E+04    0.22549E-02   -0.64832E-02  2265   0.879E-01    0.241E-01
DAV:   5    -0.123906417506E+04   -0.91083E-03   -0.23588E-02  2220   0.334E-01    0.192E-01
DAV:   6    -0.123906323335E+04    0.94171E-03   -0.35564E-03  2310   0.222E-01    0.106E-01
DAV:   7    -0.123906244807E+04    0.78528E-03   -0.16590E-03  2250   0.183E-01    0.506E-02
DAV:   8    -0.123906206031E+04    0.38775E-03   -0.10703E-03  2115   0.152E-01    0.448E-02
DAV:   9    -0.123906201535E+04    0.44968E-04   -0.12207E-03  2085   0.722E-02
   1 F= -.12390620E+04 E0= -.12390620E+04  d E =-.169196E-28  mag=     1.0000

  free  energy   TOTEN  =     -1239.06201535 eV
  energy  without entropy=    -1239.06201535  energy(sigma->0) =    -1239.06201535
```

It has 3 electrons more than the nominal charges would give. It started from PET-MAD's structure, slightly shaken. In 20 steps F fell by 0.29 eV, E0 ended at −1239.0620 eV, and the largest force ended at 0.056 eV/Å. The cell's moment is 1.00 μB. The relaxation and the second sampling of k took 23 min of wall time on 60 CPU cores.

Its atoms are Na 1 to 24, Zn 25 to 72, As 73 to 95 and Se 96 to 119. These are the relaxed atoms nearest to the defect, and any others that moved far or hold much spin, with the moments that VASP found in their spheres.

| Atom | From the defect (Å) | Offset x, y, z (Å) | Moved (Å) | Moment (μB) |
|---|---|---|---|---|
| Zn29 | 1.50 | −0.10 −0.16 −1.48 | 1.01 | 0.12 |
| Zn42 | 2.31 | −0.06 2.18 −0.75 | 0.46 | 0.12 |
| Zn54 | 2.36 | 1.93 −1.23 −0.58 | 0.27 | 0.12 |
| Zn30 | 2.84 | −2.38 −1.43 −0.59 | 0.49 | 0.01 |
| Na15 | 3.02 | −2.07 1.22 1.84 | 0.13 | 0.00 |
| Na9 | 3.05 | 0.05 −2.45 1.82 | 0.16 | 0.00 |
| Na3 | 3.11 | 2.10 1.18 1.96 | 0.02 | 0.00 |
| Se98 | 3.92 | −1.93 −1.14 −3.22 | 0.24 | 0.00 |
| As80 | 3.94 | 2.04 3.37 −0.01 | 0.19 | 0.02 |
| As86 | 4.01 | 4.01 0.02 0.02 | 0.10 | 0.02 |
| As92 | 4.02 | −1.99 3.50 −0.06 | 0.10 | 0.03 |
| Se110 | 4.11 | 2.07 −1.09 −3.38 | 0.11 | 0.04 |
| Se104 | 4.26 | 0.10 2.44 −3.49 | 0.10 | 0.05 |
| Se99 | 4.37 | −2.00 −1.18 3.70 | 0.10 | 0.00 |

These pairs are much closer than any of their kind in the perfect crystal: Zn–Zn at 2.46 Å and Zn–Zn at 2.47 Å.

VASP's levels round the last filled one were these, in eV.

```
 spin component 1
 k-point     1 :       0.1880   -0.1470   -0.4580
  band No.  band energies     occupation
    497       1.7087      1.00000
    498       1.7361      1.00000
    499       1.7682      1.00000
    500       1.8892      1.00000
    501       1.9311      1.00000
    502       2.7807      1.00000
    503       4.1424      0.00000
    504       4.1840      0.00000
    505       4.3273      0.00000
    506       4.3459      0.00000
    507       4.3600      0.00000
    508       4.3672      0.00000
 spin component 2
 k-point     1 :       0.1880   -0.1470   -0.4580
  band No.  band energies     occupation
    496       1.5702      1.00000
    497       1.7087      1.00000
    498       1.7362      1.00000
    499       1.7683      1.00000
    500       1.8894      1.00000
    501       1.9314      1.00000
    502       3.3954      0.00000
    503       4.1536      0.00000
    504       4.3033      0.00000
    505       4.3329      0.00000
    506       4.3509      0.00000
    507       4.3618      0.00000
```

The mean potential at the atoms differs from the perfect cell's so that +0.070 eV is added to each, and the perfect cell's highest filled level, 2.042 eV, is taken away. The shares are from VASP's projections on the atoms.

| Spin | Band | Level (eV) | Filling | Atoms spanned | Largest shares |
|---|---|---|---|---|---|
| up | 502 | 0.81 | 1.00 | 6.9 | Zn29 22%, Zn54 20%, Zn42 19% |
| up | 503 | 2.17 | 0.00 | 44.5 | Zn29 4%, Zn27 3%, Zn39 3% |
| down | 501 | −0.04 | 1.00 | 9 | As93 15%, As87 15%, As81 14% |
| down | 502 | 1.42 | 0.00 | 6.8 | Zn29 22%, Zn54 21%, Zn42 20% |

E_defect − E_perfect = −1239.0620 − (−1256.1357) = 17.074 eV.

With the second sampling of k the same atoms gave this.

```
   1 F= -.12459262E+04 E0= -.12459262E+04  d E =-.296588E-24  mag=     0.9473
```

There the difference is −1245.9262 − (−1263.8462) = 17.920 eV. The error bar is √(0.846² + 0.002²), which is rounded to 0.85 eV.

Against the pure elements, with E_F = 0, E_f = 17.074 + (−14.594) = 2.48 ± 0.85 eV. It becomes 2.48 + (−0.15) = 2.33 eV when Se-rich and 2.48 + (−0.54) = 1.94 eV when Se-poor.

Another start, from the atoms of charge −1, ended at nearly the same energy, in 24 min of wall time on 60 CPU cores.

```
1 F= -.12390574E+04 E0= -.12390574E+04  d E =-.156568E-26  mag=     1.0000
```

##### Charge −1

VASP printed this energy after each step of the relaxation, in eV, and then these last iterations.

```
   1 F= -.12340355E+04 E0= -.12340349E+04  d E =-.115300E-02
   1 F= -.12347085E+04 E0= -.12347049E+04  d E =-.123471E+04
   2 F= -.12350825E+04 E0= -.12350792E+04  d E =-.123508E+04
   3 F= -.12352082E+04 E0= -.12352082E+04  d E =-.123521E+04
   4 F= -.12353136E+04 E0= -.12353136E+04  d E =-.123531E+04
   5 F= -.12567531E+04 E0= -.12567478E+04  d E =-.125675E+04
   6 F= -.12353164E+04 E0= -.12353164E+04  d E =-.123532E+04
   7 F= -.12355341E+04 E0= -.12355341E+04  d E =-.123553E+04
   8 F= -.12353742E+04 E0= -.12353710E+04  d E =-.123537E+04
   9 F= -.12354170E+04 E0= -.12354170E+04  d E =-.123542E+04
  10 F= -.12355021E+04 E0= -.12355021E+04  d E =-.123550E+04
  11 F= -.12356192E+04 E0= -.12356192E+04  d E =-.123562E+04
  12 F= -.12355474E+04 E0= -.12355474E+04  d E =-.123555E+04
   1 F= -.12354517E+04 E0= -.12354510E+04  d E =-.151875E-02
   1 F= -.12353560E+04 E0= -.12353557E+04  d E =-.473192E-03
   1 F= -.12353606E+04 E0= -.12353606E+04  d E =-.209909E-07
   1 F= -.12353890E+04 E0= -.12353875E+04  d E =-.123539E+04
   2 F= -.12353799E+04 E0= -.12353787E+04  d E =-.123538E+04
   3 F= -.12354378E+04 E0= -.12354370E+04  d E =-.123544E+04
   4 F= -.12354435E+04 E0= -.12354430E+04  d E =-.123544E+04
   5 F= -.12355214E+04 E0= -.12355213E+04  d E =-.123552E+04
   6 F= -.12355512E+04 E0= -.12355512E+04  d E =-.123555E+04
   7 F= -.12355648E+04 E0= -.12355648E+04  d E =-.123556E+04
   8 F= -.12355778E+04 E0= -.12355778E+04  d E =-.123558E+04
   9 F= -.12355892E+04 E0= -.12355892E+04  d E =-.123559E+04
  10 F= -.12355956E+04 E0= -.12355956E+04  d E =-.123560E+04
  11 F= -.12355817E+04 E0= -.12355817E+04  d E =-.123558E+04
  12 F= -.12356027E+04 E0= -.12356027E+04  d E =-.123560E+04
  13 F= -.12356125E+04 E0= -.12356125E+04  d E =-.123561E+04
  14 F= -.12356220E+04 E0= -.12356220E+04  d E =-.123562E+04
  15 F= -.12356277E+04 E0= -.12356277E+04  d E =-.123563E+04
  16 F= -.12356311E+04 E0= -.12356311E+04  d E =-.123563E+04
  17 F= -.12356285E+04 E0= -.12356285E+04  d E =-.123563E+04
  18 F= -.12356412E+04 E0= -.12356412E+04  d E =-.123564E+04
  19 F= -.12356581E+04 E0= -.12356581E+04  d E =-.123566E+04
  20 F= -.12356786E+04 E0= -.12356786E+04  d E =-.123568E+04
  21 F= -.12356732E+04 E0= -.12356732E+04  d E =-.123567E+04
  22 F= -.12356995E+04 E0= -.12356995E+04  d E =-.123570E+04
  23 F= -.12357074E+04 E0= -.12357074E+04  d E =-.123571E+04
  24 F= -.12357278E+04 E0= -.12357278E+04  d E =-.123573E+04
  25 F= -.12357320E+04 E0= -.12357320E+04  d E =-.123573E+04
  26 F= -.12357374E+04 E0= -.12357374E+04  d E =-.123574E+04
  27 F= -.12354878E+04 E0= -.12354878E+04  d E =-.123549E+04
  28 F= -.12357289E+04 E0= -.12357289E+04  d E =-.123573E+04
  29 F= -.12357411E+04 E0= -.12357411E+04  d E =-.123574E+04
  30 F= -.12357443E+04 E0= -.12357443E+04  d E =-.123574E+04
  31 F= -.12357498E+04 E0= -.12357498E+04  d E =-.123575E+04
  32 F= -.12357508E+04 E0= -.12357508E+04  d E =-.123575E+04
  33 F= -.12357539E+04 E0= -.12357539E+04  d E =-.123575E+04
  34 F= -.12357537E+04 E0= -.12357537E+04  d E =-.123575E+04
  35 F= -.12357555E+04 E0= -.12357555E+04  d E =-.123576E+04
   1 F= -.12357551E+04 E0= -.12357551E+04  d E =-.224171E-35

       N       E                     dE             d eps       ncg     rms          rms(c)
DAV:   1    -0.123575512542E+04   -0.12358E+04   -0.26185E-04   660   0.267E-02    0.100E-02
DAV:   2    -0.123575512073E+04    0.46851E-05   -0.36373E-05   600   0.242E-02    0.709E-03
DAV:   3    -0.123575511836E+04    0.23728E-05   -0.13837E-05   570   0.101E-02    0.621E-03
DAV:   4    -0.123575511721E+04    0.11503E-05   -0.11758E-05   570   0.698E-03
   1 F= -.12357551E+04 E0= -.12357551E+04  d E =-.224171E-35

  free  energy   TOTEN  =     -1235.75511721 eV
  energy  without entropy=    -1235.75511721  energy(sigma->0) =    -1235.75511721
```

It has 4 electrons more than the nominal charges would give. It started from the perfect crystal's positions, slightly shaken. In 52 steps F fell by 1.72 eV, E0 ended at −1235.7551 eV, and the largest force ended at 0.029 eV/Å. Its electrons are even in number, and this run had no unpaired spins. The last 37 of those steps, a run of their own, and the second sampling of k took 114 min of wall time on 60 CPU cores.

Its atoms are Na 1 to 24, Zn 25 to 72, As 73 to 95 and Se 96 to 119. These are the relaxed atoms nearest to the defect, and any others that moved far.

| Atom | From the defect (Å) | Offset x, y, z (Å) | Moved (Å) |
|---|---|---|---|
| Zn29 | 0.81 | 0.34 −0.17 −0.71 | 1.78 |
| Zn42 | 2.35 | −0.11 2.09 −1.07 | 0.78 |
| Zn54 | 2.56 | 2.17 −1.36 0.06 | 0.47 |
| Zn30 | 2.59 | −2.09 −1.30 −0.83 | 0.50 |
| Na15 | 2.68 | −1.80 1.04 1.70 | 0.37 |
| Na3 | 2.95 | 2.10 1.14 1.73 | 0.23 |
| Na9 | 3.03 | 0.03 −2.51 1.70 | 0.29 |
| Se110 | 3.74 | 1.80 −0.96 −3.13 | 0.48 |
| As92 | 3.84 | −1.87 3.35 0.00 | 0.28 |
| As86 | 3.94 | −3.94 −0.05 0.06 | 0.18 |
| As80 | 4.02 | 2.09 3.44 −0.17 | 0.21 |
| Se98 | 4.19 | −2.16 −1.13 −3.41 | 0.17 |
| Se99 | 4.39 | −1.93 −1.25 3.74 | 0.11 |
| Se105 | 4.40 | 0.11 2.27 3.76 | 0.12 |
| Se104 | 4.46 | −0.08 2.61 −3.62 | 0.32 |
| Na21 | 4.91 | 0.22 4.56 1.80 | 0.30 |
| Na24 | 6.74 | 3.89 −2.10 −5.09 | 0.41 |

These pairs are much closer than any of their kind in the perfect crystal: Zn–Zn at 2.31 Å and Zn–Zn at 2.33 Å.

VASP's levels round the last filled one were these, in eV.

```
 k-point     1 :       0.1880   -0.1470   -0.4580
  band No.  band energies     occupation
    497       1.8629      2.00000
    498       1.9230      2.00000
    499       1.9832      2.00000
    500       2.1218      2.00000
    501       2.2635      2.00000
    502       3.3762      2.00000
    503       3.7818      0.00000
    504       3.9791      0.00000
    505       4.0214      0.00000
    506       4.0260      0.00000
    507       4.1439      0.00000
    508       4.2565      0.00000
```

The mean potential at the atoms differs from the perfect cell's so that +0.073 eV is added to each, and the perfect cell's highest filled level, 2.042 eV, is taken away. The shares are from VASP's projections on the atoms.

| Band | Level (eV) | Filling | Atoms spanned | Largest shares |
|---|---|---|---|---|
| 500 | 0.15 | 1.00 | 9.3 | As87 15%, As93 15%, As75 14% |
| 501 | 0.29 | 1.00 | 6.6 | As92 31%, Zn66 14%, As86 11% |
| 502 | 1.41 | 1.00 | 6.8 | Zn29 23%, Zn54 20%, Zn42 19% |
| 503 | 1.81 | 0.00 | 17.6 | Zn27 9%, Zn39 9%, Zn63 9% |
| 504 | 2.01 | 0.00 | 27.4 | Zn27 8%, Zn39 8%, Zn63 8% |
| 505 | 2.05 | 0.00 | 33.1 | Zn39 6%, Zn51 6%, Zn63 6% |
| 506 | 2.06 | 0.00 | 26.2 | Zn62 9%, Zn50 9%, Zn26 6% |

VASP's potentials at the atoms were these, in eV.

```
       1 -52.7747       2 -52.7102       3 -51.6904       4 -52.0897       5 -52.2618
       6 -51.7453       7 -52.7743       8 -52.7075       9 -51.5649      10 -52.0967
      11 -52.2518      12 -51.8180      13 -52.7744      14 -52.7096      15 -51.6790
      16 -52.1025      17 -52.2640      18 -51.6775      19 -52.7733      20 -52.7096
      21 -51.5746      22 -52.1026      23 -52.2614      24 -51.5092      25 -42.6188
      26 -42.9126      27 -43.2570      28 -43.0389      29 -41.1828      30 -41.7822
      31 -42.4469      32 -42.2082      33 -43.0077      34 -42.7933      35 -42.3565
      36 -42.6011      37 -42.6138      38 -42.9123      39 -43.2569      40 -43.0407
      41 -41.8190      42 -41.1601      43 -42.4384      44 -42.2015      45 -43.0113
      46 -42.7949      47 -42.3520      48 -42.5898      49 -42.6126      50 -42.9119
      51 -43.2564      52 -43.0391      53 -41.7986      54 -41.2854      55 -42.4111
      56 -42.1836      57 -43.0038      58 -42.7920      59 -42.3603      60 -42.6140
      61 -42.6093      62 -42.9109      63 -43.2573      64 -43.0392      65 -41.7645
      66 -41.5592      67 -42.4260      68 -42.1940      69 -43.0096      70 -42.7961
      71 -42.3575      72 -42.5809      73 -56.2950      74 -56.4512      75 -55.6086
      76 -56.2151      77 -55.7624      78 -56.2937      79 -56.4512      80 -55.2375
      81 -55.6139      82 -56.2188      83 -55.7489      84 -56.2931      85 -56.4502
      86 -55.0849      87 -55.5930      88 -56.2176      89 -55.7682      90 -56.2919
      91 -56.4517      92 -54.7880      93 -55.5886      94 -56.2180      95 -55.7568
      96 -60.0136      97 -60.7926      98 -59.1433      99 -59.9766     100 -60.5534
     101 -60.1436     102 -60.0112     103 -60.7928     104 -59.0165     105 -59.9855
     106 -60.5480     107 -60.1085     108 -60.0090     109 -60.7925     110 -59.1323
     111 -59.9699     112 -60.5506     113 -60.1353     114 -60.0022     115 -60.7922
     116 -59.3630     117 -59.9404     118 -60.5532     119 -60.1268
```

The point-charge model gives −0.156 eV for the images. Beyond 4.10 Å the 108 far atoms' potentials differ from the model's by +0.076 V, with a scatter of 0.152 V. So E_corr = −0.156 − (−1)(0.076) = −0.080 eV.

E_defect − E_perfect = −1235.7551 − (−1256.1357) = 20.381 eV.

With the second sampling of k the same atoms gave this.

```
   1 F= -.12419547E+04 E0= -.12419547E+04  d E =-.102530E-23
```

There the difference is −1241.9547 − (−1263.8462) = 21.892 eV. The error bar is √(1.511² + 0.152² + 0.002²), which is rounded to 1.52 eV.

Against the pure elements, with E_F = 0, E_f = 20.381 + (−0.080) + (−14.594) + (−1)(2.221) = 3.48 ± 1.52 eV. It becomes 3.48 + (−0.15) = 3.33 eV when Se-rich and 3.48 + (−0.54) = 2.94 eV when Se-poor.

##### Charge −1, another start, from the atoms of charge 0

VASP printed this energy after each step of the relaxation, in eV, and then these last iterations.

```
   1 F= -.12351892E+04 E0= -.12351812E+04  d E =-.160084E-01
   1 F= -.12353751E+04 E0= -.12353685E+04  d E =-.123538E+04
   2 F= -.12355946E+04 E0= -.12355946E+04  d E =-.123559E+04
   3 F= -.12355244E+04 E0= -.12355244E+04  d E =-.123552E+04
   4 F= -.12355383E+04 E0= -.12355383E+04  d E =-.123554E+04
   5 F= -.12356020E+04 E0= -.12356020E+04  d E =-.123560E+04
   6 F= -.12356087E+04 E0= -.12356087E+04  d E =-.123561E+04
   7 F= -.12355679E+04 E0= -.12355679E+04  d E =-.123557E+04
   8 F= -.12355645E+04 E0= -.12355643E+04  d E =-.123556E+04
   9 F= -.12355773E+04 E0= -.12355759E+04  d E =-.123558E+04
  10 F= -.12355868E+04 E0= -.12355868E+04  d E =-.123559E+04
  11 F= -.12356026E+04 E0= -.12356026E+04  d E =-.123560E+04
  12 F= -.12356094E+04 E0= -.12356094E+04  d E =-.123561E+04
  13 F= -.12356141E+04 E0= -.12356141E+04  d E =-.123561E+04
   1 F= -.12356141E+04 E0= -.12356141E+04  d E =-.197941E-14

       N       E                     dE             d eps       ncg     rms          rms(c)
DAV:   1    -0.123561598010E+04   -0.12356E+04   -0.12672E-02   930   0.785E-01    0.731E-02
DAV:   2    -0.123561436349E+04    0.16166E-02   -0.43846E-03   870   0.445E-01    0.285E-02
DAV:   3    -0.123561401267E+04    0.35082E-03   -0.23180E-03   855   0.212E-01    0.236E-02
DAV:   4    -0.123561407289E+04   -0.60222E-04   -0.68066E-04   735   0.533E-02
   1 F= -.12356141E+04 E0= -.12356141E+04  d E =-.197941E-14

  free  energy   TOTEN  =     -1235.61407289 eV
  energy  without entropy=    -1235.61407289  energy(sigma->0) =    -1235.61407289
```

It has 4 electrons more than the nominal charges would give. It started from an earlier relaxed structure of charge 0, whose atoms had ended in other places. In 15 steps F fell by 0.42 eV, E0 ended at −1235.6141 eV, and the largest force ended at 0.054 eV/Å. Its electrons are even in number, and this run had no unpaired spins. The relaxation and the second sampling of k took 30 min of wall time on 60 CPU cores.

Its atoms are Na 1 to 24, Zn 25 to 72, As 73 to 95 and Se 96 to 119. These are the relaxed atoms nearest to the defect, and any others that moved far.

| Atom | From the defect (Å) | Offset x, y, z (Å) | Moved (Å) |
|---|---|---|---|
| Zn29 | 1.01 | 0.00 −0.17 −1.00 | 1.48 |
| Zn42 | 2.29 | −0.10 2.13 −0.83 | 0.55 |
| Zn54 | 2.34 | 1.92 −1.31 −0.33 | 0.20 |
| Na15 | 2.78 | −1.93 1.09 1.67 | 0.30 |
| Zn30 | 2.80 | −2.34 −1.43 −0.59 | 0.46 |
| Na3 | 2.81 | 1.93 1.05 1.75 | 0.28 |
| Na9 | 2.99 | 0.04 −2.45 1.71 | 0.25 |
| Se98 | 3.87 | −1.92 −1.14 −3.17 | 0.29 |
| As80 | 3.93 | 2.03 3.37 0.00 | 0.20 |
| As92 | 3.95 | −1.94 3.43 −0.02 | 0.16 |
| As86 | 4.05 | 4.05 −0.02 0.07 | 0.10 |
| Se110 | 4.10 | 2.09 −1.05 −3.37 | 0.14 |
| Se99 | 4.41 | −1.99 −1.21 3.75 | 0.05 |
| Se104 | 4.42 | 0.09 2.56 −3.60 | 0.24 |

These pairs are much closer than any of their kind in the perfect crystal: Zn–Zn at 2.31 Å and Zn–Zn at 2.33 Å.

VASP's levels round the last filled one were these, in eV.

```
 k-point     1 :       0.1880   -0.1470   -0.4580
  band No.  band energies     occupation
    497       1.8781      2.00000
    498       1.9269      2.00000
    499       1.9868      2.00000
    500       2.0942      2.00000
    501       2.2677      2.00000
    502       3.5611      2.00000
    503       3.7833      0.00000
    504       3.9779      0.00000
    505       4.0212      0.00000
    506       4.0241      0.00000
    507       4.1330      0.00000
    508       4.2498      0.00000
```

The mean potential at the atoms differs from the perfect cell's so that +0.072 eV is added to each, and the perfect cell's highest filled level, 2.042 eV, is taken away. The shares are from VASP's projections on the atoms.

| Band | Level (eV) | Filling | Atoms spanned | Largest shares |
|---|---|---|---|---|
| 500 | 0.12 | 1.00 | 9.3 | As93 15%, As87 15%, As75 14% |
| 501 | 0.30 | 1.00 | 6.5 | As92 31%, Zn66 15%, As86 13% |
| 502 | 1.59 | 1.00 | 6.3 | Zn29 24%, Zn42 21%, Zn54 20% |
| 503 | 1.81 | 0.00 | 18.1 | Zn27 8%, Zn39 8%, Zn63 8% |
| 504 | 2.01 | 0.00 | 28.5 | Zn27 8%, Zn63 8%, Zn51 7% |
| 505 | 2.05 | 0.00 | 34 | Zn39 6%, Zn51 6%, Zn63 6% |
| 506 | 2.05 | 0.00 | 25 | Zn26 8%, Zn38 8%, Zn62 8% |

VASP's potentials at the atoms were these, in eV.

```
       1 -52.7665       2 -52.7128       3 -51.7542       4 -52.1002       5 -52.2585
       6 -51.6785       7 -52.7654       8 -52.7148       9 -51.6229      10 -52.0910
      11 -52.2401      12 -51.8416      13 -52.7656      14 -52.7148      15 -51.7005
      16 -52.0972      17 -52.2432      18 -51.7996      19 -52.7658      20 -52.7146
      21 -51.5642      22 -52.1097      23 -52.2519      24 -51.4468      25 -42.6180
      26 -42.9145      27 -43.2510      28 -43.0387      29 -41.0648      30 -41.9140
      31 -42.4618      32 -42.2303      33 -43.0364      34 -42.7873      35 -42.3527
      36 -42.5836      37 -42.6219      38 -42.9126      39 -43.2515      40 -43.0383
      41 -41.8257      42 -41.0692      43 -42.4194      44 -42.2216      45 -43.0350
      46 -42.7961      47 -42.3470      48 -42.5583      49 -42.6232      50 -42.9132
      51 -43.2515      52 -43.0383      53 -41.8278      54 -41.1473      55 -42.4178
      56 -42.2105      57 -43.0342      58 -42.7947      59 -42.3484      60 -42.5675
      61 -42.6169      62 -42.9144      63 -43.2512      64 -43.0387      65 -41.7322
      66 -41.5823      67 -42.4344      68 -42.2090      69 -43.0375      70 -42.7915
      71 -42.3386      72 -42.5606      73 -56.2939      74 -56.4510      75 -55.6376
      76 -56.2165      77 -55.7697      78 -56.2964      79 -56.4512      80 -55.2218
      81 -55.6233      82 -56.2142      83 -55.7439      84 -56.2974      85 -56.4513
      86 -55.1677      87 -55.6144      88 -56.2134      89 -55.7449      90 -56.2938
      91 -56.4512      92 -54.7464      93 -55.6077      94 -56.2172      95 -55.7475
      96 -60.0174      97 -60.7864      98 -59.2976      99 -59.9656     100 -60.5809
     101 -60.1057     102 -60.0134     103 -60.7865     104 -58.9302     105 -59.9807
     106 -60.5833     107 -60.0863     108 -60.0141     109 -60.7867     110 -58.9890
     111 -59.9827     112 -60.5819     113 -60.0990     114 -60.0167     115 -60.7867
     116 -59.3916     117 -59.9273     118 -60.5818     119 -60.0884
```

The point-charge model gives −0.156 eV for the images. Beyond 4.10 Å the 108 far atoms' potentials differ from the model's by +0.074 V, with a scatter of 0.161 V. So E_corr = −0.156 − (−1)(0.074) = −0.082 eV.

E_defect − E_perfect = −1235.6141 − (−1256.1357) = 20.522 eV.

With the second sampling of k the same atoms gave this.

```
   1 F= -.12420602E+04 E0= -.12420602E+04  d E =-.482574E-10
```

There the difference is −1242.0602 − (−1263.8462) = 21.786 eV. The error bar is √(1.264² + 0.161² + 0.006²), which is rounded to 1.28 eV.

Against the pure elements, with E_F = 0, E_f = 20.522 + (−0.082) + (−14.594) + (−1)(2.221) = 3.62 ± 1.28 eV. It becomes 3.62 + (−0.15) = 3.47 eV when Se-rich and 3.62 + (−0.54) = 3.08 eV when Se-poor. The first start shown for this charge has a formation energy lower by 0.139 eV, and that one counts.

##### Its transition levels

Its lowest states cross where E_F = (2.48 − (1.68))/1 = 0.80 eV, from +1 to 0 and E_F = (3.48 − (2.48))/1 = 1.01 eV, from 0 to −1.

#### The As interstitial, from void 7

##### Charge +1

VASP printed this energy after each step of the relaxation, in eV, and then these last iterations.

```
   1 F= -.12699740E+04 E0= -.12699665E+04  d E =-.150539E-01  mag=     1.5102
   1 F= -.12707578E+04 E0= -.12707522E+04  d E =-.127076E+04  mag=     0.8586
   2 F= -.12708642E+04 E0= -.12708570E+04  d E =-.127086E+04  mag=     1.2598
   3 F= -.12709183E+04 E0= -.12709122E+04  d E =-.127092E+04  mag=     1.6083
   4 F= -.12709473E+04 E0= -.12709435E+04  d E =-.127095E+04  mag=     2.5893
   5 F= -.12710065E+04 E0= -.12710007E+04  d E =-.127101E+04  mag=     1.6896
   6 F= -.12710225E+04 E0= -.12710170E+04  d E =-.127102E+04  mag=     1.6024
   7 F= -.12710305E+04 E0= -.12710253E+04  d E =-.127103E+04  mag=     1.7086
   8 F= -.12710332E+04 E0= -.12710263E+04  d E =-.127103E+04  mag=     1.5922
   9 F= -.12710468E+04 E0= -.12710409E+04  d E =-.127105E+04  mag=     1.6664
  10 F= -.12710514E+04 E0= -.12710454E+04  d E =-.127105E+04  mag=     1.6774
  11 F= -.12710572E+04 E0= -.12710512E+04  d E =-.127106E+04  mag=     1.6559
  12 F= -.12710617E+04 E0= -.12710556E+04  d E =-.127106E+04  mag=     1.6340
  13 F= -.12710633E+04 E0= -.12710572E+04  d E =-.127106E+04  mag=     1.6408
  14 F= -.12710659E+04 E0= -.12710598E+04  d E =-.127107E+04  mag=     1.6552
  15 F= -.12710671E+04 E0= -.12710612E+04  d E =-.127107E+04  mag=     1.6531
  16 F= -.12710692E+04 E0= -.12710630E+04  d E =-.127107E+04  mag=     1.6435
  17 F= -.12710690E+04 E0= -.12710629E+04  d E =-.127107E+04  mag=     1.6334
  18 F= -.12710712E+04 E0= -.12710650E+04  d E =-.127107E+04  mag=     1.6466
   1 F= -.12710720E+04 E0= -.12710669E+04  d E =-.101736E-01  mag=     1.6615

       N       E                     dE             d eps       ncg     rms          rms(c)
...
DAV:   9    -0.127107353189E+04   -0.66280E-02   -0.12265E-02  2130   0.366E-01    0.350E-01
DAV:  10    -0.127107339144E+04    0.14045E-03   -0.42884E-03  2100   0.148E-01    0.418E-01
DAV:  11    -0.127107314080E+04    0.25064E-03   -0.88047E-04  1485   0.127E-01    0.535E-01
DAV:  12    -0.127107259698E+04    0.54382E-03   -0.50964E-03  1785   0.239E-01    0.389E-01
DAV:  13    -0.127107203188E+04    0.56510E-03   -0.50934E-03  1845   0.209E-01    0.230E-01
DAV:  14    -0.127107197453E+04    0.57350E-04   -0.22600E-03  1875   0.181E-01
   1 F= -.12710720E+04 E0= -.12710669E+04  d E =-.101736E-01  mag=     1.6615

  free  energy   TOTEN  =     -1271.07197453 eV
  energy  without entropy=    -1271.06180098  energy(sigma->0) =    -1271.06688776
```

It started from PET-MAD's structure, with the bonds round one or two ions bent to hold the extra charge, slightly shaken. In 20 steps F fell by 1.10 eV, E0 ended at −1271.0669 eV, and the largest force ended at 0.034 eV/Å. The cell's moment is 1.81 μB. The relaxation and the second sampling of k took 36 min of wall time on 60 CPU cores.

Its atoms are Na 1 to 24, Zn 25 to 72, As 73 to 97 and Se 98 to 121. These are the relaxed atoms nearest to the defect, and any others that moved far or hold much spin, with the moments that VASP found in their spheres.

| Atom | From the defect (Å) | Offset x, y, z (Å) | Moved (Å) | Moment (μB) |
|---|---|---|---|---|
| As97 (the defect's) | 0.00 | 0.00 0.00 0.00 |  | 0.22 |
| Se98 | 2.31 | −0.17 −0.09 −2.30 | 1.42 | 0.13 |
| Zn49 | 2.49 | 2.06 −1.34 0.43 | 0.36 | 0.01 |
| Zn37 | 2.51 | −0.14 2.47 0.43 | 0.39 | 0.01 |
| Zn25 | 2.73 | −2.36 −1.35 0.25 | 0.25 | 0.02 |
| Zn62 | 3.47 | 2.00 1.10 2.62 | 0.22 | 0.00 |
| Zn38 | 3.48 | −2.06 1.16 2.55 | 0.18 | 0.00 |
| Zn50 | 3.54 | 0.02 −2.46 2.55 | 0.18 | 0.00 |
| As73 | 3.57 | −2.03 −1.23 2.68 | 0.14 | 0.07 |
| As79 | 3.76 | −0.01 2.35 2.94 | 0.38 | 0.02 |
| As85 | 3.82 | 2.06 −1.27 2.95 | 0.39 | 0.01 |
| Na16 | 3.86 | 2.15 −1.44 −2.86 | 0.26 | 0.00 |
| Na10 | 3.87 | −0.18 2.60 −2.86 | 0.33 | 0.00 |
| Se104 | 4.05 | 1.90 3.49 −0.81 | 0.10 | 0.02 |
| Na4 | 4.14 | −2.47 −1.41 −3.00 | 0.39 | 0.01 |
| Zn44 | 6.74 | 3.86 −0.12 −5.52 | 0.34 | 0.02 |
| Zn56 | 6.75 | 1.82 3.42 −5.53 | 0.34 | 0.02 |
| Zn32 | 6.87 | 1.81 −3.68 −5.52 | 0.34 | 0.02 |

These pairs are much closer than any of their kind in the perfect crystal: Se–As at 2.31 Å.

VASP's levels round the last filled one were these, in eV.

```
 spin component 1
 k-point     1 :       0.1880   -0.1470   -0.4580
  band No.  band energies     occupation
    502       1.9307      1.00000
    503       1.9503      1.00000
    504       2.0289      1.00000
    505       2.0500      1.00000
    506       2.0689      1.00000
    507       2.1206      0.90452
    508       4.2588      0.00000
    509       4.4100      0.00000
    510       4.4394      0.00000
    511       4.5087      0.00000
    512       4.5329      0.00000
    513       4.6110      0.00000
 spin component 2
 k-point     1 :       0.1880   -0.1470   -0.4580
  band No.  band energies     occupation
    500       1.7202      1.00000
    501       1.8801      1.00000
    502       1.9543      1.00000
    503       2.0331      1.00000
    504       2.0741      1.00000
    505       2.1245      0.84892
    506       2.1488      0.24656
    507       2.6415      0.00000
    508       4.2760      0.00000
    509       4.4127      0.00000
    510       4.4657      0.00000
    511       4.5238      0.00000
```

The mean potential at the atoms differs from the perfect cell's so that −0.066 eV is added to each, and the perfect cell's highest filled level, 2.042 eV, is taken away. The shares are from VASP's projections on the atoms.

| Spin | Band | Level (eV) | Filling | Atoms spanned | Largest shares |
|---|---|---|---|---|---|
| up | 507 | 0.01 | 0.90 | 19.3 | As77 8%, As83 8%, As95 8% |
| up | 508 | 2.15 | 0.00 | 32 | Se104 7%, Zn61 7%, Se110 6% |
| down | 505 | 0.02 | 0.85 | 19.9 | As77 7%, As83 7%, As95 7% |
| down | 506 | 0.04 | 0.25 | 14.5 | As94 12%, As88 12%, As82 11% |
| down | 507 | 0.53 | 0.00 | 6.4 | As97 31%, Se98 18%, As73 11% |

The orbital that holds the hole, or part of it, spans 14.5 atoms and lies near the valence band's edge, so the hole has gone to the band. From this start the defect doesn't localise that carrier, so this isn't counted as a charge state of its own. The carrier is taken as free, which leaves out any weaker binding.

##### Charge 0

VASP printed this energy after each step of the relaxation, in eV, and then these last iterations.

```
   1 F= -.12684615E+04 E0= -.12684615E+04  d E =-.211997E-16  mag=     1.0070
   1 F= -.12686647E+04 E0= -.12686647E+04  d E =-.126866E+04  mag=     1.0047
   2 F= -.12687618E+04 E0= -.12687618E+04  d E =-.126876E+04  mag=     0.9998
   3 F= -.12688042E+04 E0= -.12688042E+04  d E =-.126880E+04  mag=     1.0144
   4 F= -.12687664E+04 E0= -.12687664E+04  d E =-.126877E+04  mag=     1.0017
   5 F= -.12688377E+04 E0= -.12688377E+04  d E =-.126884E+04  mag=     1.0019
   6 F= -.12688479E+04 E0= -.12688479E+04  d E =-.126885E+04  mag=     1.0029
   7 F= -.12688684E+04 E0= -.12688684E+04  d E =-.126887E+04  mag=     1.0010
   8 F= -.12688781E+04 E0= -.12688781E+04  d E =-.126888E+04  mag=     0.9999
   9 F= -.12688851E+04 E0= -.12688851E+04  d E =-.126889E+04  mag=     1.0056
  10 F= -.12688882E+04 E0= -.12688882E+04  d E =-.126889E+04  mag=     1.0052
  11 F= -.12688911E+04 E0= -.12688911E+04  d E =-.126889E+04  mag=     0.9980
  12 F= -.12688923E+04 E0= -.12688923E+04  d E =-.126889E+04  mag=     0.9911
  13 F= -.12688940E+04 E0= -.12688940E+04  d E =-.126889E+04  mag=     0.9966
   1 F= -.12688947E+04 E0= -.12688947E+04  d E =-.585485E-14  mag=     1.0000

       N       E                     dE             d eps       ncg     rms          rms(c)
...
DAV:   9    -0.126889606787E+04    0.18216E-02   -0.24496E-02  2550   0.683E-01    0.166E-01
DAV:  10    -0.126889610623E+04   -0.38354E-04   -0.15971E-02  2160   0.274E-01    0.128E-01
DAV:  11    -0.126889526622E+04    0.84001E-03   -0.16409E-03  2430   0.323E-01    0.104E-01
DAV:  12    -0.126889429803E+04    0.96819E-03   -0.26130E-03  2175   0.451E-01    0.646E-02
DAV:  13    -0.126889452093E+04   -0.22291E-03   -0.42318E-03  2085   0.176E-01    0.813E-02
DAV:  14    -0.126889466860E+04   -0.14767E-03   -0.17414E-03  1890   0.892E-02
   1 F= -.12688947E+04 E0= -.12688947E+04  d E =-.585485E-14  mag=     1.0000

  free  energy   TOTEN  =     -1268.89466860 eV
  energy  without entropy=    -1268.89466860  energy(sigma->0) =    -1268.89466860
```

It has 3 holes more than the nominal charges would give. It started from PET-MAD's structure, slightly shaken. In 15 steps F fell by 0.43 eV, E0 ended at −1268.8947 eV, and the largest force ended at 0.033 eV/Å. The cell's moment is 1.00 μB. The relaxation and the second sampling of k took 33 min of wall time on 60 CPU cores.

Its atoms are Na 1 to 24, Zn 25 to 72, As 73 to 97 and Se 98 to 121. These are the relaxed atoms nearest to the defect, and any others that moved far or hold much spin, with the moments that VASP found in their spheres.

| Atom | From the defect (Å) | Offset x, y, z (Å) | Moved (Å) | Moment (μB) |
|---|---|---|---|---|
| As97 (the defect's) | 0.00 | 0.00 0.00 0.00 |  | 0.17 |
| Se98 | 2.30 | −0.04 −0.04 −2.30 | 1.43 | 0.13 |
| Zn49 | 2.49 | 2.06 −1.32 0.43 | 0.35 | 0.01 |
| Zn37 | 2.51 | −0.13 2.47 0.42 | 0.36 | 0.01 |
| Zn25 | 2.65 | −2.29 −1.33 0.26 | 0.20 | 0.03 |
| Zn38 | 3.47 | −2.05 1.16 2.55 | 0.16 | 0.00 |
| Zn62 | 3.48 | 2.00 1.11 2.62 | 0.21 | 0.00 |
| Zn50 | 3.53 | 0.03 −2.43 2.56 | 0.17 | 0.00 |
| As73 | 3.60 | −2.02 −1.22 2.72 | 0.16 | 0.06 |
| As79 | 3.78 | −0.01 2.36 2.95 | 0.38 | 0.02 |
| As85 | 3.84 | 2.07 −1.25 2.97 | 0.39 | 0.01 |
| Na16 | 3.92 | 2.22 −1.44 −2.89 | 0.32 | 0.00 |
| Na10 | 3.93 | −0.19 2.62 −2.92 | 0.34 | 0.00 |
| Se104 | 4.07 | 1.92 3.51 −0.79 | 0.10 | 0.01 |
| Na4 | 4.08 | −2.38 −1.35 −3.02 | 0.31 | 0.01 |

These pairs are much closer than any of their kind in the perfect crystal: Se–As at 2.30 Å and Na–Na at 3.47 Å.

VASP's levels round the last filled one were these, in eV.

```
 spin component 1
 k-point     1 :       0.1880   -0.1470   -0.4580
  band No.  band energies     occupation
    502       1.8405      1.00000
    503       1.8919      1.00000
    504       2.0616      1.00000
    505       2.0717      1.00000
    506       2.1040      1.00000
    507       2.2696      1.00000
    508       4.2298      0.00000
    509       4.3578      0.00000
    510       4.4038      0.00000
    511       4.4563      0.00000
    512       4.5344      0.00000
    513       4.5699      0.00000
 spin component 2
 k-point     1 :       0.1880   -0.1470   -0.4580
  band No.  band energies     occupation
    501       1.8003      1.00000
    502       1.8904      1.00000
    503       1.9253      1.00000
    504       2.0714      1.00000
    505       2.1016      1.00000
    506       2.2571      1.00000
    507       2.6019      0.00000
    508       4.2360      0.00000
    509       4.3729      0.00000
    510       4.4152      0.00000
    511       4.4651      0.00000
    512       4.5392      0.00000
```

The mean potential at the atoms differs from the perfect cell's so that −0.071 eV is added to each, and the perfect cell's highest filled level, 2.042 eV, is taken away. The shares are from VASP's projections on the atoms.

| Spin | Band | Level (eV) | Filling | Atoms spanned | Largest shares |
|---|---|---|---|---|---|
| up | 507 | 0.16 | 1.00 | 11 | As94 16%, As88 13%, As82 12% |
| up | 508 | 2.12 | 0.00 | 31.2 | Zn63 7%, Se105 6%, Se111 6% |
| down | 506 | 0.14 | 1.00 | 11.5 | As94 14%, As88 13%, As82 13% |
| down | 507 | 0.49 | 0.00 | 7.7 | As97 25%, Se98 21%, As73 9% |

E_defect − E_perfect = −1268.8947 − (−1256.1357) = −12.759 eV.

With the second sampling of k the same atoms gave this.

```
   1 F= -.12761588E+04 E0= -.12761588E+04  d E =-.214118E-15  mag=     0.9558
```

There the difference is −1276.1588 − (−1263.8462) = −12.313 eV. The error bar is √(0.446² + 0.001²), which is rounded to 0.45 eV.

Against the pure elements, with E_F = 0, E_f = −12.759 − (−14.594) = 1.84 ± 0.45 eV. It becomes 1.84 − (−0.15) = 1.99 eV when Se-rich and 1.84 − (−0.54) = 2.38 eV when Se-poor.

##### Charge −1

VASP printed this energy after each step of the relaxation, in eV, and then these last iterations.

```
   1 F= -.12650112E+04 E0= -.12650112E+04  d E =-.245782E-06  mag=     0.0354
   1 F= -.12659645E+04 E0= -.12659645E+04  d E =-.126596E+04  mag=    -0.0009
   2 F= -.12661051E+04 E0= -.12661051E+04  d E =-.126611E+04  mag=    -0.0043
   3 F= -.12661472E+04 E0= -.12661472E+04  d E =-.126615E+04  mag=    -0.0040
   4 F= -.12661856E+04 E0= -.12661856E+04  d E =-.126619E+04  mag=    -0.0008
   5 F= -.12662064E+04 E0= -.12662064E+04  d E =-.126621E+04  mag=    -0.0004
   6 F= -.12662279E+04 E0= -.12662279E+04  d E =-.126623E+04  mag=     0.0006
   7 F= -.12662316E+04 E0= -.12662316E+04  d E =-.126623E+04  mag=     0.0006
   8 F= -.12662480E+04 E0= -.12662480E+04  d E =-.126625E+04  mag=    -0.0006
   9 F= -.12662494E+04 E0= -.12662494E+04  d E =-.126625E+04  mag=    -0.0008
  10 F= -.12662541E+04 E0= -.12662541E+04  d E =-.126625E+04  mag=    -0.0007
   1 F= -.12662552E+04 E0= -.12662552E+04  d E =-.428873E-25  mag=     0.0000

       N       E                     dE             d eps       ncg     rms          rms(c)
...
DAV:   7    -0.126626206438E+04    0.83198E-02   -0.46384E-03  2400   0.495E-01    0.128E-01
DAV:   8    -0.126625708284E+04    0.49815E-02   -0.10668E-02  2280   0.441E-01    0.108E-01
DAV:   9    -0.126625587904E+04    0.12038E-02   -0.95349E-03  2250   0.399E-01    0.844E-02
DAV:  10    -0.126625576810E+04    0.11094E-03   -0.61021E-03  2040   0.159E-01    0.681E-02
DAV:  11    -0.126625536526E+04    0.40283E-03   -0.92851E-04  1920   0.167E-01    0.525E-02
DAV:  12    -0.126625515532E+04    0.20995E-03   -0.10693E-03  1740   0.188E-01
   1 F= -.12662552E+04 E0= -.12662552E+04  d E =-.428873E-25  mag=     0.0000

  free  energy   TOTEN  =     -1266.25515532 eV
  energy  without entropy=    -1266.25515532  energy(sigma->0) =    -1266.25515532
```

It has 2 holes more than the nominal charges would give. It started from PET-MAD's structure, with the bonds round one or two ions bent to hold the extra charge, slightly shaken. In 12 steps F fell by 1.24 eV, E0 ended at −1266.2552 eV, and the largest force ended at 0.028 eV/Å. The cell's moment is 0.00 μB. The relaxation and the second sampling of k took 23 min of wall time on 60 CPU cores.

Its atoms are Na 1 to 24, Zn 25 to 72, As 73 to 97 and Se 98 to 121. These are the relaxed atoms nearest to the defect, and any others that moved far or hold much spin, with the moments that VASP found in their spheres.

| Atom | From the defect (Å) | Offset x, y, z (Å) | Moved (Å) | Moment (μB) |
|---|---|---|---|---|
| As97 (the defect's) | 0.00 | 0.00 0.00 0.00 |  | 0.00 |
| Se98 | 2.36 | −0.24 −0.29 −2.33 | 1.44 | 0.00 |
| Zn37 | 2.46 | −0.06 2.42 0.40 | 0.39 | 0.00 |
| Zn49 | 2.46 | 2.05 −1.29 0.42 | 0.38 | 0.00 |
| Zn25 | 2.50 | −2.15 −1.24 0.33 | 0.28 | 0.00 |
| Zn62 | 3.32 | 1.88 1.05 2.53 | 0.16 | 0.00 |
| Zn38 | 3.48 | −2.16 1.05 2.51 | 0.13 | 0.00 |
| Zn50 | 3.51 | −0.14 −2.45 2.51 | 0.15 | 0.00 |
| As79 | 3.74 | −0.14 2.26 2.98 | 0.43 | 0.00 |
| Na10 | 3.75 | −0.16 2.44 −2.85 | 0.19 | 0.00 |
| As85 | 3.79 | 1.92 −1.31 2.99 | 0.44 | 0.00 |
| As73 | 3.85 | −2.22 −1.32 2.85 | 0.30 | 0.00 |
| Na16 | 3.86 | 2.17 −1.47 −2.83 | 0.32 | 0.00 |
| Se110 | 4.11 | 4.03 −0.11 −0.76 | 0.17 | 0.00 |
| Se116 | 4.13 | −2.09 3.51 −0.63 | 0.31 | 0.00 |
| Na4 | 4.17 | −2.56 −1.50 −2.94 | 0.42 | 0.00 |

These pairs are much closer than any of their kind in the perfect crystal: Se–As at 2.36 Å and Na–Na at 3.47 Å.

VASP's levels round the last filled one were these, in eV. The second spin's were the same.

```
 spin component 1
 k-point     1 :       0.1880   -0.1470   -0.4580
  band No.  band energies     occupation
    502       1.7969      1.00000
    503       1.9177      1.00000
    504       2.2075      1.00000
    505       2.3799      1.00000
    506       2.5714      1.00000
    507       2.6869      1.00000
    508       4.0351      0.00000
    509       4.2468      0.00000
    510       4.2818      0.00000
    511       4.3051      0.00000
    512       4.4335      0.00000
    513       4.5257      0.00000
```

The mean potential at the atoms differs from the perfect cell's so that −0.062 eV is added to each, and the perfect cell's highest filled level, 2.042 eV, is taken away. The shares are from VASP's projections on the atoms.

| Band | Level (eV) | Filling | Atoms spanned | Largest shares |
|---|---|---|---|---|
| 504 | 0.10 | 1.00 | 10.9 | As91 14%, As79 13%, As85 13% |
| 505 | 0.28 | 1.00 | 11.6 | Se98 23%, As97 12%, As82 7% |
| 506 | 0.47 | 1.00 | 15.5 | Se98 11%, As82 10%, As88 10% |
| 507 | 0.58 | 1.00 | 10.6 | As97 19%, Se98 18%, As73 8% |
| 508 | 1.93 | 0.00 | 22.9 | Zn33 7%, Zn45 7%, Zn57 7% |

VASP's potentials at the atoms were these, in eV.

```
       1 -51.9715       2 -52.3203       3 -51.7950       4 -51.2234       5 -52.2913
       6 -52.2920       7 -51.9752       8 -52.3207       9 -51.7675      10 -51.4495
      11 -52.2918      12 -52.2964      13 -51.9744      14 -52.3172      15 -51.7721
      16 -51.3499      17 -52.2921      18 -52.2956      19 -51.9550      20 -52.3308
      21 -51.8613      22 -51.8782      23 -52.2916      24 -52.2895      25 -41.6543
      26 -42.0174      27 -42.7778      28 -42.4996      29 -42.5060      30 -42.3487
      31 -42.1875      32 -41.7912      33 -42.9824      34 -42.7216      35 -42.6724
      36 -42.9302      37 -41.7046      38 -42.0044      39 -42.7771      40 -42.5207
      41 -42.5128      42 -42.3505      43 -41.9856      44 -41.7976      45 -42.9826
      46 -42.7222      47 -42.6716      48 -42.9307      49 -41.7161      50 -42.0143
      51 -42.7790      52 -42.5206      53 -42.5123      54 -42.3496      55 -41.9792
      56 -41.7975      57 -42.9826      58 -42.7225      59 -42.6715      60 -42.9306
      61 -41.8427      62 -42.0207      63 -42.7944      64 -42.5192      65 -42.5102
      66 -42.3490      67 -42.0105      68 -41.5607      69 -42.9819      70 -42.7219
      71 -42.6723      72 -42.9301      73 -55.3107      74 -55.9005      75 -55.7384
      76 -55.3609      77 -56.1147      78 -56.0585      79 -55.3924      80 -55.9008
      81 -55.7474      82 -55.1055      83 -56.1137      84 -56.0580      85 -55.3989
      86 -55.9025      87 -55.7475      88 -55.1071      89 -56.1141      90 -56.0581
      91 -55.4316      92 -55.9156      93 -55.7438      94 -55.1241      95 -56.1142
      96 -56.0577      97 -55.5466      98 -58.6403      99 -60.2962     100 -60.0388
     101 -59.6146     102 -60.5181     103 -60.4542     104 -59.2815     105 -60.3271
     106 -60.0412     107 -59.6193     108 -60.5179     109 -60.4537     110 -59.2718
     111 -60.3282     112 -60.0407     113 -59.6251     114 -60.5183     115 -60.4533
     116 -59.2873     117 -60.3245     118 -60.0398     119 -59.5733     120 -60.5178
     121 -60.4541
```

The point-charge model gives −0.156 eV for the images. Beyond 4.10 Å the 108 far atoms' potentials differ from the model's by −0.097 V, with a scatter of 0.185 V. So E_corr = −0.156 − (−1)(−0.097) = −0.253 eV.

E_defect − E_perfect = −1266.2552 − (−1256.1357) = −10.119 eV.

With the second sampling of k the same atoms gave this.

```
   1 F= -.12736866E+04 E0= -.12736866E+04  d E =-.169435E-20  mag=     0.0120
```

There the difference is −1273.6866 − (−1263.8462) = −9.840 eV. The error bar is √(0.279² + 0.185² + 0.001²), which is rounded to 0.34 eV.

Against the pure elements, with E_F = 0, E_f = −10.119 + (−0.253) − (−14.594) + (−1)(2.221) = 2.00 ± 0.34 eV. It becomes 2.00 − (−0.15) = 2.15 eV when Se-rich and 2.00 − (−0.54) = 2.54 eV when Se-poor.

##### Charge −2

VASP printed this energy after each step of the relaxation, in eV, and then these last iterations.

```
   1 F= -.12613389E+04 E0= -.12613387E+04  d E =-.401985E-03  mag=     0.9719
   1 F= -.12618244E+04 E0= -.12618242E+04  d E =-.126182E+04  mag=     0.9609
   2 F= -.12619371E+04 E0= -.12619370E+04  d E =-.126194E+04  mag=     0.9858
   3 F= -.12619942E+04 E0= -.12619941E+04  d E =-.126199E+04  mag=     0.9938
   4 F= -.12620318E+04 E0= -.12620317E+04  d E =-.126203E+04  mag=     0.9960
   5 F= -.12620563E+04 E0= -.12620561E+04  d E =-.126206E+04  mag=     0.9947
   6 F= -.12620720E+04 E0= -.12620719E+04  d E =-.126207E+04  mag=     0.9895
   7 F= -.12620894E+04 E0= -.12620893E+04  d E =-.126209E+04  mag=     0.9885
   8 F= -.12620975E+04 E0= -.12620973E+04  d E =-.126210E+04  mag=     0.9970
   9 F= -.12621021E+04 E0= -.12621020E+04  d E =-.126210E+04  mag=     0.9947
  10 F= -.12621049E+04 E0= -.12621048E+04  d E =-.126210E+04  mag=     0.9914
  11 F= -.12621067E+04 E0= -.12621066E+04  d E =-.126211E+04  mag=     0.9926
  12 F= -.12621081E+04 E0= -.12621080E+04  d E =-.126211E+04  mag=     0.9947
  13 F= -.12621090E+04 E0= -.12621089E+04  d E =-.126211E+04  mag=     0.9959
   1 F= -.12621107E+04 E0= -.12621106E+04  d E =-.185526E-03  mag=     0.9969

       N       E                     dE             d eps       ncg     rms          rms(c)
...
DAV:   6    -0.126212190594E+04    0.28141E-04   -0.35290E-02  2160   0.358E-01    0.308E-01
DAV:   7    -0.126211634608E+04    0.55599E-02   -0.96125E-03  2265   0.718E-01    0.340E-01
DAV:   8    -0.126211406688E+04    0.22792E-02   -0.24718E-02  2670   0.465E-01    0.225E-01
DAV:   9    -0.126211090766E+04    0.31592E-02   -0.13365E-02  2250   0.581E-01    0.195E-01
DAV:  10    -0.126211079067E+04    0.11699E-03   -0.99784E-03  2340   0.387E-01    0.113E-01
DAV:  11    -0.126211069655E+04    0.94116E-04   -0.23094E-03  2055   0.135E-01
   1 F= -.12621107E+04 E0= -.12621106E+04  d E =-.185526E-03  mag=     0.9969

  free  energy   TOTEN  =     -1262.11069655 eV
  energy  without entropy=    -1262.11051103  energy(sigma->0) =    -1262.11060379
```

It started from PET-MAD's structure, with the bonds round one or two ions bent to hold the extra charge, slightly shaken. In 15 steps F fell by 0.77 eV, E0 ended at −1262.1106 eV, and the largest force ended at 0.024 eV/Å. The cell's moment is 1.00 μB. The relaxation and the second sampling of k took 50 min of wall time on 60 CPU cores.

Its atoms are Na 1 to 24, Zn 25 to 72, As 73 to 97 and Se 98 to 121. These are the relaxed atoms nearest to the defect, and any others that moved far or hold much spin, with the moments that VASP found in their spheres.

| Atom | From the defect (Å) | Offset x, y, z (Å) | Moved (Å) | Moment (μB) |
|---|---|---|---|---|
| As97 (the defect's) | 0.00 | 0.00 0.00 0.00 |  | 0.00 |
| Se98 | 2.36 | −0.26 −0.35 −2.32 | 1.45 | 0.00 |
| Zn37 | 2.45 | −0.08 2.42 0.41 | 0.40 | 0.00 |
| Zn49 | 2.46 | 2.04 −1.29 0.44 | 0.40 | 0.00 |
| Zn25 | 2.50 | −2.15 −1.24 0.34 | 0.28 | 0.00 |
| Zn62 | 3.37 | 1.88 1.05 2.59 | 0.21 | 0.00 |
| Zn38 | 3.50 | −2.18 1.04 2.53 | 0.14 | 0.00 |
| Zn50 | 3.53 | −0.16 −2.45 2.54 | 0.16 | 0.00 |
| Na10 | 3.70 | −0.19 2.39 −2.81 | 0.18 | 0.00 |
| As79 | 3.73 | −0.16 2.25 2.97 | 0.41 | 0.00 |
| As85 | 3.79 | 1.91 −1.32 2.99 | 0.43 | 0.00 |
| Na16 | 3.83 | 2.17 −1.48 −2.79 | 0.34 | 0.00 |
| As73 | 3.85 | −2.24 −1.33 2.84 | 0.28 | 0.00 |
| Se104 | 4.09 | 1.92 3.53 −0.78 | 0.17 | 0.00 |
| Se116 | 4.13 | −2.10 3.50 −0.63 | 0.31 | 0.00 |
| Na4 | 4.19 | −2.59 −1.51 −2.93 | 0.43 | 0.00 |

These pairs are much closer than any of their kind in the perfect crystal: Se–As at 2.36 Å and Na–Na at 3.44 Å.

VASP's levels round the last filled one were these, in eV.

```
 spin component 1
 k-point     1 :       0.1880   -0.1470   -0.4580
  band No.  band energies     occupation
    503       1.9665      1.00000
    504       2.0189      1.00000
    505       2.1339      1.00000
    506       2.3109      1.00000
    507       2.4522      1.00000
    508       4.2343      0.99792
    509       4.3443      0.00000
    510       4.4261      0.00000
    511       4.4673      0.00000
    512       4.4852      0.00000
    513       4.5608      0.00000
    514       4.5928      0.00000
 spin component 2
 k-point     1 :       0.1880   -0.1470   -0.4580
  band No.  band energies     occupation
    502       1.8906      1.00000
    503       1.9705      1.00000
    504       2.0189      1.00000
    505       2.1341      1.00000
    506       2.3110      1.00000
    507       2.4523      1.00000
    508       4.3154      0.00208
    509       4.3730      0.00000
    510       4.4687      0.00000
    511       4.5164      0.00000
    512       4.5296      0.00000
    513       4.5846      0.00000
```

The mean potential at the atoms differs from the perfect cell's so that −0.070 eV is added to each, and the perfect cell's highest filled level, 2.042 eV, is taken away. The shares are from VASP's projections on the atoms.

| Spin | Band | Level (eV) | Filling | Atoms spanned | Largest shares |
|---|---|---|---|---|---|
| up | 506 | 0.20 | 1.00 | 15 | Se98 13%, As94 10%, As88 10% |
| up | 507 | 0.34 | 1.00 | 9.2 | As97 22%, Se98 18%, As73 10% |
| up | 508 | 2.12 | 1.00 | 33.8 | Zn33 5%, Zn45 5%, Se102 4% |
| up | 509 | 2.23 | 0.00 | 39 | Zn41 5%, Zn53 5%, Zn65 5% |
| down | 506 | 0.20 | 1.00 | 15 | Se98 13%, As94 10%, As88 10% |
| down | 507 | 0.34 | 1.00 | 9.2 | As97 22%, Se98 18%, As73 10% |
| down | 508 | 2.20 | 0.00 | 41.2 | Zn33 4%, Se102 3%, Zn48 3% |

The defect, or an ion beside it, has given up one or more of the electrons that its nominal charge would keep. The orbital that holds the electron, or part of it, spans 33.8 atoms and lies near the conduction band's edge, so the electron has gone to the band. From this start the defect doesn't localise that carrier, so this isn't counted as a charge state of its own. The carrier is taken as free, which leaves out any weaker binding.

##### Charge −3

VASP printed this energy after each step of the relaxation, in eV, and then these last iterations.

```
   1 F= -.12572365E+04 E0= -.12572332E+04  d E =-.673571E-02
   1 F= -.12575184E+04 E0= -.12575143E+04  d E =-.125752E+04
   2 F= -.12575342E+04 E0= -.12575292E+04  d E =-.125753E+04
   3 F= -.12576496E+04 E0= -.12576445E+04  d E =-.125765E+04
   4 F= -.12576950E+04 E0= -.12576896E+04  d E =-.125769E+04
   5 F= -.12577020E+04 E0= -.12576965E+04  d E =-.125770E+04
   6 F= -.12577136E+04 E0= -.12577084E+04  d E =-.125771E+04
   7 F= -.12577193E+04 E0= -.12577142E+04  d E =-.125772E+04
   8 F= -.12577416E+04 E0= -.12577362E+04  d E =-.125774E+04
   9 F= -.12577512E+04 E0= -.12577457E+04  d E =-.125775E+04
  10 F= -.12577334E+04 E0= -.12577275E+04  d E =-.125773E+04
  11 F= -.12577648E+04 E0= -.12577591E+04  d E =-.125776E+04
  12 F= -.12577708E+04 E0= -.12577654E+04  d E =-.125777E+04
  13 F= -.12576895E+04 E0= -.12576848E+04  d E =-.125769E+04
  14 F= -.12577651E+04 E0= -.12577596E+04  d E =-.125777E+04
  15 F= -.12576980E+04 E0= -.12576930E+04  d E =-.125770E+04
  16 F= -.12577689E+04 E0= -.12577634E+04  d E =-.125777E+04
  17 F= -.12577710E+04 E0= -.12577657E+04  d E =-.125777E+04
  18 F= -.12576403E+04 E0= -.12576343E+04  d E =-.125764E+04
  19 F= -.12577618E+04 E0= -.12577561E+04  d E =-.125776E+04
   1 F= -.12577628E+04 E0= -.12577568E+04  d E =-.120839E-01

       N       E                     dE             d eps       ncg     rms          rms(c)
...
DAV:   4    -0.125777873533E+04    0.96944E-01   -0.11854E-01  1185   0.158E+00    0.998E-01
DAV:   5    -0.125776263040E+04    0.16105E-01   -0.32011E-02  1245   0.830E-01    0.456E-01
DAV:   6    -0.125776269116E+04   -0.60766E-04   -0.23269E-02  1080   0.264E-01    0.114E-01
DAV:   7    -0.125776271530E+04   -0.24132E-04   -0.27003E-03   885   0.166E-01    0.774E-02
DAV:   8    -0.125776284036E+04   -0.12507E-03   -0.26337E-03   765   0.974E-02    0.118E-01
DAV:   9    -0.125776281850E+04    0.21861E-04   -0.44937E-04   705   0.542E-02
   1 F= -.12577628E+04 E0= -.12577568E+04  d E =-.120839E-01

  free  energy   TOTEN  =     -1257.76281850 eV
  energy  without entropy=    -1257.75073461  energy(sigma->0) =    -1257.75677655
```

It started from PET-MAD's structure, slightly shaken. In 21 steps F fell by 0.53 eV, E0 ended at −1257.7568 eV, and the largest force ended at 0.079 eV/Å. Its electrons are even in number, and this run had no unpaired spins. The relaxation and the second sampling of k took 98 min of wall time on 60 CPU cores.

Its atoms are Na 1 to 24, Zn 25 to 72, As 73 to 97 and Se 98 to 121. These are the relaxed atoms nearest to the defect, and any others that moved far.

| Atom | From the defect (Å) | Offset x, y, z (Å) | Moved (Å) |
|---|---|---|---|
| As97 (the defect's) | 0.00 | 0.00 0.00 0.00 |  |
| Se98 | 2.36 | −0.30 −0.22 −2.33 | 1.44 |
| Zn49 | 2.46 | 2.04 −1.32 0.40 | 0.37 |
| Zn37 | 2.46 | −0.08 2.43 0.40 | 0.40 |
| Zn25 | 2.52 | −2.17 −1.24 0.31 | 0.25 |
| Zn62 | 3.30 | 1.87 1.04 2.52 | 0.15 |
| Zn38 | 3.47 | −2.18 1.04 2.50 | 0.12 |
| Zn50 | 3.52 | −0.15 −2.47 2.51 | 0.14 |
| As79 | 3.72 | −0.16 2.25 2.96 | 0.41 |
| As85 | 3.77 | 1.90 −1.33 2.97 | 0.42 |
| Na10 | 3.78 | −0.14 2.49 −2.84 | 0.26 |
| Na16 | 3.82 | 2.12 −1.42 −2.84 | 0.26 |
| As73 | 3.83 | −2.24 −1.34 2.80 | 0.26 |
| Se110 | 4.10 | 4.02 −0.13 −0.81 | 0.13 |
| Na4 | 4.19 | −2.58 −1.49 −2.95 | 0.42 |

These pairs are much closer than any of their kind in the perfect crystal: Se–As at 2.36 Å.

VASP's levels round the last filled one were these, in eV.

```
 k-point     1 :       0.1880   -0.1470   -0.4580
  band No.  band energies     occupation
    503       1.9487      2.00000
    504       2.0390      2.00000
    505       2.0469      2.00000
    506       2.2229      2.00000
    507       2.3857      2.00000
    508       4.2978      1.73631
    509       4.3294      0.26369
    510       4.4723      0.00000
    511       4.4848      0.00000
    512       4.5160      0.00000
    513       4.5501      0.00000
    514       4.5751      0.00000
```

The mean potential at the atoms differs from the perfect cell's so that −0.075 eV is added to each, and the perfect cell's highest filled level, 2.042 eV, is taken away. The shares are from VASP's projections on the atoms.

| Band | Level (eV) | Filling | Atoms spanned | Largest shares |
|---|---|---|---|---|
| 506 | 0.11 | 1.00 | 14.3 | Se98 16%, As94 9%, As88 9% |
| 507 | 0.27 | 1.00 | 9 | As97 23%, Se98 18%, As73 12% |
| 508 | 2.18 | 0.87 | 43.3 | Zn33 4%, Se102 3%, Zn45 3% |
| 509 | 2.21 | 0.13 | 43.7 | Zn65 5%, Zn53 5%, Zn41 4% |

The defect, or an ion beside it, has given up one or more of the electrons that its nominal charge would keep. The orbital that holds the electron, or part of it, spans 43.3 atoms and lies near the conduction band's edge, so the electron has gone to the band. From this start the defect doesn't localise that carrier, so this isn't counted as a charge state of its own. The carrier is taken as free, which leaves out any weaker binding.

##### Its transition levels

Its lowest states cross where E_F = (2.00 − (1.84))/1 = 0.16 eV, from 0 to −1.

#### The As-on-Zn antisite, on site Zn2

##### Charge +3

VASP printed this energy after each step of the relaxation, in eV, and then these last iterations.

```
   1 F= -.12657653E+04 E0= -.12657542E+04  d E =-.220758E-01
   1 F= -.12666970E+04 E0= -.12666863E+04  d E =-.126670E+04
   2 F= -.12671879E+04 E0= -.12671772E+04  d E =-.126719E+04
   3 F= -.12673940E+04 E0= -.12673833E+04  d E =-.126739E+04
   4 F= -.12674642E+04 E0= -.12674536E+04  d E =-.126746E+04
   5 F= -.12674788E+04 E0= -.12674682E+04  d E =-.126748E+04
   6 F= -.12674744E+04 E0= -.12674640E+04  d E =-.126747E+04
   7 F= -.12675464E+04 E0= -.12675359E+04  d E =-.126755E+04
   8 F= -.12675473E+04 E0= -.12675369E+04  d E =-.126755E+04
   9 F= -.12675605E+04 E0= -.12675502E+04  d E =-.126756E+04
  10 F= -.12670883E+04 E0= -.12670782E+04  d E =-.126709E+04
   1 F= -.12675676E+04 E0= -.12675571E+04  d E =-.209899E-01
   1 F= -.12675683E+04 E0= -.12675584E+04  d E =-.198345E-01
   1 F= -.12675872E+04 E0= -.12675769E+04  d E =-.126759E+04
   2 F= -.12668343E+04 E0= -.12668247E+04  d E =-.126683E+04
   3 F= -.12675727E+04 E0= -.12675626E+04  d E =-.126757E+04
   4 F= -.12675769E+04 E0= -.12675667E+04  d E =-.126758E+04
   5 F= -.12675679E+04 E0= -.12675578E+04  d E =-.126757E+04
   6 F= -.12675839E+04 E0= -.12675737E+04  d E =-.126758E+04
   7 F= -.12675684E+04 E0= -.12675581E+04  d E =-.126757E+04
   8 F= -.12675897E+04 E0= -.12675794E+04  d E =-.126759E+04
   9 F= -.12675856E+04 E0= -.12675753E+04  d E =-.126759E+04
  10 F= -.12675951E+04 E0= -.12675848E+04  d E =-.126760E+04
  11 F= -.12675876E+04 E0= -.12675773E+04  d E =-.126759E+04
  12 F= -.12675957E+04 E0= -.12675854E+04  d E =-.126760E+04
  13 F= -.12675628E+04 E0= -.12675524E+04  d E =-.126756E+04
  14 F= -.12675948E+04 E0= -.12675845E+04  d E =-.126759E+04
  15 F= -.12675848E+04 E0= -.12675745E+04  d E =-.126758E+04
  16 F= -.12675975E+04 E0= -.12675872E+04  d E =-.126760E+04
  17 F= -.12675945E+04 E0= -.12675842E+04  d E =-.126759E+04
   1 F= -.12675970E+04 E0= -.12675865E+04  d E =-.210257E-01

       N       E                     dE             d eps       ncg     rms          rms(c)
...
DAV:  19    -0.126760008738E+04    0.54093E-03   -0.86064E-04   645   0.611E-02    0.388E-01
DAV:  20    -0.126759719386E+04    0.28935E-02   -0.72955E-03   840   0.210E-01    0.273E-01
DAV:  21    -0.126759768758E+04   -0.49372E-03   -0.54735E-03   840   0.102E-01    0.393E-01
DAV:  22    -0.126759662015E+04    0.10674E-02   -0.45631E-03   780   0.656E-02    0.161E-01
DAV:  23    -0.126759721712E+04   -0.59697E-03   -0.24639E-03   615   0.803E-02    0.244E-01
DAV:  24    -0.126759701934E+04    0.19778E-03   -0.43188E-04   570   0.354E-02
   1 F= -.12675970E+04 E0= -.12675865E+04  d E =-.210257E-01

  free  energy   TOTEN  =     -1267.59701934 eV
  energy  without entropy=    -1267.57599368  energy(sigma->0) =    -1267.58650651
```

It started from the perfect crystal's positions, slightly shaken. In 31 steps F fell by 1.83 eV, E0 ended at −1267.5865 eV, and the largest force ended at 0.064 eV/Å. Its electrons are even in number, and this run had no unpaired spins. The last 19 of those steps, a run of their own, and the second sampling of k took 168 min of wall time on 60 CPU cores.

Its atoms are Na 1 to 24, Zn 25 to 71, As 72 to 96 and Se 97 to 120. These are the relaxed atoms nearest to the defect, and any others that moved far.

| Atom | From the defect (Å) | Offset x, y, z (Å) | Moved (Å) |
|---|---|---|---|
| As72 (the defect's) | 0.00 | 0.00 0.00 0.00 | 0.70 |
| As85 | 2.52 | −2.04 1.14 0.95 | 0.08 |
| As79 | 2.53 | −0.03 −2.35 0.92 | 0.08 |
| As73 | 2.54 | 2.07 1.20 0.86 | 0.06 |
| Zn48 | 2.93 | −2.09 1.21 −1.65 | 0.09 |
| Zn36 | 2.93 | 0.00 −2.41 −1.66 | 0.09 |
| Zn25 | 2.96 | 2.10 1.22 −1.68 | 0.16 |
| Se115 | 3.46 | −2.04 −1.18 −2.54 | 0.08 |
| Se109 | 3.51 | 0.01 2.37 −2.58 | 0.06 |
| Se103 | 3.52 | 2.07 −1.18 −2.59 | 0.07 |
| Na7 | 3.82 | 2.05 −1.18 3.00 | 0.11 |
| Na13 | 3.82 | 0.02 2.36 3.01 | 0.12 |
| Na19 | 3.84 | −2.04 −1.19 3.03 | 0.14 |
| Zn61 | 4.13 | −2.05 3.54 0.60 | 0.10 |

These pairs are much closer than any of their kind in the perfect crystal: As–As at 2.52 Å, As–As at 2.53 Å and As–As at 2.54 Å.

VASP's levels round the last filled one were these, in eV.

```
 k-point     1 :       0.1880   -0.1470   -0.4580
  band No.  band energies     occupation
    494       1.4251      2.00000
    495       1.5138      2.00000
    496       1.9679      2.00000
    497       2.0723      1.99983
    498       2.0771      1.99936
    499       2.1200      1.29765
    500       2.1308      0.70316
    501       3.0684      0.00000
    502       3.9492      0.00000
    503       4.1760      0.00000
    504       4.2946      0.00000
    505       4.3603      0.00000
```

The mean potential at the atoms differs from the perfect cell's so that −0.023 eV is added to each, and the perfect cell's highest filled level, 2.042 eV, is taken away. The shares are from VASP's projections on the atoms.

| Band | Level (eV) | Filling | Atoms spanned | Largest shares |
|---|---|---|---|---|
| 499 | 0.05 | 0.65 | 39 | As76 4%, As82 4%, As94 4% |
| 500 | 0.07 | 0.35 | 37.6 | As75 4%, As81 4%, As93 4% |
| 501 | 1.00 | 0.00 | 4.8 | As72 41%, As73 12%, As79 8% |
| 502 | 1.88 | 0.00 | 7.6 | As72 27%, As85 15%, As79 12% |

The orbital that holds the hole, or part of it, spans 39 atoms and lies near the valence band's edge, so the hole has gone to the band. From this start the defect doesn't localise that carrier, so this isn't counted as a charge state of its own. The carrier is taken as free, which leaves out any weaker binding.

##### Charge +2

VASP printed this energy after each step of the relaxation, in eV, and then these last iterations.

```
   1 F= -.12638030E+04 E0= -.12637956E+04  d E =-.149041E-01  mag=     0.4571
   1 F= -.12646963E+04 E0= -.12646895E+04  d E =-.126470E+04  mag=     0.3236
   2 F= -.12651188E+04 E0= -.12651134E+04  d E =-.126512E+04  mag=     0.2336
   3 F= -.12652843E+04 E0= -.12652789E+04  d E =-.126528E+04  mag=     0.2362
   4 F= -.12653397E+04 E0= -.12653343E+04  d E =-.126534E+04  mag=     0.2358
   5 F= -.12653843E+04 E0= -.12653789E+04  d E =-.126538E+04  mag=     0.2445
   6 F= -.12654117E+04 E0= -.12654063E+04  d E =-.126541E+04  mag=     0.2430
   7 F= -.12654326E+04 E0= -.12654271E+04  d E =-.126543E+04  mag=     0.2229
   8 F= -.12654460E+04 E0= -.12654406E+04  d E =-.126545E+04  mag=     0.2273
   9 F= -.12654591E+04 E0= -.12654538E+04  d E =-.126546E+04  mag=     0.2355
  10 F= -.12654209E+04 E0= -.12654154E+04  d E =-.126542E+04  mag=     0.1754
  11 F= -.12654626E+04 E0= -.12654571E+04  d E =-.126546E+04  mag=     0.1923
  12 F= -.12654639E+04 E0= -.12654584E+04  d E =-.126546E+04  mag=     0.1814
  13 F= -.12654667E+04 E0= -.12654612E+04  d E =-.126547E+04  mag=     0.1903
  14 F= -.12654692E+04 E0= -.12654637E+04  d E =-.126547E+04  mag=     0.1810
  15 F= -.12654663E+04 E0= -.12654608E+04  d E =-.126547E+04  mag=     0.1925
   1 F= -.12654668E+04 E0= -.12654614E+04  d E =-.109099E-01  mag=     0.1958

       N       E                     dE             d eps       ncg     rms          rms(c)
DAV:   1    -0.126546751978E+04   -0.12655E+04   -0.29777E-03  1635   0.138E-01    0.324E-01
DAV:   2    -0.126548397828E+04   -0.16459E-01   -0.84646E-03  1920   0.559E-01    0.110E+00
DAV:   3    -0.126546271145E+04    0.21267E-01   -0.39774E-03  1980   0.484E-01    0.120E-01
DAV:   4    -0.126546677626E+04   -0.40648E-02   -0.13738E-03  1740   0.739E-02    0.451E-02
DAV:   5    -0.126546682389E+04   -0.47621E-04   -0.26654E-04  1380   0.331E-02
   1 F= -.12654668E+04 E0= -.12654614E+04  d E =-.109099E-01  mag=     0.1958

  free  energy   TOTEN  =     -1265.46682389 eV
  energy  without entropy=    -1265.45591399  energy(sigma->0) =    -1265.46136894
```

It started from the perfect crystal's positions, slightly shaken. In 17 steps F fell by 1.66 eV, E0 ended at −1265.4614 eV, and the largest force ended at 0.054 eV/Å. The cell's moment is 0.20 μB. The relaxation and the second sampling of k took 154 min of wall time on 60 CPU cores.

Its atoms are Na 1 to 24, Zn 25 to 71, As 72 to 96 and Se 97 to 120. These are the relaxed atoms nearest to the defect, and any others that moved far or hold much spin, with the moments that VASP found in their spheres.

| Atom | From the defect (Å) | Offset x, y, z (Å) | Moved (Å) | Moment (μB) |
|---|---|---|---|---|
| As72 (the defect's) | 0.00 | 0.00 0.00 0.00 | 0.69 | 0.00 |
| As85 | 2.52 | −2.03 1.14 0.96 | 0.09 | 0.00 |
| As79 | 2.53 | −0.02 −2.35 0.93 | 0.09 | 0.00 |
| As73 | 2.55 | 2.07 1.20 0.87 | 0.05 | 0.00 |
| Zn36 | 2.94 | 0.01 −2.42 −1.66 | 0.08 | 0.00 |
| Zn48 | 2.94 | −2.10 1.22 −1.65 | 0.08 | 0.00 |
| Zn25 | 2.96 | 2.11 1.22 −1.68 | 0.15 | 0.00 |
| Se115 | 3.45 | −2.03 −1.17 −2.53 | 0.09 | 0.00 |
| Se109 | 3.50 | 0.01 2.37 −2.57 | 0.05 | 0.00 |
| Se103 | 3.51 | 2.07 −1.18 −2.58 | 0.05 | 0.00 |
| Na13 | 3.82 | 0.03 2.36 3.00 | 0.12 | 0.00 |
| Na7 | 3.83 | 2.06 −1.18 3.01 | 0.12 | 0.00 |
| Na19 | 3.84 | −2.03 −1.19 3.04 | 0.15 | 0.00 |
| Zn61 | 4.13 | −2.04 3.54 0.60 | 0.09 | 0.00 |

These pairs are much closer than any of their kind in the perfect crystal: As–As at 2.52 Å, As–As at 2.53 Å and As–As at 2.55 Å.

VASP's levels round the last filled one were these, in eV.

```
 spin component 1
 k-point     1 :       0.1880   -0.1470   -0.4580
  band No.  band energies     occupation
    495       1.5611      1.00000
    496       1.9518      1.00000
    497       1.9876      1.00000
    498       2.1227      1.00000
    499       2.1580      1.00000
    500       2.2279      0.60242
    501       2.8878      0.00000
    502       3.7570      0.00000
    503       4.0105      0.00000
    504       4.1749      0.00000
    505       4.2800      0.00000
    506       4.4522      0.00000
 spin component 2
 k-point     1 :       0.1880   -0.1470   -0.4580
  band No.  band energies     occupation
    494       1.4166      1.00000
    495       1.5607      1.00000
    496       1.9630      1.00000
    497       2.0759      1.00000
    498       2.0907      1.00000
    499       2.1573      1.00000
    500       2.2352      0.39758
    501       2.8878      0.00000
    502       3.7570      0.00000
    503       4.0104      0.00000
    504       4.1749      0.00000
    505       4.2802      0.00000
```

The mean potential at the atoms differs from the perfect cell's so that −0.034 eV is added to each, and the perfect cell's highest filled level, 2.042 eV, is taken away. The shares are from VASP's projections on the atoms.

| Spin | Band | Level (eV) | Filling | Atoms spanned | Largest shares |
|---|---|---|---|---|---|
| up | 500 | 0.15 | 0.60 | 11.8 | As75 13%, As81 13%, As93 13% |
| up | 501 | 0.81 | 0.00 | 4.8 | As72 42%, As73 12%, As79 8% |
| up | 502 | 1.68 | 0.00 | 7.3 | As72 28%, As85 15%, As79 12% |
| up | 503 | 1.93 | 0.00 | 12 | Zn61 23%, Zn49 6%, Se109 5% |
| down | 499 | 0.08 | 1.00 | 11.2 | As94 13%, As76 13%, As88 13% |
| down | 500 | 0.16 | 0.40 | 16.7 | As78 9%, As84 9%, As96 9% |
| down | 501 | 0.81 | 0.00 | 4.8 | As72 42%, As73 12%, As79 8% |
| down | 502 | 1.68 | 0.00 | 7.3 | As72 28%, As85 15%, As79 12% |
| down | 503 | 1.93 | 0.00 | 12 | Zn61 23%, Zn49 6%, Se109 5% |

The orbital that holds the hole, or part of it, spans 11.8 atoms and lies near the valence band's edge, so the hole has gone to the band. From this start the defect doesn't localise that carrier, so this isn't counted as a charge state of its own. The carrier is taken as free, which leaves out any weaker binding.

##### Charge +1

VASP printed this energy after each step of the relaxation, in eV, and then these last iterations.

```
   1 F= -.12616638E+04 E0= -.12616556E+04  d E =-.165279E-01
   1 F= -.12624437E+04 E0= -.12624358E+04  d E =-.126244E+04
   2 F= -.12626902E+04 E0= -.12626835E+04  d E =-.126269E+04
   3 F= -.12626057E+04 E0= -.12626006E+04  d E =-.126261E+04
   4 F= -.12628596E+04 E0= -.12628544E+04  d E =-.126286E+04
   5 F= -.12629899E+04 E0= -.12629864E+04  d E =-.126299E+04
   6 F= -.12630292E+04 E0= -.12630281E+04  d E =-.126303E+04
   7 F= -.12630603E+04 E0= -.12630603E+04  d E =-.126306E+04
   8 F= -.12631087E+04 E0= -.12631083E+04  d E =-.126311E+04
   9 F= -.12631252E+04 E0= -.12631249E+04  d E =-.126313E+04
  10 F= -.12631102E+04 E0= -.12631102E+04  d E =-.126311E+04
  11 F= -.12631368E+04 E0= -.12631368E+04  d E =-.126314E+04
  12 F= -.12631409E+04 E0= -.12631409E+04  d E =-.126314E+04
  13 F= -.12631445E+04 E0= -.12631445E+04  d E =-.126314E+04
  14 F= -.12631397E+04 E0= -.12631397E+04  d E =-.126314E+04
  15 F= -.12631490E+04 E0= -.12631490E+04  d E =-.126315E+04
  16 F= -.12631535E+04 E0= -.12631534E+04  d E =-.126315E+04
  17 F= -.12631566E+04 E0= -.12631566E+04  d E =-.126316E+04
  18 F= -.12630705E+04 E0= -.12630704E+04  d E =-.126307E+04
  19 F= -.12631547E+04 E0= -.12631547E+04  d E =-.126315E+04
   1 F= -.12631593E+04 E0= -.12631593E+04  d E =-.229044E-06

       N       E                     dE             d eps       ncg     rms          rms(c)
DAV:   1    -0.126315933235E+04   -0.12632E+04   -0.26147E-04   690   0.505E-02    0.139E-02
DAV:   2    -0.126315932037E+04    0.11983E-04   -0.63135E-05   615   0.454E-02    0.834E-03
DAV:   3    -0.126315931420E+04    0.61661E-05   -0.31216E-05   570   0.247E-02    0.639E-03
DAV:   4    -0.126315931421E+04   -0.81200E-08   -0.26574E-05   570   0.110E-02
   1 F= -.12631593E+04 E0= -.12631593E+04  d E =-.229044E-06

  free  energy   TOTEN  =     -1263.15931421 eV
  energy  without entropy=    -1263.15931398  energy(sigma->0) =    -1263.15931410
```

It started from the perfect crystal's positions, slightly shaken. In 21 steps F fell by 1.50 eV, E0 ended at −1263.1593 eV, and the largest force ended at 0.057 eV/Å. Its electrons are even in number, and this run had no unpaired spins. The relaxation and the second sampling of k took 138 min of wall time on 60 CPU cores.

Its atoms are Na 1 to 24, Zn 25 to 71, As 72 to 96 and Se 97 to 120. These are the relaxed atoms nearest to the defect, and any others that moved far.

| Atom | From the defect (Å) | Offset x, y, z (Å) | Moved (Å) |
|---|---|---|---|
| As72 (the defect's) | 0.00 | 0.00 0.00 0.00 | 0.66 |
| As85 | 2.52 | −2.03 1.14 0.97 | 0.14 |
| As79 | 2.53 | −0.01 −2.35 0.95 | 0.12 |
| As73 | 2.54 | 2.07 1.20 0.86 | 0.05 |
| Zn36 | 2.93 | −0.01 −2.44 −1.63 | 0.07 |
| Zn48 | 2.94 | −2.13 1.22 −1.62 | 0.07 |
| Zn25 | 2.95 | 2.10 1.22 −1.68 | 0.12 |
| Se115 | 3.43 | −2.04 −1.18 −2.49 | 0.14 |
| Se109 | 3.48 | −0.01 2.37 −2.55 | 0.08 |
| Se103 | 3.49 | 2.05 −1.19 −2.56 | 0.07 |
| Na13 | 3.80 | 0.05 2.33 3.01 | 0.16 |
| Na19 | 3.82 | −2.02 −1.18 3.02 | 0.17 |
| Na7 | 3.83 | 2.07 −1.17 3.00 | 0.15 |
| Zn37 | 4.13 | −2.08 −3.51 0.66 | 0.07 |

These pairs are much closer than any of their kind in the perfect crystal: As–As at 2.52 Å, As–As at 2.53 Å and As–As at 2.54 Å.

VASP's levels round the last filled one were these, in eV.

```
 k-point     1 :       0.1880   -0.1470   -0.4580
  band No.  band energies     occupation
    495       1.7109      2.00000
    496       1.7713      2.00000
    497       2.0418      2.00000
    498       2.1434      2.00000
    499       2.3650      2.00000
    500       2.4183      2.00000
    501       2.5539      0.00000
    502       3.4195      0.00000
    503       3.7156      0.00000
    504       3.8321      0.00000
    505       4.0067      0.00000
    506       4.1938      0.00000
```

The mean potential at the atoms differs from the perfect cell's so that −0.047 eV is added to each, and the perfect cell's highest filled level, 2.042 eV, is taken away. The shares are from VASP's projections on the atoms.

| Band | Level (eV) | Filling | Atoms spanned | Largest shares |
|---|---|---|---|---|
| 499 | 0.28 | 1.00 | 9.2 | As75 14%, As81 14%, As93 14% |
| 500 | 0.33 | 1.00 | 11 | As78 13%, As84 13%, As96 13% |
| 501 | 0.47 | 0.00 | 4.8 | As72 41%, As73 12%, As79 8% |
| 502 | 1.33 | 0.00 | 7 | As72 29%, As85 15%, As79 12% |
| 503 | 1.63 | 0.00 | 11.8 | Zn61 23%, Se115 6%, Zn37 5% |
| 504 | 1.74 | 0.00 | 12.7 | Zn49 18%, Zn37 14%, Zn48 8% |
| 505 | 1.92 | 0.00 | 20.3 | Se97 12%, Zn48 9%, Se115 8% |

VASP's potentials at the atoms were these, in eV.

```
       1 -52.7231       2 -52.0470       3 -51.8559       4 -52.2202       5 -51.6051
       6 -51.7538       7 -52.6520       8 -52.0359       9 -51.8619      10 -52.2176
      11 -51.6061      12 -51.7532      13 -52.6516      14 -52.0374      15 -51.8641
      16 -52.2172      17 -51.6060      18 -51.7530      19 -52.6512      20 -52.0428
      21 -51.8512      22 -52.2112      23 -51.6054      24 -51.7541      25 -43.0656
      26 -42.7940      27 -42.5404      28 -42.1499      29 -41.9257      30 -42.5097
      31 -42.2601      32 -42.3326      33 -42.0975      34 -41.8898      35 -42.0993
      36 -43.1309      37 -43.4091      38 -42.7863      39 -42.5414      40 -42.1488
      41 -41.9255      42 -42.5198      43 -42.2575      44 -42.3323      45 -42.0978
      46 -41.8898      47 -42.0995      48 -43.1617      49 -43.4427      50 -42.7849
      51 -42.5431      52 -42.1489      53 -41.9255      54 -42.5188      55 -42.2600
      56 -42.3325      57 -42.0978      58 -41.8898      59 -42.0994      60 -42.9106
      61 -43.5229      62 -42.7846      63 -42.5445      64 -42.1498      65 -41.9261
      66 -42.5097      67 -42.2494      68 -42.3332      69 -42.0978      70 -41.8899
      71 -42.0993      72 -58.5319      73 -57.2252      74 -55.9712      75 -55.3472
      76 -55.6643      77 -55.5206      78 -55.3048      79 -57.2235      80 -55.9684
      81 -55.3461      82 -55.6734      83 -55.5205      84 -55.3049      85 -57.2437
      86 -55.9680      87 -55.3464      88 -55.6721      89 -55.5204      90 -55.3049
      91 -56.6492      92 -55.9670      93 -55.3470      94 -55.6610      95 -55.5209
      96 -55.3048      97 -60.5607      98 -60.3597      99 -59.6937     100 -60.0714
     101 -59.8955     102 -59.6476     103 -60.3997     104 -60.3643     105 -59.6946
     106 -60.0689     107 -59.8975     108 -59.6478     109 -60.4198     110 -60.3666
     111 -59.6945     112 -60.0693     113 -59.8979     114 -59.6476     115 -60.4617
     116 -60.3606     117 -59.6940     118 -60.0719     119 -59.8974     120 -59.6479
```

The point-charge model gives −0.156 eV for the images. Beyond 4.10 Å the 107 far atoms' potentials differ from the model's by −0.058 V, with a scatter of 0.109 V. So E_corr = −0.156 − (+1)(−0.058) = −0.098 eV.

E_defect − E_perfect = −1263.1593 − (−1256.1357) = −7.024 eV.

With the second sampling of k the same atoms gave this.

```
   1 F= -.12705699E+04 E0= -.12705699E+04  d E =-.145657E-32
```

There the difference is −1270.5699 − (−1263.8462) = −6.724 eV. The error bar is √(0.300² + 0.109² + 0.002²), which is rounded to 0.32 eV.

Against the pure elements, with E_F = 0, E_f = −7.024 + (−0.098) + (−8.558) − (−14.594) + (+1)(2.221) = 1.14 ± 0.32 eV. It becomes 1.14 + (−0.28) − (−0.15) = 1.00 eV when Se-rich and 1.14 + (0.00) − (−0.54) = 1.68 eV when Se-poor.

##### Charge 0, from the atoms of charge −1

VASP printed this energy after each step of the relaxation, in eV, and then these last iterations.

```
   1 F= -.12596017E+04 E0= -.12595955E+04  d E =-.125091E-01  mag=     0.7028
   1 F= -.12598637E+04 E0= -.12598600E+04  d E =-.125986E+04  mag=     0.9014
   2 F= -.12600105E+04 E0= -.12600105E+04  d E =-.126001E+04  mag=     1.0000
   3 F= -.12601551E+04 E0= -.12601551E+04  d E =-.126016E+04  mag=     1.0000
   4 F= -.12602211E+04 E0= -.12602211E+04  d E =-.126022E+04  mag=     1.0000
   5 F= -.12602601E+04 E0= -.12602601E+04  d E =-.126026E+04  mag=     1.0000
   6 F= -.12603016E+04 E0= -.12603016E+04  d E =-.126030E+04  mag=     1.0000
   7 F= -.12603242E+04 E0= -.12603242E+04  d E =-.126032E+04  mag=     1.0000
   8 F= -.12603218E+04 E0= -.12603218E+04  d E =-.126032E+04  mag=     1.0000
   9 F= -.12603564E+04 E0= -.12603564E+04  d E =-.126036E+04  mag=     1.0000
  10 F= -.12603687E+04 E0= -.12603687E+04  d E =-.126037E+04  mag=     1.0000
  11 F= -.12603778E+04 E0= -.12603778E+04  d E =-.126038E+04  mag=     1.0000
  12 F= -.12603713E+04 E0= -.12603713E+04  d E =-.126037E+04  mag=     1.0000
  13 F= -.12603897E+04 E0= -.12603897E+04  d E =-.126039E+04  mag=     1.0000
  14 F= -.12603887E+04 E0= -.12603887E+04  d E =-.126039E+04  mag=     1.0000
  15 F= -.12603933E+04 E0= -.12603933E+04  d E =-.126039E+04  mag=     1.0000
  16 F= -.12603872E+04 E0= -.12603872E+04  d E =-.126039E+04  mag=     1.0000
  17 F= -.12603949E+04 E0= -.12603949E+04  d E =-.126039E+04  mag=     1.0000
  18 F= -.12603907E+04 E0= -.12603907E+04  d E =-.126039E+04  mag=     1.0000
  19 F= -.12603958E+04 E0= -.12603958E+04  d E =-.126040E+04  mag=     1.0000
  20 F= -.12603220E+04 E0= -.12603220E+04  d E =-.126032E+04  mag=     1.0000
  21 F= -.12603957E+04 E0= -.12603957E+04  d E =-.126040E+04  mag=     1.0000
   1 F= -.12603965E+04 E0= -.12603965E+04  d E =-.437556E-26  mag=     1.0000

       N       E                     dE             d eps       ncg     rms          rms(c)
DAV:   1    -0.126039654343E+04   -0.12604E+04   -0.10373E-04  1260   0.534E-02    0.860E-03
DAV:   2    -0.126039654774E+04   -0.43042E-05   -0.48502E-05  1155   0.151E-02    0.504E-03
DAV:   3    -0.126039654822E+04   -0.48519E-06   -0.90297E-06  1140   0.545E-03    0.530E-03
DAV:   4    -0.126039654880E+04   -0.57249E-06   -0.31532E-06  1140   0.319E-03
   1 F= -.12603965E+04 E0= -.12603965E+04  d E =-.437556E-26  mag=     1.0000

  free  energy   TOTEN  =     -1260.39654880 eV
  energy  without entropy=    -1260.39654880  energy(sigma->0) =    -1260.39654880
```

It started from an earlier relaxed structure of charge −1, whose atoms had ended in other places. In 23 steps F fell by 0.79 eV, E0 ended at −1260.3965 eV, and the largest force ended at 0.041 eV/Å. The cell's moment is 1.00 μB. The relaxation and the second sampling of k took 88 min of wall time on 60 CPU cores.

Its atoms are Na 1 to 24, Zn 25 to 71, As 72 to 96 and Se 97 to 120. These are the relaxed atoms nearest to the defect, and any others that moved far or hold much spin, with the moments that VASP found in their spheres.

| Atom | From the defect (Å) | Offset x, y, z (Å) | Moved (Å) | Moment (μB) |
|---|---|---|---|---|
| As72 (the defect's) | 0.00 | 0.00 0.00 0.00 | 0.44 | 0.26 |
| As85 | 2.50 | −2.11 1.16 0.67 | 0.10 | 0.02 |
| As79 | 2.50 | −0.17 −2.41 0.66 | 0.11 | 0.05 |
| As73 | 2.62 | 2.15 1.36 0.65 | 0.27 | 0.09 |
| Zn25 | 2.90 | 1.88 1.20 −1.85 | 0.03 | 0.01 |
| Zn36 | 3.02 | −0.18 −2.37 −1.87 | 0.03 | 0.01 |
| Zn48 | 3.14 | −2.22 1.21 −1.86 | 0.02 | 0.01 |
| Na7 | 3.36 | 1.89 −1.06 2.57 | 0.10 | 0.00 |
| Na13 | 3.51 | −0.01 2.36 2.60 | 0.12 | 0.00 |
| Na19 | 3.60 | −2.14 −1.18 2.65 | 0.06 | 0.00 |
| Se103 | 3.64 | 1.90 −1.17 −2.87 | 0.02 | 0.02 |
| Se109 | 3.73 | −0.15 2.39 −2.85 | 0.01 | 0.01 |
| Se115 | 3.77 | −2.20 −1.16 −2.84 | 0.03 | 0.01 |
| Zn61 | 4.04 | 1.93 −3.54 0.33 | 0.09 | 0.00 |

These pairs are much closer than any of their kind in the perfect crystal: As–As at 2.50 Å, As–As at 2.50 Å and As–As at 2.62 Å.

VASP's levels round the last filled one were these, in eV.

```
 spin component 1
 k-point     1 :       0.1880   -0.1470   -0.4580
  band No.  band energies     occupation
    496       1.8590      1.00000
    497       1.9055      1.00000
    498       2.0028      1.00000
    499       2.0515      1.00000
    500       2.0634      1.00000
    501       2.9370      1.00000
    502       4.2724      0.00000
    503       4.3527      0.00000
    504       4.3913      0.00000
    505       4.4185      0.00000
    506       4.4950      0.00000
    507       4.5310      0.00000
 spin component 2
 k-point     1 :       0.1880   -0.1470   -0.4580
  band No.  band energies     occupation
    495       1.8371      1.00000
    496       1.8637      1.00000
    497       1.9065      1.00000
    498       2.0029      1.00000
    499       2.0516      1.00000
    500       2.0636      1.00000
    501       3.6560      0.00000
    502       4.2815      0.00000
    503       4.3754      0.00000
    504       4.4072      0.00000
    505       4.4378      0.00000
    506       4.5187      0.00000
```

The mean potential at the atoms differs from the perfect cell's so that −0.031 eV is added to each, and the perfect cell's highest filled level, 2.042 eV, is taken away. The shares are from VASP's projections on the atoms.

| Spin | Band | Level (eV) | Filling | Atoms spanned | Largest shares |
|---|---|---|---|---|---|
| up | 501 | 0.86 | 1.00 | 5.1 | As72 37%, As73 17%, As79 10% |
| up | 502 | 2.20 | 0.00 | 33.7 | Se116 6%, Zn50 6%, Zn62 5% |
| down | 500 | −0.01 | 1.00 | 19.8 | As76 9%, As82 9%, As94 9% |
| down | 501 | 1.58 | 0.00 | 5.2 | As72 39%, As73 13%, As79 9% |

E_defect − E_perfect = −1260.3965 − (−1256.1357) = −4.261 eV.

With the second sampling of k the same atoms gave this.

```
   1 F= -.12673890E+04 E0= -.12673890E+04  d E =-.183375E-16  mag=     1.0000
```

There the difference is −1267.3890 − (−1263.8462) = −3.543 eV. The error bar is √(0.718² + 0.001²), which is rounded to 0.72 eV.

Against the pure elements, with E_F = 0, E_f = −4.261 + (−8.558) − (−14.594) = 1.78 ± 0.72 eV. It becomes 1.78 + (−0.28) − (−0.15) = 1.64 eV when Se-rich and 1.78 + (0.00) − (−0.54) = 2.32 eV when Se-poor.

Another start ended at nearly the same energy, in 24 min of wall time on 60 CPU cores.

```
1 F= -.12603896E+04 E0= -.12603896E+04  d E =-.274100E-32  mag=     1.0000
```

##### Charge −1, from the atoms of charge 0

VASP printed this energy after each step of the relaxation, in eV, and then these last iterations.

```
   1 F= -.12562787E+04 E0= -.12562728E+04  d E =-.118169E-01
   1 F= -.12564445E+04 E0= -.12564390E+04  d E =-.125644E+04
   2 F= -.12565236E+04 E0= -.12565221E+04  d E =-.125652E+04
   3 F= -.12566614E+04 E0= -.12566614E+04  d E =-.125666E+04
   4 F= -.12567685E+04 E0= -.12567685E+04  d E =-.125677E+04
   5 F= -.12568395E+04 E0= -.12568395E+04  d E =-.125684E+04
   6 F= -.12569081E+04 E0= -.12569081E+04  d E =-.125691E+04
   7 F= -.12569821E+04 E0= -.12569821E+04  d E =-.125698E+04
   8 F= -.12570051E+04 E0= -.12570051E+04  d E =-.125701E+04
   9 F= -.12570964E+04 E0= -.12570964E+04  d E =-.125710E+04
  10 F= -.12571300E+04 E0= -.12571300E+04  d E =-.125713E+04
  11 F= -.12571671E+04 E0= -.12571671E+04  d E =-.125717E+04
  12 F= -.12571835E+04 E0= -.12571835E+04  d E =-.125718E+04
  13 F= -.12571862E+04 E0= -.12571862E+04  d E =-.125719E+04
  14 F= -.12571916E+04 E0= -.12571916E+04  d E =-.125719E+04
  15 F= -.12571941E+04 E0= -.12571941E+04  d E =-.125719E+04
  16 F= -.12571950E+04 E0= -.12571950E+04  d E =-.125720E+04
  17 F= -.12571956E+04 E0= -.12571956E+04  d E =-.125720E+04
  18 F= -.12571952E+04 E0= -.12571952E+04  d E =-.125720E+04
   1 F= -.12571961E+04 E0= -.12571961E+04  d E =-.816605E-28

       N       E                     dE             d eps       ncg     rms          rms(c)
DAV:   1    -0.125719617142E+04   -0.12572E+04   -0.11672E-03   810   0.114E-01    0.311E-02
DAV:   2    -0.125719609958E+04    0.71840E-04   -0.26834E-04   705   0.795E-02    0.212E-02
DAV:   3    -0.125719607152E+04    0.28068E-04   -0.16754E-04   705   0.408E-02    0.160E-02
DAV:   4    -0.125719607023E+04    0.12859E-05   -0.52871E-05   570   0.169E-02
   1 F= -.12571961E+04 E0= -.12571961E+04  d E =-.816605E-28

  free  energy   TOTEN  =     -1257.19607023 eV
  energy  without entropy=    -1257.19607023  energy(sigma->0) =    -1257.19607023
```

It started from an earlier relaxed structure of charge 0, whose atoms had ended in other places. In 20 steps F fell by 0.92 eV, E0 ended at −1257.1961 eV, and the largest force ended at 0.031 eV/Å. Its electrons are even in number, and this run had no unpaired spins. The relaxation and the second sampling of k took 44 min of wall time on 60 CPU cores.

Its atoms are Na 1 to 24, Zn 25 to 71, As 72 to 96 and Se 97 to 120. These are the relaxed atoms nearest to the defect, and any others that moved far.

| Atom | From the defect (Å) | Offset x, y, z (Å) | Moved (Å) |
|---|---|---|---|
| As72 (the defect's) | 0.00 | 0.00 0.00 0.00 | 0.27 |
| Zn25 | 2.43 | 1.09 0.85 −2.00 | 0.95 |
| As79 | 2.50 | −0.40 −2.46 0.00 | 0.31 |
| As85 | 2.50 | −2.14 1.30 0.01 | 0.10 |
| As73 | 2.80 | 2.22 1.70 0.07 | 0.53 |
| Na7 | 2.88 | 1.89 −0.82 2.01 | 0.22 |
| Na13 | 3.06 | 0.02 2.40 1.90 | 0.28 |
| Na19 | 3.10 | −2.15 −1.08 1.96 | 0.14 |
| Zn36 | 3.51 | −0.31 −2.47 −2.47 | 0.24 |
| Zn48 | 3.72 | −2.42 1.38 −2.46 | 0.14 |
| Zn61 | 3.83 | 1.81 −3.37 −0.22 | 0.10 |
| Se103 | 3.98 | 1.73 −1.11 −3.41 | 0.11 |
| Zn49 | 4.00 | 3.97 0.24 −0.37 | 0.25 |
| Se98 | 4.05 | −0.12 0.17 4.05 | 0.15 |
| Zn37 | 4.16 | 1.61 3.77 −0.74 | 0.65 |
| Na4 | 5.60 | 1.82 1.32 −5.13 | 0.30 |
| Se97 | 5.92 | −0.11 −4.59 −3.74 | 0.33 |

These pairs are much closer than any of their kind in the perfect crystal: As–As at 2.50 Å, As–As at 2.50 Å and As–As at 2.80 Å.

VASP's levels round the last filled one were these, in eV.

```
 k-point     1 :       0.1880   -0.1470   -0.4580
  band No.  band energies     occupation
    496       2.0076      2.00000
    497       2.0495      2.00000
    498       2.1636      2.00000
    499       2.2439      2.00000
    500       2.7804      2.00000
    501       3.2027      2.00000
    502       4.0203      0.00000
    503       4.1989      0.00000
    504       4.2614      0.00000
    505       4.2719      0.00000
    506       4.3558      0.00000
    507       4.4944      0.00000
```

The mean potential at the atoms differs from the perfect cell's so that −0.018 eV is added to each, and the perfect cell's highest filled level, 2.042 eV, is taken away. The shares are from VASP's projections on the atoms.

| Band | Level (eV) | Filling | Atoms spanned | Largest shares |
|---|---|---|---|---|
| 498 | 0.10 | 1.00 | 13.7 | As94 11%, Se97 11%, As88 10% |
| 499 | 0.18 | 1.00 | 10.6 | As91 16%, As85 15%, As79 12% |
| 500 | 0.72 | 1.00 | 6.9 | As72 32%, Se97 11%, Zn25 10% |
| 501 | 1.14 | 1.00 | 5.2 | As73 29%, As72 23%, As79 19% |
| 502 | 1.96 | 0.00 | 22.1 | Zn35 7%, Zn47 7%, Zn71 7% |

VASP's potentials at the atoms were these, in eV.

```
       1 -51.4729       2 -52.2130       3 -52.0954       4 -51.4287       5 -52.3752
       6 -52.5107       7 -51.7866       8 -52.2362       9 -52.1112      10 -51.4643
      11 -52.3744      12 -52.5094      13 -51.7002      14 -52.2361      15 -52.1168
      16 -51.4371      17 -52.3744      18 -52.5098      19 -51.7942      20 -52.2386
      21 -52.1261      22 -51.6959      23 -52.3749      24 -52.5100      25 -41.3668
      26 -42.5804      27 -42.2768      28 -42.7676      29 -42.5633      30 -42.3632
      31 -42.1607      32 -42.9153      33 -42.6766      34 -42.7545      35 -43.0067
      36 -41.5417      37 -41.6841      38 -42.5625      39 -42.3179      40 -42.7677
      41 -42.5631      42 -42.3326      43 -42.1677      44 -42.9148      45 -42.6758
      46 -42.7545      47 -43.0066      48 -41.5764      49 -41.7080      50 -42.5696
      51 -42.3189      52 -42.7669      53 -42.5614      54 -42.3213      55 -42.1612
      56 -42.9147      57 -42.6759      58 -42.7545      59 -43.0066      60 -41.8964
      61 -41.9548      62 -42.5674      63 -42.3422      64 -42.7686      65 -42.5616
      66 -42.3112      67 -42.1079      68 -42.9138      69 -42.6763      70 -42.7543
      71 -43.0066      72 -55.0534      73 -54.6828      74 -55.7046      75 -55.9697
      76 -55.5986      77 -56.0793      78 -56.1590      79 -55.0859      80 -55.7103
      81 -55.9700      82 -55.5667      83 -56.0794      84 -56.1588      85 -55.4115
      86 -55.7110      87 -55.9688      88 -55.5563      89 -56.0794      90 -56.1588
      91 -55.3604      92 -55.7277      93 -55.9708      94 -55.5449      95 -56.0784
      96 -56.1587      97 -58.5521      98 -60.0744      99 -60.2997     100 -59.8903
     101 -60.4470     102 -60.5364     103 -59.1761     104 -60.1025     105 -60.3008
     106 -59.8874     107 -60.4458     108 -60.5363     109 -59.1278     110 -60.1146
     111 -60.3006     112 -59.8778     113 -60.4459     114 -60.5364     115 -59.1060
     116 -60.1125     117 -60.3003     118 -59.8684     119 -60.4465     120 -60.5365
```

The point-charge model gives −0.156 eV for the images. Beyond 4.10 Å the 106 far atoms' potentials differ from the model's by −0.039 V, with a scatter of 0.131 V. So E_corr = −0.156 − (−1)(−0.039) = −0.195 eV.

E_defect − E_perfect = −1257.1961 − (−1256.1357) = −1.060 eV.

With the second sampling of k the same atoms gave this.

```
   1 F= -.12629026E+04 E0= -.12629026E+04  d E =-.715009E-07
```

There the difference is −1262.9026 − (−1263.8462) = 0.944 eV. The error bar is √(2.004² + 0.131² + 0.001²), which is rounded to 2.01 eV.

Against the pure elements, with E_F = 0, E_f = −1.060 + (−0.195) + (−8.558) − (−14.594) + (−1)(2.221) = 2.56 ± 2.01 eV. It becomes 2.56 + (−0.28) − (−0.15) = 2.43 eV when Se-rich and 2.56 + (0.00) − (−0.54) = 3.10 eV when Se-poor.

Another start ended at nearly the same energy, in 87 min of wall time on 60 CPU cores.

```
1 F= -.12571939E+04 E0= -.12571939E+04  d E =-.238143E-28
```

##### Its transition levels

Its lowest states cross where E_F = (1.78 − (1.14))/1 = 0.64 eV, from +1 to 0 and E_F = (2.56 − (1.78))/1 = 0.78 eV, from 0 to −1.

#### The As-on-Se antisite, on site Se2

##### Charge 0

VASP printed this energy after each step of the relaxation, in eV, and then these last iterations.

```
   1 F= -.12545271E+04 E0= -.12545251E+04  d E =-.402698E-02  mag=     0.9560
   1 F= -.12547984E+04 E0= -.12547965E+04  d E =-.125480E+04  mag=     0.9522
   2 F= -.12548829E+04 E0= -.12548815E+04  d E =-.125488E+04  mag=     0.9835
   3 F= -.12549167E+04 E0= -.12549165E+04  d E =-.125492E+04  mag=     0.9819
   4 F= -.12549330E+04 E0= -.12549329E+04  d E =-.125493E+04  mag=     0.9814
   5 F= -.12549419E+04 E0= -.12549418E+04  d E =-.125494E+04  mag=     0.9860
   6 F= -.12549442E+04 E0= -.12549438E+04  d E =-.125494E+04  mag=     0.9990
   7 F= -.12549466E+04 E0= -.12549462E+04  d E =-.125495E+04  mag=     0.9941
   8 F= -.12549473E+04 E0= -.12549470E+04  d E =-.125495E+04  mag=     0.9925
   9 F= -.12549486E+04 E0= -.12549483E+04  d E =-.125495E+04  mag=     0.9965
  10 F= -.12549483E+04 E0= -.12549482E+04  d E =-.125495E+04  mag=     0.9944
  11 F= -.12549507E+04 E0= -.12549506E+04  d E =-.125495E+04  mag=     0.9939
   1 F= -.12549523E+04 E0= -.12549522E+04  d E =-.321453E-03  mag=     0.9790

       N       E                     dE             d eps       ncg     rms          rms(c)
...
DAV:   6    -0.125495790267E+04   -0.30241E-03   -0.34720E-02  2175   0.437E-01    0.211E-01
DAV:   7    -0.125495634872E+04    0.15540E-02   -0.55547E-03  2295   0.323E-01    0.136E-01
DAV:   8    -0.125495407255E+04    0.22762E-02   -0.26298E-03  2445   0.421E-01    0.809E-02
DAV:   9    -0.125495279543E+04    0.12771E-02   -0.34698E-03  2205   0.335E-01    0.570E-02
DAV:  10    -0.125495248617E+04    0.30926E-03   -0.34614E-03  2175   0.177E-01    0.477E-02
DAV:  11    -0.125495234694E+04    0.13924E-03   -0.12681E-03  1995   0.110E-01
   1 F= -.12549523E+04 E0= -.12549522E+04  d E =-.321453E-03  mag=     0.9790

  free  energy   TOTEN  =     -1254.95234694 eV
  energy  without entropy=    -1254.95202548  energy(sigma->0) =    -1254.95218621
```

It started from PET-MAD's structure, with the bonds round one or two ions bent to hold the extra charge, slightly shaken. In 13 steps F fell by 0.43 eV, E0 ended at −1254.9522 eV, and the largest force ended at 0.033 eV/Å. The cell's moment is 1.00 μB. The relaxation and the second sampling of k took 34 min of wall time on 60 CPU cores.

Its atoms are Na 1 to 24, Zn 25 to 72, As 73 to 97 and Se 98 to 120. These are the relaxed atoms nearest to the defect, and any others that moved far or hold much spin, with the moments that VASP found in their spheres.

| Atom | From the defect (Å) | Offset x, y, z (Å) | Moved (Å) | Moment (μB) |
|---|---|---|---|---|
| As79 (the defect's) | 0.00 | 0.00 0.00 0.00 | 0.04 | 0.03 |
| Zn27 | 2.46 | 1.96 1.13 0.97 | 0.10 | 0.00 |
| Zn39 | 2.47 | 0.02 −2.27 0.96 | 0.13 | 0.00 |
| Zn51 | 2.47 | −1.96 1.15 0.96 | 0.08 | 0.00 |
| Zn28 | 2.64 | −0.13 −0.06 2.63 | 0.46 | 0.03 |
| Na7 | 2.97 | 2.02 −1.20 −1.81 | 0.04 | 0.00 |
| Na13 | 2.97 | −0.03 2.35 −1.81 | 0.04 | 0.00 |
| Na19 | 3.00 | −2.07 −1.19 −1.81 | 0.05 | 0.00 |
| Zn26 | 3.98 | −0.03 −0.04 −3.97 | 0.07 | 0.00 |
| Se110 | 4.09 | 4.09 0.01 0.07 | 0.08 | 0.01 |
| Se104 | 4.09 | 2.05 3.54 0.07 | 0.07 | 0.02 |
| Se116 | 4.10 | 2.03 −3.56 0.06 | 0.06 | 0.01 |
| As74 | 4.17 | 1.99 1.16 3.48 | 0.04 | 0.14 |
| As81 | 4.22 | −0.06 −2.38 3.49 | 0.06 | 0.10 |

VASP's levels round the last filled one were these, in eV.

```
 spin component 1
 k-point     1 :       0.1880   -0.1470   -0.4580
  band No.  band energies     occupation
    499       1.7411      1.00000
    500       1.7973      1.00000
    501       1.8549      1.00000
    502       1.9565      1.00000
    503       1.9712      1.00000
    504       2.0563      0.99816
    505       4.2712      0.00000
    506       4.3911      0.00000
    507       4.4239      0.00000
    508       4.4504      0.00000
    509       4.4762      0.00000
    510       4.5273      0.00000
 spin component 2
 k-point     1 :       0.1880   -0.1470   -0.4580
  band No.  band energies     occupation
    498       1.5027      1.00000
    499       1.7888      1.00000
    500       1.8457      1.00000
    501       1.9561      1.00000
    502       1.9709      1.00000
    503       2.0563      0.99816
    504       2.1353      0.00368
    505       4.2741      0.00000
    506       4.3942      0.00000
    507       4.4304      0.00000
    508       4.4578      0.00000
    509       4.4810      0.00000
```

The mean potential at the atoms differs from the perfect cell's so that +0.012 eV is added to each, and the perfect cell's highest filled level, 2.042 eV, is taken away. The shares are from VASP's projections on the atoms.

| Spin | Band | Level (eV) | Filling | Atoms spanned | Largest shares |
|---|---|---|---|---|---|
| up | 504 | 0.03 | 1.00 | 10.3 | As76 14%, As83 14%, As95 14% |
| up | 505 | 2.24 | 0.00 | 29.4 | Zn63 7%, Zn33 6%, Zn45 5% |
| down | 503 | 0.03 | 1.00 | 10.3 | As76 14%, As83 14%, As95 14% |
| down | 504 | 0.11 | 0.00 | 9.1 | As74 20%, As81 15%, As87 13% |

The orbital that holds the hole, or part of it, spans 9.1 atoms and lies near the valence band's edge, so the hole has gone to the band. From this start the defect doesn't localise that carrier, so this isn't counted as a charge state of its own. The carrier is taken as free, which leaves out any weaker binding.

##### Charge −1

VASP printed this energy after each step of the relaxation, in eV, and then these last iterations.

```
   1 F= -.12517733E+04 E0= -.12517733E+04  d E =-.929097E-21
   1 F= -.12523512E+04 E0= -.12523512E+04  d E =-.125235E+04
   2 F= -.12524424E+04 E0= -.12524424E+04  d E =-.125244E+04
   3 F= -.12524745E+04 E0= -.12524745E+04  d E =-.125247E+04
   4 F= -.12525043E+04 E0= -.12525043E+04  d E =-.125250E+04
   5 F= -.12524558E+04 E0= -.12524558E+04  d E =-.125246E+04
   6 F= -.12525273E+04 E0= -.12525273E+04  d E =-.125253E+04
   7 F= -.12525328E+04 E0= -.12525328E+04  d E =-.125253E+04
   8 F= -.12525294E+04 E0= -.12525294E+04  d E =-.125253E+04
   9 F= -.12525384E+04 E0= -.12525384E+04  d E =-.125254E+04
  10 F= -.12525413E+04 E0= -.12525413E+04  d E =-.125254E+04
  11 F= -.12525429E+04 E0= -.12525429E+04  d E =-.125254E+04
  12 F= -.12525444E+04 E0= -.12525444E+04  d E =-.125254E+04
  13 F= -.12525461E+04 E0= -.12525461E+04  d E =-.125255E+04
  14 F= -.12525499E+04 E0= -.12525499E+04  d E =-.125255E+04
  15 F= -.12525510E+04 E0= -.12525510E+04  d E =-.125255E+04
  16 F= -.12525517E+04 E0= -.12525517E+04  d E =-.125255E+04
  17 F= -.12525527E+04 E0= -.12525527E+04  d E =-.125255E+04
   1 F= -.12525532E+04 E0= -.12525532E+04  d E =-.112628E-32

       N       E                     dE             d eps       ncg     rms          rms(c)
DAV:   1    -0.125256114822E+04   -0.12526E+04   -0.11378E+00  1200   0.246E+00    0.643E-01
DAV:   2    -0.125255568305E+04    0.54652E-02   -0.94718E-02  1215   0.139E+00    0.350E-01
DAV:   3    -0.125255208922E+04    0.35938E-02   -0.25056E-02  1200   0.603E-01    0.193E-01
DAV:   4    -0.125255307687E+04   -0.98765E-03   -0.19983E-02  1050   0.251E-01    0.102E-01
DAV:   5    -0.125255324485E+04   -0.16799E-03   -0.34516E-03  1020   0.169E-01    0.838E-02
DAV:   6    -0.125255320788E+04    0.36974E-04   -0.35900E-04   705   0.777E-02
   1 F= -.12525532E+04 E0= -.12525532E+04  d E =-.112628E-32

  free  energy   TOTEN  =     -1252.55320788 eV
  energy  without entropy=    -1252.55320788  energy(sigma->0) =    -1252.55320788
```

At this charge every ion could keep its nominal one. It started from the perfect crystal's positions, slightly shaken. In 19 steps F fell by 0.78 eV, E0 ended at −1252.5532 eV, and the largest force ended at 0.025 eV/Å. Its electrons are even in number, and this run had no unpaired spins. The relaxation and the second sampling of k took 17 min of wall time on 60 CPU cores.

Its atoms are Na 1 to 24, Zn 25 to 72, As 73 to 97 and Se 98 to 120. These are the relaxed atoms nearest to the defect, and any others that moved far.

| Atom | From the defect (Å) | Offset x, y, z (Å) | Moved (Å) |
|---|---|---|---|
| As79 (the defect's) | 0.00 | 0.00 0.00 0.00 | 0.02 |
| Zn51 | 2.45 | −1.93 1.14 0.99 | 0.12 |
| Zn39 | 2.45 | 0.01 −2.24 1.00 | 0.13 |
| Zn27 | 2.46 | 1.96 1.12 0.98 | 0.12 |
| Zn28 | 2.80 | −0.05 −0.02 2.80 | 0.30 |
| Na7 | 2.90 | 2.03 −1.18 −1.71 | 0.13 |
| Na13 | 2.92 | −0.02 2.38 −1.70 | 0.14 |
| Na19 | 2.92 | −2.07 −1.17 −1.70 | 0.14 |
| Zn26 | 3.88 | −0.02 −0.02 −3.88 | 0.16 |
| Se110 | 4.08 | 4.08 0.00 0.06 | 0.04 |
| Se104 | 4.09 | 2.03 3.55 0.05 | 0.04 |
| Se116 | 4.09 | 2.01 −3.56 0.08 | 0.06 |
| As74 | 4.18 | 2.00 1.16 3.48 | 0.03 |
| As81 | 4.23 | −0.06 −2.37 3.50 | 0.05 |

VASP's levels round the last filled one were these, in eV.

```
 k-point     1 :       0.1880   -0.1470   -0.4580
  band No.  band energies     occupation
    499       1.7623      2.00000
    500       1.9047      2.00000
    501       1.9705      2.00000
    502       2.0990      2.00000
    503       2.1478      2.00000
    504       2.7242      2.00000
    505       4.0282      0.00000
    506       4.2063      0.00000
    507       4.2259      0.00000
    508       4.2657      0.00000
    509       4.3713      0.00000
    510       4.4549      0.00000
```

The mean potential at the atoms differs from the perfect cell's so that +0.008 eV is added to each, and the perfect cell's highest filled level, 2.042 eV, is taken away. The shares are from VASP's projections on the atoms.

| Band | Level (eV) | Filling | Atoms spanned | Largest shares |
|---|---|---|---|---|
| 503 | 0.11 | 1.00 | 15 | As79 19%, As87 7%, As81 7% |
| 504 | 0.69 | 1.00 | 9.6 | As74 17%, As81 14%, As87 13% |
| 505 | 1.99 | 0.00 | 24.7 | Zn29 7%, Zn41 7%, Zn65 7% |

VASP's potentials at the atoms were these, in eV.

```
       1 -51.7949       2 -51.7114       3 -52.4766       4 -52.0867       5 -52.1771
       6 -52.5719       7 -51.6533       8 -51.7252       9 -52.4764      10 -52.0878
      11 -52.1721      12 -52.5723      13 -51.6634      14 -51.7136      15 -52.4765
      16 -52.0872      17 -52.1723      18 -52.5725      19 -51.6598      20 -51.7122
      21 -52.4773      22 -52.0899      23 -52.1752      24 -52.5725      25 -42.1095
      26 -42.1514      27 -41.8012      28 -41.6066      29 -42.9983      30 -42.8144
      31 -42.8631      32 -42.6100      33 -42.5664      34 -42.3518      35 -42.6680
      36 -42.8753      37 -42.1079      38 -42.1832      39 -41.8128      40 -41.6746
      41 -42.9990      42 -42.8138      43 -42.8619      44 -42.6104      45 -42.5654
      46 -42.3547      47 -42.6681      48 -42.8757      49 -42.1086      50 -42.1843
      51 -41.7996      52 -41.6687      53 -42.9988      54 -42.8137      55 -42.8618
      56 -42.6105      57 -42.5660      58 -42.3550      59 -42.6679      60 -42.8757
      61 -42.1320      62 -42.1868      63 -42.0158      64 -41.6725      65 -42.9998
      66 -42.8136      67 -42.8623      68 -42.6096      69 -42.5628      70 -42.3576
      71 -42.6679      72 -42.8760      73 -55.5929      74 -55.0340      75 -56.2128
      76 -56.0259      77 -55.7526      78 -56.0783      79 -55.0003      80 -55.5914
      81 -55.0418      82 -56.2125      83 -56.0243      84 -55.7547      85 -56.0803
      86 -55.5912      87 -55.0278      88 -56.2126      89 -56.0242      90 -55.7548
      91 -56.0788      92 -55.6177      93 -55.1179      94 -56.2119      95 -56.0247
      96 -55.7567      97 -56.0802      98 -59.5660      99 -60.5221     100 -60.4076
     101 -60.0964     102 -60.4042     103 -59.5798     104 -59.4682     105 -60.5208
     106 -60.4072     107 -60.0931     108 -60.4057     109 -59.5800     110 -59.4779
     111 -60.5209     112 -60.4074     113 -60.0948     114 -60.4070     115 -59.5804
     116 -59.5240     117 -60.5207     118 -60.4067     119 -60.0952     120 -60.4002
```

The point-charge model gives −0.156 eV for the images. Beyond 4.10 Å the 108 far atoms' potentials differ from the model's by +0.003 V, with a scatter of 0.146 V. So E_corr = −0.156 − (−1)(0.003) = −0.154 eV.

E_defect − E_perfect = −1252.5532 − (−1256.1357) = 3.582 eV.

With the second sampling of k the same atoms gave this.

```
   1 F= -.12602741E+04 E0= -.12602741E+04  d E =-.108963E-26
```

There the difference is −1260.2740 − (−1263.8462) = 3.572 eV. The error bar is √(0.010² + 0.146² + 0.001²), which is rounded to 0.15 eV.

Against the pure elements, with E_F = 0, E_f = 3.582 + (−0.154) − (−14.594) + (−14.157) + (−1)(2.221) = 1.65 ± 0.15 eV. It becomes 1.65 − (−0.15) + (−1.36) = 0.43 eV when Se-rich and 1.65 − (−0.54) + (−1.78) = 0.40 eV when Se-poor.

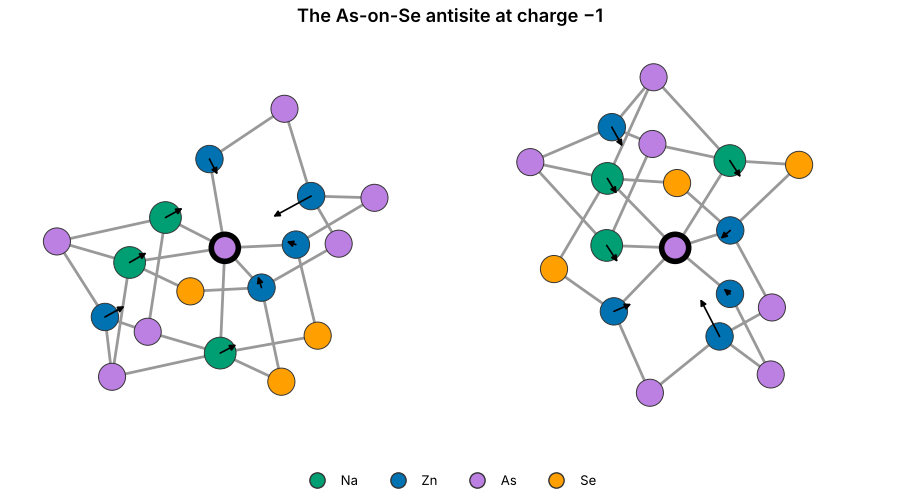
The relaxed atoms within 4.6 Å of the As-on-Se antisite at charge −1, in two views. The defect's own atom has a thick black ring. An arrow starts at an atom's new place and shows the move that brought it there, 4 times enlarged, where that is over 0.1 Å.

##### Its transition levels

Only charge −1 counts as a state of its own, so no level is found.

#### The Se vacancy, on site Se1

##### Charge +2

VASP printed this energy after each step of the relaxation, in eV, and then these last iterations.

```
   1 F= -.12422636E+04 E0= -.12422507E+04  d E =-.257950E-01
   1 F= -.12427360E+04 E0= -.12427234E+04  d E =-.124274E+04
   2 F= -.12429221E+04 E0= -.12429104E+04  d E =-.124292E+04
   3 F= -.12431271E+04 E0= -.12431164E+04  d E =-.124313E+04
   4 F= -.12431879E+04 E0= -.12431775E+04  d E =-.124319E+04
   5 F= -.12432101E+04 E0= -.12432001E+04  d E =-.124321E+04
   6 F= -.12431932E+04 E0= -.12431834E+04  d E =-.124319E+04
   7 F= -.12432110E+04 E0= -.12432013E+04  d E =-.124321E+04
   8 F= -.12426426E+04 E0= -.12426329E+04  d E =-.124264E+04
   9 F= -.12432061E+04 E0= -.12431964E+04  d E =-.124321E+04
  10 F= -.12425775E+04 E0= -.12425679E+04  d E =-.124258E+04
  11 F= -.12430927E+04 E0= -.12430828E+04  d E =-.124309E+04
  12 F= -.12424932E+04 E0= -.12424835E+04  d E =-.124249E+04
   1 F= -.12431305E+04 E0= -.12431205E+04  d E =-.199391E-01
   1 F= -.12431305E+04 E0= -.12431213E+04  d E =-.183288E-01
   1 F= -.12432256E+04 E0= -.12432160E+04  d E =-.124323E+04
   2 F= -.12423185E+04 E0= -.12423084E+04  d E =-.124232E+04
   3 F= -.12432178E+04 E0= -.12432080E+04  d E =-.124322E+04
   4 F= -.12432680E+04 E0= -.12432582E+04  d E =-.124327E+04
   5 F= -.12432263E+04 E0= -.12432166E+04  d E =-.124323E+04
   6 F= -.12432760E+04 E0= -.12432662E+04  d E =-.124328E+04
   7 F= -.12431642E+04 E0= -.12431544E+04  d E =-.124316E+04
   8 F= -.12432425E+04 E0= -.12432324E+04  d E =-.124324E+04
   9 F= -.12431078E+04 E0= -.12430978E+04  d E =-.124311E+04
  10 F= -.12432036E+04 E0= -.12431937E+04  d E =-.124320E+04
  11 F= -.12430392E+04 E0= -.12430292E+04  d E =-.124304E+04
  12 F= -.12431399E+04 E0= -.12431301E+04  d E =-.124314E+04
  13 F= -.12432056E+04 E0= -.12431958E+04  d E =-.124321E+04
   1 F= -.12432073E+04 E0= -.12431977E+04  d E =-.192721E-01
   1 F= -.12432812E+04 E0= -.12432753E+04  d E =-.117938E-01

       N       E                     dE             d eps       ncg     rms          rms(c)
...
DAV:  18    -0.124327879993E+04    0.16802E-03   -0.45981E-03   840   0.929E-02    0.305E-01
DAV:  19    -0.124328445170E+04   -0.56518E-02   -0.43870E-03   780   0.156E-01    0.666E-01
DAV:  20    -0.124327973127E+04    0.47204E-02   -0.91058E-04   840   0.126E-01    0.469E-01
DAV:  21    -0.124328234824E+04   -0.26170E-02   -0.71782E-04   795   0.508E-02    0.580E-01
DAV:  22    -0.124328146092E+04    0.88732E-03   -0.13082E-04   585   0.241E-02    0.559E-01
DAV:  23    -0.124328122432E+04    0.23660E-03   -0.27177E-05   570   0.146E-02
   1 F= -.12432812E+04 E0= -.12432753E+04  d E =-.117938E-01

  free  energy   TOTEN  =     -1243.28122432 eV
  energy  without entropy=    -1243.26943048  energy(sigma->0) =    -1243.27532740
```

It started from the perfect crystal's positions, slightly shaken. In 30 steps F fell by 1.02 eV, E0 ended at −1243.2753 eV, and the largest force ended at 0.162 eV/Å. Its electrons are even in number, and this run had no unpaired spins. The last 16 of those steps, a run of their own, and the second sampling of k took 170 min of wall time on 60 CPU cores.

Its atoms are Na 1 to 24, Zn 25 to 72, As 73 to 96 and Se 97 to 119. These are the relaxed atoms nearest to the defect, and any others that moved far.

| Atom | From the defect (Å) | Offset x, y, z (Å) | Moved (Å) |
|---|---|---|---|
| Zn25 | 3.19 | −2.59 −1.50 1.10 | 0.61 |
| Zn37 | 3.22 | −0.01 3.00 1.18 | 0.67 |
| Zn49 | 3.25 | 2.61 −1.52 1.20 | 0.71 |
| Na16 | 3.27 | 2.13 −1.23 −2.15 | 0.17 |
| Na4 | 3.33 | −2.19 −1.24 −2.18 | 0.24 |
| Na10 | 3.33 | −0.01 2.53 −2.17 | 0.22 |
| Zn38 | 4.03 | −2.01 1.19 3.29 | 0.02 |
| Zn50 | 4.06 | 0.05 −2.37 3.29 | 0.01 |
| Se108 | 4.07 | 4.06 0.01 −0.11 | 0.12 |
| Se102 | 4.07 | 2.05 3.52 −0.11 | 0.12 |
| As73 | 4.09 | −1.97 −1.17 3.39 | 0.09 |
| Zn62 | 4.09 | 2.09 1.18 3.31 | 0.03 |
| Se114 | 4.10 | 2.04 −3.55 −0.09 | 0.09 |
| As79 | 4.22 | 0.04 2.35 3.50 | 0.05 |

VASP's levels round the last filled one were these, in eV.

```
 k-point     1 :       0.1880   -0.1470   -0.4580
  band No.  band energies     occupation
    495       1.5882      2.00000
    496       1.8380      2.00000
    497       1.8538      2.00000
    498       2.0895      2.00000
    499       2.2297      1.98496
    500       2.2471      1.77074
    501       2.2805      0.24430
    502       3.2868      0.00000
    503       3.9388      0.00000
    504       4.0456      0.00000
    505       4.2897      0.00000
    506       4.3717      0.00000
```

The mean potential at the atoms differs from the perfect cell's so that +0.056 eV is added to each, and the perfect cell's highest filled level, 2.042 eV, is taken away. The shares are from VASP's projections on the atoms.

| Band | Level (eV) | Filling | Atoms spanned | Largest shares |
|---|---|---|---|---|
| 498 | 0.10 | 1.00 | 15.2 | As77 10%, As83 10%, As95 10% |
| 499 | 0.24 | 0.99 | 18.2 | As75 9%, As81 9%, As93 9% |
| 500 | 0.26 | 0.89 | 23.1 | As78 7%, As84 7%, As96 7% |
| 501 | 0.29 | 0.12 | 10 | Zn49 15%, Zn37 15%, Zn26 15% |
| 502 | 1.30 | 0.00 | 14 | Se114 13%, Zn49 11%, Se108 10% |
| 503 | 1.95 | 0.00 | 15.6 | Zn62 15%, Zn61 10%, Zn38 9% |
| 504 | 2.06 | 0.00 | 16.6 | Zn37 12%, Zn50 11%, Zn49 11% |

The defect, or an ion beside it, has taken one or more electrons from the host, each of which leaves a hole. The orbital that holds the hole, or part of it, spans 10 atoms and lies near the valence band's edge, so the hole has gone to the band. From this start the defect doesn't localise that carrier, so this isn't counted as a charge state of its own. The carrier is taken as free, which leaves out any weaker binding.

##### Charge +1

VASP printed this energy after each step of the relaxation, in eV, and then these last iterations.

```
   1 F= -.12404047E+04 E0= -.12403977E+04  d E =-.140041E-01  mag=     0.6081
   1 F= -.12407392E+04 E0= -.12407375E+04  d E =-.124074E+04  mag=     0.7293
   2 F= -.12409804E+04 E0= -.12409804E+04  d E =-.124098E+04  mag=     0.8385
   3 F= -.12409585E+04 E0= -.12409548E+04  d E =-.124096E+04  mag=     0.9526
   1 F= -.12407830E+04 E0= -.12407830E+04  d E =-.199830E-17  mag=    -0.9800
   1 F= -.12410020E+04 E0= -.12409983E+04  d E =-.726065E-02  mag=    -0.9654
   1 F= -.12410000E+04 E0= -.12410000E+04  d E =-.124383E-12  mag=    -0.9939
   1 F= -.12410251E+04 E0= -.12410251E+04  d E =-.364912E-11  mag=    -0.9741
   1 F= -.12410372E+04 E0= -.12410372E+04  d E =-.216860E-15  mag=    -1.0000
   1 F= -.12410432E+04 E0= -.12410432E+04  d E =-.537392E-11  mag=    -1.0000
   1 F= -.12410462E+04 E0= -.12410462E+04  d E =-.261685E-26  mag=    -0.9948
   1 F= -.12410536E+04 E0= -.12410536E+04  d E =-.537288E-21  mag=    -1.0000
   1 F= -.12410554E+04 E0= -.12410554E+04  d E =-.755759E-20  mag=    -1.0000

       N       E                     dE             d eps       ncg     rms          rms(c)
...
DAV:   8    -0.124105926297E+04    0.53431E-02   -0.94149E-03  2355   0.458E-01    0.102E-01
DAV:   9    -0.124105765739E+04    0.16056E-02   -0.93197E-03  2190   0.249E-01    0.882E-02
DAV:  10    -0.124105627368E+04    0.13837E-02   -0.27360E-03  2400   0.237E-01    0.538E-02
DAV:  11    -0.124105521727E+04    0.10564E-02   -0.23596E-03  2280   0.280E-01    0.316E-02
DAV:  12    -0.124105541708E+04   -0.19982E-03   -0.36582E-03  2010   0.112E-01    0.311E-02
DAV:  13    -0.124105544981E+04   -0.32722E-04   -0.53310E-04  1770   0.580E-02
   1 F= -.12410554E+04 E0= -.12410554E+04  d E =-.755759E-20  mag=    -1.0000

  free  energy   TOTEN  =     -1241.05544981 eV
  energy  without entropy=    -1241.05544981  energy(sigma->0) =    -1241.05544981
```

It has 1 electron more than the nominal charges would give. It started from the perfect crystal's positions, slightly shaken. In 13 steps F fell by 0.65 eV, E0 ended at −1241.0555 eV, and the largest force ended at 0.050 eV/Å. The cell's moment is −1.00 μB. The relaxation and the second sampling of k took 79 min of wall time on 60 CPU cores.

Its atoms are Na 1 to 24, Zn 25 to 72, As 73 to 96 and Se 97 to 119. These are the relaxed atoms nearest to the defect, and any others that moved far or hold much spin, with the moments that VASP found in their spheres.

| Atom | From the defect (Å) | Offset x, y, z (Å) | Moved (Å) | Moment (μB) |
|---|---|---|---|---|
| Zn25 | 2.84 | −2.29 −1.32 1.04 | 0.25 | −0.07 |
| Zn37 | 2.95 | −0.01 2.75 1.06 | 0.40 | −0.06 |
| Zn49 | 3.04 | 2.45 −1.42 1.10 | 0.50 | −0.05 |
| Na16 | 3.22 | 2.11 −1.23 −2.11 | 0.13 | 0.00 |
| Na10 | 3.23 | −0.01 2.44 −2.11 | 0.13 | 0.00 |
| Na4 | 3.25 | −2.15 −1.23 −2.11 | 0.17 | 0.00 |
| Zn38 | 4.02 | −2.01 1.18 3.28 | 0.01 | 0.00 |
| Zn50 | 4.05 | 0.04 −2.37 3.28 | 0.00 | 0.00 |
| Zn62 | 4.07 | 2.09 1.18 3.28 | 0.00 | 0.00 |
| Se114 | 4.09 | 2.05 −3.54 −0.08 | 0.08 | 0.00 |
| Se108 | 4.10 | −4.10 0.00 −0.07 | 0.07 | 0.00 |
| Se102 | 4.10 | 2.05 3.55 −0.07 | 0.07 | 0.01 |
| As73 | 4.15 | −2.00 −1.18 3.44 | 0.02 | 0.00 |
| As79 | 4.17 | 0.04 2.35 3.44 | 0.02 | 0.00 |

VASP's levels round the last filled one were these, in eV.

```
 spin component 1
 k-point     1 :       0.1880   -0.1470   -0.4580
  band No.  band energies     occupation
    495       1.6100      1.00000
    496       1.7276      1.00000
    497       1.7619      1.00000
    498       2.1254      1.00000
    499       2.1516      1.00000
    500       2.3163      1.00000
    501       2.6538      0.00000
    502       3.5665      0.00000
    503       3.9525      0.00000
    504       4.0515      0.00000
    505       4.2198      0.00000
    506       4.3347      0.00000
 spin component 2
 k-point     1 :       0.1880   -0.1470   -0.4580
  band No.  band energies     occupation
    496       1.7256      1.00000
    497       1.7607      1.00000
    498       2.0172      1.00000
    499       2.1254      1.00000
    500       2.1516      1.00000
    501       2.3163      1.00000
    502       3.4492      0.00000
    503       3.8918      0.00000
    504       3.9879      0.00000
    505       4.1850      0.00000
    506       4.2245      0.00000
    507       4.3074      0.00000
```

The mean potential at the atoms differs from the perfect cell's so that +0.058 eV is added to each, and the perfect cell's highest filled level, 2.042 eV, is taken away. The shares are from VASP's projections on the atoms.

| Spin | Band | Level (eV) | Filling | Atoms spanned | Largest shares |
|---|---|---|---|---|---|
| up | 498 | 0.14 | 1.00 | 13.2 | As77 12%, As83 12%, As95 12% |
| up | 499 | 0.17 | 1.00 | 9.6 | As75 14%, As81 14%, As93 14% |
| up | 500 | 0.33 | 1.00 | 12.3 | As78 12%, As84 12%, As96 12% |
| up | 501 | 0.67 | 0.00 | 9 | Zn25 18%, Zn37 17%, Zn49 16% |
| up | 502 | 1.58 | 0.00 | 14.2 | Zn61 12%, Zn49 11%, Se108 10% |
| up | 503 | 1.97 | 0.00 | 16 | Zn62 17%, Zn61 9%, Zn38 8% |
| up | 504 | 2.07 | 0.00 | 17.7 | Zn50 12%, Zn37 9%, Zn38 9% |
| down | 499 | 0.14 | 1.00 | 13.2 | As77 12%, As83 12%, As95 12% |
| down | 500 | 0.17 | 1.00 | 9.6 | As75 14%, As81 14%, As93 14% |
| down | 501 | 0.33 | 1.00 | 12.3 | As78 12%, As84 12%, As96 12% |
| down | 502 | 1.46 | 0.00 | 14.5 | Se102 10%, Se108 10%, Zn49 10% |
| down | 503 | 1.91 | 0.00 | 16.5 | Zn62 12%, Zn61 10%, Zn49 10% |
| down | 504 | 2.00 | 0.00 | 15.5 | Zn37 14%, Zn50 11%, Zn49 10% |

VASP's potentials at the atoms were these, in eV.

```
       1 -52.6372       2 -52.0694       3 -52.0876       4 -52.4945       5 -51.7241
       6 -51.9257       7 -52.5870       8 -52.0742       9 -52.0929      10 -52.5335
      11 -51.7240      12 -51.9249      13 -52.5861      14 -52.0749      15 -52.0948
      16 -52.5514      17 -51.7240      18 -51.9240      19 -52.5836      20 -52.0743
      21 -52.0572      22 -52.5096      23 -51.7239      24 -51.9269      25 -43.0822
      26 -43.1788      27 -42.7935      28 -42.5001      29 -42.4027      30 -42.1464
      31 -42.7903      32 -42.5712      33 -42.3414      34 -42.1117      35 -42.0011
      36 -42.2411      37 -43.1872      38 -43.1110      39 -42.7975      40 -42.5062
      41 -42.3971      42 -42.1462      43 -42.8363      44 -42.5701      45 -42.3414
      46 -42.1117      47 -42.0013      48 -42.2414      49 -43.2405      50 -43.1204
      51 -42.7968      52 -42.5061      53 -42.3983      54 -42.1469      55 -42.8332
      56 -42.5682      57 -42.3412      58 -42.1117      59 -42.0013      60 -42.2413
      61 -43.1574      62 -43.1459      63 -42.8005      64 -42.5069      65 -42.3998
      66 -42.1458      67 -42.8223      68 -42.5834      69 -42.3413      70 -42.1120
      71 -42.0011      72 -42.2410      73 -56.6093      74 -55.9395      75 -55.5626
      76 -55.9376      77 -55.5450      78 -55.4254      79 -56.6583      80 -55.9421
      81 -55.5556      82 -56.0058      83 -55.5448      84 -55.4253      85 -56.6777
      86 -55.9419      87 -55.5570      88 -56.0029      89 -55.5447      90 -55.4252
      91 -56.5562      92 -55.9459      93 -55.5587      94 -55.9923      95 -55.5449
      96 -55.4252      97 -60.3729      98 -59.9477      99 -60.3721     100 -59.9074
     101 -59.7911     102 -60.8552     103 -60.3784     104 -59.9470     105 -60.3719
     106 -59.9078     107 -59.7913     108 -60.8183     109 -60.3778     110 -59.9483
     111 -60.3684     112 -59.9075     113 -59.7911     114 -60.6638     115 -60.3813
     116 -59.9449     117 -60.3778     118 -59.9080     119 -59.7916
```

The point-charge model gives −0.156 eV for the images. Beyond 4.10 Å the 108 far atoms' potentials differ from the model's by +0.067 V, with a scatter of 0.098 V. So E_corr = −0.156 − (+1)(0.067) = −0.223 eV.

E_defect − E_perfect = −1241.0555 − (−1256.1357) = 15.080 eV.

With the second sampling of k the same atoms gave this.

```
   1 F= -.12483447E+04 E0= -.12483447E+04  d E =-.439581E-12  mag=    -0.9317
```

There the difference is −1248.3447 − (−1263.8462) = 15.501 eV. The error bar is √(0.421² + 0.098² + 0.001²), which is rounded to 0.43 eV.

Against the pure elements, with E_F = 0, E_f = 15.080 + (−0.223) + (−14.157) + (+1)(2.221) = 2.92 ± 0.43 eV. It becomes 2.92 + (−1.36) = 1.56 eV when Se-rich and 2.92 + (−1.78) = 1.14 eV when Se-poor.

##### Charge 0

VASP printed this energy after each step of the relaxation, in eV, and then these last iterations.

```
   1 F= -.12385801E+04 E0= -.12385801E+04  d E =-.529743E-11
   1 F= -.12387273E+04 E0= -.12387273E+04  d E =-.123873E+04
   2 F= -.12387634E+04 E0= -.12387634E+04  d E =-.123876E+04
   3 F= -.12387750E+04 E0= -.12387750E+04  d E =-.123877E+04
   4 F= -.12387838E+04 E0= -.12387838E+04  d E =-.123878E+04
   5 F= -.12387907E+04 E0= -.12387907E+04  d E =-.123879E+04
   6 F= -.12387980E+04 E0= -.12387980E+04  d E =-.123880E+04
   7 F= -.12388044E+04 E0= -.12388044E+04  d E =-.123880E+04
   8 F= -.12388031E+04 E0= -.12388031E+04  d E =-.123880E+04
   9 F= -.12388112E+04 E0= -.12388112E+04  d E =-.123881E+04
  10 F= -.12388128E+04 E0= -.12388128E+04  d E =-.123881E+04
  11 F= -.12388189E+04 E0= -.12388189E+04  d E =-.123882E+04
  12 F= -.12388141E+04 E0= -.12388141E+04  d E =-.123881E+04
  13 F= -.12388226E+04 E0= -.12388226E+04  d E =-.123882E+04
  14 F= -.12388238E+04 E0= -.12388238E+04  d E =-.123882E+04
   1 F= -.12388249E+04 E0= -.12388249E+04  d E =-.120730E-28
   1 F= -.12387696E+04 E0= -.12387696E+04  d E =-.607299E-34
   1 F= -.12388228E+04 E0= -.12388228E+04  d E =-.629546E-28

       N       E                     dE             d eps       ncg     rms          rms(c)
DAV:   1    -0.123882278928E+04   -0.12388E+04   -0.25647E-03   915   0.229E-01    0.352E-02
DAV:   2    -0.123882280224E+04   -0.12962E-04   -0.54986E-04   750   0.608E-02    0.407E-02
DAV:   3    -0.123882283386E+04   -0.31622E-04   -0.18890E-04   630   0.300E-02    0.408E-02
DAV:   4    -0.123882283728E+04   -0.34184E-05   -0.28904E-05   615   0.111E-02
   1 F= -.12388228E+04 E0= -.12388228E+04  d E =-.629546E-28

  free  energy   TOTEN  =     -1238.82283728 eV
  energy  without entropy=    -1238.82283728  energy(sigma->0) =    -1238.82283728
```

It has 2 electrons more than the nominal charges would give. It started from PET-MAD's structure, slightly shaken. In 18 steps F fell by 0.24 eV, E0 ended at −1238.8228 eV, and the largest force ended at 0.087 eV/Å. Its electrons are even in number, and this run had no unpaired spins. The relaxation and the second sampling of k took 42 min of wall time on 60 CPU cores.

Its atoms are Na 1 to 24, Zn 25 to 72, As 73 to 96 and Se 97 to 119. These are the relaxed atoms nearest to the defect, and any others that moved far.

| Atom | From the defect (Å) | Offset x, y, z (Å) | Moved (Å) |
|---|---|---|---|
| Na16 | 3.16 | 2.12 −1.24 −2.00 | 0.09 |
| Na4 | 3.22 | −2.17 −1.23 −2.03 | 0.15 |
| Na10 | 3.23 | −0.06 2.52 −2.02 | 0.16 |
| Zn25 | 3.45 | −2.83 −1.62 1.12 | 0.88 |
| Zn49 | 3.48 | 2.79 −1.62 1.29 | 0.93 |
| Zn37 | 3.48 | −0.03 3.24 1.26 | 0.93 |
| Zn38 | 3.91 | −1.98 1.23 3.14 | 0.15 |
| Zn50 | 3.91 | 0.08 −2.32 3.14 | 0.14 |
| Zn62 | 4.02 | 2.07 1.19 3.23 | 0.05 |
| As73 | 4.02 | −1.93 −1.11 3.35 | 0.15 |
| Se108 | 4.05 | 4.04 0.07 −0.22 | 0.23 |
| Se102 | 4.06 | 2.06 3.49 −0.24 | 0.24 |
| Se114 | 4.07 | 1.97 −3.56 −0.12 | 0.14 |
| As79 | 4.31 | 0.04 2.37 3.60 | 0.15 |

These pairs are much closer than any of their kind in the perfect crystal: Zn–Zn at 2.53 Å, Zn–Zn at 2.55 Å, Zn–Zn at 2.57 Å and Zn–Zn at 2.57 Å.

VASP's levels round the last filled one were these, in eV.

```
 k-point     1 :       0.1880   -0.1470   -0.4580
  band No.  band energies     occupation
    496       1.7705      2.00000
    497       1.7907      2.00000
    498       1.9088      2.00000
    499       1.9241      2.00000
    500       1.9729      2.00000
    501       2.5320      2.00000
    502       3.9641      0.00000
    503       4.2289      0.00000
    504       4.3437      0.00000
    505       4.3881      0.00000
    506       4.4131      0.00000
    507       4.4626      0.00000
```

The mean potential at the atoms differs from the perfect cell's so that +0.063 eV is added to each, and the perfect cell's highest filled level, 2.042 eV, is taken away. The shares are from VASP's projections on the atoms.

| Band | Level (eV) | Filling | Atoms spanned | Largest shares |
|---|---|---|---|---|
| 501 | 0.55 | 1.00 | 11.1 | Zn49 14%, Zn37 14%, Zn25 13% |
| 502 | 1.98 | 0.00 | 26.3 | Zn43 7%, Zn55 7%, Se114 6% |

E_defect − E_perfect = −1238.8228 − (−1256.1357) = 17.313 eV.

With the second sampling of k the same atoms gave this.

```
   1 F= -.12459768E+04 E0= -.12459768E+04  d E =-.103586E-29
```

There the difference is −1245.9768 − (−1263.8462) = 17.869 eV. The error bar is √(0.557² + 0.004²), which is rounded to 0.56 eV.

Against the pure elements, with E_F = 0, E_f = 17.313 + (−14.157) = 3.16 ± 0.56 eV. It becomes 3.16 + (−1.36) = 1.79 eV when Se-rich and 3.16 + (−1.78) = 1.37 eV when Se-poor.

##### Its transition levels

Its lowest states cross where E_F = (3.16 − (2.92))/1 = 0.23 eV, from +1 to 0.

#### The Se interstitial, from void 6

##### Charge 0, from the atoms of charge −1

VASP printed this energy after each step of the relaxation, in eV, and then these last iterations.

```
   1 F= -.12688384E+04 E0= -.12688384E+04  d E =-.127558E-11
   1 F= -.12694616E+04 E0= -.12694616E+04  d E =-.126946E+04
   2 F= -.12693643E+04 E0= -.12693643E+04  d E =-.126936E+04
   3 F= -.12695999E+04 E0= -.12695999E+04  d E =-.126960E+04
   4 F= -.12696432E+04 E0= -.12696432E+04  d E =-.126964E+04
   5 F= -.12696636E+04 E0= -.12696636E+04  d E =-.126966E+04
   6 F= -.12696720E+04 E0= -.12696720E+04  d E =-.126967E+04
   7 F= -.12696775E+04 E0= -.12696775E+04  d E =-.126968E+04
   8 F= -.12696822E+04 E0= -.12696822E+04  d E =-.126968E+04
   9 F= -.12696857E+04 E0= -.12696857E+04  d E =-.126969E+04
  10 F= -.12696884E+04 E0= -.12696884E+04  d E =-.126969E+04
  11 F= -.12696921E+04 E0= -.12696921E+04  d E =-.126969E+04
  12 F= -.12696935E+04 E0= -.12696935E+04  d E =-.126969E+04
  13 F= -.12696943E+04 E0= -.12696943E+04  d E =-.126969E+04
  14 F= -.12696953E+04 E0= -.12696953E+04  d E =-.126970E+04
  15 F= -.12696955E+04 E0= -.12696955E+04  d E =-.126970E+04
   1 F= -.12696958E+04 E0= -.12696958E+04  d E =-.425989E-11

       N       E                     dE             d eps       ncg     rms          rms(c)
DAV:   1    -0.126970053488E+04   -0.12697E+04   -0.52859E-01  1500   0.239E+00    0.423E-01
DAV:   2    -0.126969744250E+04    0.30924E-02   -0.67849E-02  1335   0.101E+00    0.250E-01
DAV:   3    -0.126969524138E+04    0.22011E-02   -0.16363E-02  1380   0.532E-01    0.156E-01
DAV:   4    -0.126969553254E+04   -0.29116E-03   -0.11182E-02  1110   0.297E-01    0.916E-02
DAV:   5    -0.126969575097E+04   -0.21843E-03   -0.33046E-03  1035   0.151E-01    0.589E-02
DAV:   6    -0.126969575756E+04   -0.65893E-05   -0.41105E-04   810   0.788E-02
   1 F= -.12696958E+04 E0= -.12696958E+04  d E =-.425989E-11

  free  energy   TOTEN  =     -1269.69575756 eV
  energy  without entropy=    -1269.69575756  energy(sigma->0) =    -1269.69575756
```

It has 2 holes more than the nominal charges would give. It started from an earlier relaxed structure of charge −1, whose atoms had ended in other places. In 17 steps F fell by 0.86 eV, E0 ended at −1269.6958 eV, and the largest force ended at 0.014 eV/Å. Its electrons are even in number, and this run had no unpaired spins. The relaxation and the second sampling of k took 19 min of wall time on 60 CPU cores.

Its atoms are Na 1 to 24, Zn 25 to 72, As 73 to 96 and Se 97 to 121. These are the relaxed atoms nearest to the defect, and any others that moved far.

| Atom | From the defect (Å) | Offset x, y, z (Å) | Moved (Å) |
|---|---|---|---|
| Se121 (the defect's) | 0.00 | 0.00 0.00 0.00 |  |
| As76 | 2.47 | −0.68 −0.45 −2.33 | 1.06 |
| Zn44 | 2.59 | −0.38 1.95 −1.66 | 0.49 |
| Zn56 | 2.67 | 1.53 −1.35 −1.72 | 0.45 |
| Na4 | 2.68 | 2.25 1.26 0.73 | 0.44 |
| Na16 | 2.80 | −2.59 0.92 0.50 | 0.50 |
| Na10 | 2.82 | −0.45 −2.74 0.51 | 0.47 |
| Se109 | 3.61 | 0.01 2.36 2.72 | 0.31 |
| Se115 | 3.62 | −2.15 −1.26 2.63 | 0.19 |
| Se103 | 3.63 | 2.08 −1.22 2.72 | 0.31 |
| Zn32 | 3.77 | −2.74 −1.61 −2.03 | 0.70 |
| As82 | 3.92 | 1.65 3.18 −1.59 | 0.42 |
| As88 | 3.95 | 3.60 −0.19 −1.61 | 0.41 |
| Zn49 | 4.24 | −2.04 1.11 3.55 | 0.19 |
| Na22 | 4.54 | −0.36 4.49 0.61 | 0.36 |
| Zn31 | 4.56 | 0.10 0.05 −4.56 | 0.62 |
| Zn68 | 4.85 | 3.79 2.17 −2.11 | 0.33 |
| Se106 | 5.77 | −0.12 2.40 −5.25 | 0.32 |
| Se112 | 5.78 | 2.02 −1.33 −5.25 | 0.31 |
| Zn61 | 6.00 | −0.02 4.70 3.73 | 0.32 |
| As91 | 7.80 | 0.03 4.70 6.22 | 0.33 |

These pairs are much closer than any of their kind in the perfect crystal: As–Se at 2.47 Å, Na–Na at 3.37 Å and Na–Na at 3.41 Å.

VASP's levels round the last filled one were these, in eV.

```
 k-point     1 :       0.1880   -0.1470   -0.4580
  band No.  band energies     occupation
    502       1.8338      2.00000
    503       1.8818      2.00000
    504       1.9600      2.00000
    505       1.9691      2.00000
    506       2.0212      2.00000
    507       2.0564      2.00000
    508       4.0458      0.00000
    509       4.3508      0.00000
    510       4.4205      0.00000
    511       4.5272      0.00000
    512       4.5471      0.00000
    513       4.5798      0.00000
```

The mean potential at the atoms differs from the perfect cell's so that −0.065 eV is added to each, and the perfect cell's highest filled level, 2.042 eV, is taken away. The shares are from VASP's projections on the atoms.

| Band | Level (eV) | Filling | Atoms spanned | Largest shares |
|---|---|---|---|---|
| 507 | −0.05 | 1.00 | 19.3 | As78 8%, As84 8%, As96 8% |
| 508 | 1.94 | 0.00 | 8.6 | Se121 21%, Zn31 16%, As76 15% |

E_defect − E_perfect = −1269.6958 − (−1256.1357) = −13.560 eV.

With the second sampling of k the same atoms gave this.

```
   1 F= -.12768030E+04 E0= -.12768030E+04  d E =-.663177E-30
```

There the difference is −1276.8030 − (−1263.8462) = −12.957 eV. The error bar is √(0.603² + 0.001²), which is rounded to 0.61 eV.

Against the pure elements, with E_F = 0, E_f = −13.560 − (−14.157) = 0.60 ± 0.61 eV. It becomes 0.60 − (−1.36) = 1.96 eV when Se-rich and 0.60 − (−1.78) = 2.38 eV when Se-poor.

##### Charge 0, another start

VASP printed this energy after each step of the relaxation, in eV, and then these last iterations.

```
   1 F= -.12691660E+04 E0= -.12691660E+04  d E =-.138413E-28  mag=     0.0116
   1 F= -.12694107E+04 E0= -.12694107E+04  d E =-.126941E+04  mag=    -0.0002
   2 F= -.12695480E+04 E0= -.12695480E+04  d E =-.126955E+04  mag=    -0.0005
   3 F= -.12694348E+04 E0= -.12694348E+04  d E =-.126943E+04  mag=    -0.0004
   4 F= -.12688190E+04 E0= -.12688190E+04  d E =-.126882E+04  mag=     0.0005
   5 F= -.12694429E+04 E0= -.12694429E+04  d E =-.126944E+04  mag=     0.0005
   6 F= -.12694989E+04 E0= -.12694989E+04  d E =-.126950E+04  mag=     0.0001
   7 F= -.12695740E+04 E0= -.12695740E+04  d E =-.126957E+04  mag=     0.0000
   8 F= -.12696146E+04 E0= -.12696146E+04  d E =-.126961E+04  mag=     0.0001
   9 F= -.12696355E+04 E0= -.12696355E+04  d E =-.126964E+04  mag=     0.0001
  10 F= -.12696475E+04 E0= -.12696475E+04  d E =-.126965E+04  mag=     0.0000
  11 F= -.12696522E+04 E0= -.12696522E+04  d E =-.126965E+04  mag=    -0.0000
  12 F= -.12696571E+04 E0= -.12696571E+04  d E =-.126966E+04  mag=    -0.0000
  13 F= -.12696610E+04 E0= -.12696610E+04  d E =-.126966E+04  mag=     0.0000
  14 F= -.12696655E+04 E0= -.12696655E+04  d E =-.126967E+04  mag=     0.0000
  15 F= -.12696643E+04 E0= -.12696643E+04  d E =-.126966E+04  mag=    -0.0000
  16 F= -.12696706E+04 E0= -.12696706E+04  d E =-.126967E+04  mag=    -0.0000
  17 F= -.12696713E+04 E0= -.12696713E+04  d E =-.126967E+04  mag=    -0.0000
   1 F= -.12696730E+04 E0= -.12696730E+04  d E =-.346850E-35  mag=     0.0000

       N       E                     dE             d eps       ncg     rms          rms(c)
...
DAV:   4    -0.126967406595E+04    0.78486E-02   -0.40050E-02  2940   0.936E-01    0.144E-01
DAV:   5    -0.126967569945E+04   -0.16335E-02   -0.32078E-02  2100   0.369E-01    0.163E-01
DAV:   6    -0.126967538303E+04    0.31641E-03   -0.46504E-03  2160   0.179E-01    0.119E-01
DAV:   7    -0.126967395228E+04    0.14308E-02   -0.76369E-04  1710   0.325E-01    0.563E-02
DAV:   8    -0.126967314515E+04    0.80713E-03   -0.24088E-03  1920   0.295E-01    0.476E-02
DAV:   9    -0.126967304910E+04    0.96056E-04   -0.22373E-03  2250   0.177E-01
   1 F= -.12696730E+04 E0= -.12696730E+04  d E =-.346850E-35  mag=     0.0000

  free  energy   TOTEN  =     -1269.67304910 eV
  energy  without entropy=    -1269.67304910  energy(sigma->0) =    -1269.67304910
```

It has 2 holes more than the nominal charges would give. It started from PET-MAD's structure, slightly shaken. In 19 steps F fell by 0.51 eV, E0 ended at −1269.6731 eV, and the largest force ended at 0.023 eV/Å. The cell's moment is 0.00 μB. The relaxation and the second sampling of k took 32 min of wall time on 60 CPU cores.

Its atoms are Na 1 to 24, Zn 25 to 72, As 73 to 96 and Se 97 to 121. These are the relaxed atoms nearest to the defect, and any others that moved far or hold much spin, with the moments that VASP found in their spheres.

| Atom | From the defect (Å) | Offset x, y, z (Å) | Moved (Å) | Moment (μB) |
|---|---|---|---|---|
| Se121 (the defect's) | 0.00 | 0.00 0.00 0.00 |  | 0.00 |
| As76 | 2.41 | −0.23 −0.86 −2.24 | 0.92 | 0.00 |
| Zn44 | 2.47 | −0.14 1.69 −1.79 | 0.46 | 0.00 |
| Na4 | 2.68 | 2.45 0.89 0.62 | 0.48 | 0.00 |
| Na16 | 2.71 | −2.53 0.85 0.47 | 0.50 | 0.00 |
| Na10 | 2.86 | −0.07 −2.83 0.43 | 0.23 | 0.00 |
| Se109 | 3.38 | 0.02 2.09 2.66 | 0.28 | 0.00 |
| Zn56 | 3.48 | 1.99 −1.75 −2.25 | 0.43 | 0.00 |
| Se115 | 3.64 | −2.11 −1.52 2.55 | 0.19 | 0.00 |
| Zn32 | 3.67 | −2.41 −1.80 −2.10 | 0.52 | 0.00 |
| Se103 | 3.69 | 2.12 −1.51 2.62 | 0.27 | 0.00 |
| As82 | 3.89 | 1.87 2.96 −1.68 | 0.38 | 0.00 |
| As94 | 4.08 | −2.14 2.99 −1.77 | 0.36 | 0.00 |
| Zn49 | 4.13 | −2.04 0.85 3.49 | 0.15 | 0.00 |
| Na22 | 4.26 | −0.08 4.23 0.52 | 0.30 | 0.00 |
| Zn31 | 4.49 | 0.05 0.00 −4.49 | 0.51 | 0.00 |
| Zn68 | 4.95 | 3.97 1.93 −2.24 | 0.36 | 0.00 |
| Se106 | 5.82 | 0.01 2.27 −5.36 | 0.37 | 0.00 |
| As91 | 7.58 | 0.03 4.45 6.14 | 0.30 | 0.00 |

These pairs are much closer than any of their kind in the perfect crystal: As–Se at 2.41 Å and Na–Na at 3.22 Å.

VASP's levels round the last filled one were these, in eV. The second spin's were the same.

```
 spin component 1
 k-point     1 :       0.1880   -0.1470   -0.4580
  band No.  band energies     occupation
    502       1.8744      1.00000
    503       1.9014      1.00000
    504       1.9446      1.00000
    505       1.9664      1.00000
    506       2.0314      1.00000
    507       2.0756      1.00000
    508       4.1252      0.00000
    509       4.3694      0.00000
    510       4.4475      0.00000
    511       4.5120      0.00000
    512       4.5498      0.00000
    513       4.5955      0.00000
```

The mean potential at the atoms differs from the perfect cell's so that −0.065 eV is added to each, and the perfect cell's highest filled level, 2.042 eV, is taken away. The shares are from VASP's projections on the atoms.

| Band | Level (eV) | Filling | Atoms spanned | Largest shares |
|---|---|---|---|---|
| 507 | −0.03 | 1.00 | 18.2 | As78 8%, As84 8%, As96 8% |
| 508 | 2.02 | 0.00 | 11.3 | Se121 17%, Zn31 16%, Se100 11% |

E_defect − E_perfect = −1269.6731 − (−1256.1357) = −13.537 eV.

With the second sampling of k the same atoms gave this.

```
   1 F= -.12770008E+04 E0= -.12770008E+04  d E =-.239386E-14  mag=     0.0167
```

There the difference is −1277.0008 − (−1263.8462) = −13.155 eV. The error bar is √(0.383² + 0.001²), which is rounded to 0.38 eV.

Against the pure elements, with E_F = 0, E_f = −13.537 − (−14.157) = 0.62 ± 0.38 eV. It becomes 0.62 − (−1.36) = 1.98 eV when Se-rich and 0.62 − (−1.78) = 2.40 eV when Se-poor. The first start shown for this charge has a formation energy lower by 0.023 eV, and that one counts.

##### Charge −1, from the atoms of charge 0

VASP printed this energy after each step of the relaxation, in eV, and then these last iterations.

```
   1 F= -.12654270E+04 E0= -.12654252E+04  d E =-.354441E-02  mag=     0.8609
   1 F= -.12654974E+04 E0= -.12654961E+04  d E =-.126550E+04  mag=     0.9800
   2 F= -.12656034E+04 E0= -.12656020E+04  d E =-.126560E+04  mag=     0.9795
   3 F= -.12656215E+04 E0= -.12656215E+04  d E =-.126562E+04  mag=     0.9998
   4 F= -.12657513E+04 E0= -.12657513E+04  d E =-.126575E+04  mag=     0.9968
   5 F= -.12658038E+04 E0= -.12658038E+04  d E =-.126580E+04  mag=     0.9993
   6 F= -.12658401E+04 E0= -.12658401E+04  d E =-.126584E+04  mag=     1.0047
   7 F= -.12658546E+04 E0= -.12658546E+04  d E =-.126585E+04  mag=     1.0014
   8 F= -.12658619E+04 E0= -.12658619E+04  d E =-.126586E+04  mag=     0.9970
   9 F= -.12658723E+04 E0= -.12658723E+04  d E =-.126587E+04  mag=     0.9974
  10 F= -.12658765E+04 E0= -.12658765E+04  d E =-.126588E+04  mag=     1.0045
  11 F= -.12658847E+04 E0= -.12658847E+04  d E =-.126588E+04  mag=     1.0002
  12 F= -.12658855E+04 E0= -.12658855E+04  d E =-.126589E+04  mag=     0.9977
  13 F= -.12658912E+04 E0= -.12658912E+04  d E =-.126589E+04  mag=     1.0008
  14 F= -.12658933E+04 E0= -.12658933E+04  d E =-.126589E+04  mag=     1.0005
  15 F= -.12658955E+04 E0= -.12658955E+04  d E =-.126590E+04  mag=     0.9989
  16 F= -.12658952E+04 E0= -.12658952E+04  d E =-.126590E+04  mag=     0.9998
  17 F= -.12659014E+04 E0= -.12659014E+04  d E =-.126590E+04  mag=     0.9987
  18 F= -.12659071E+04 E0= -.12659071E+04  d E =-.126591E+04  mag=     0.9979
  19 F= -.12659200E+04 E0= -.12659200E+04  d E =-.126592E+04  mag=     0.9997
  20 F= -.12658924E+04 E0= -.12658924E+04  d E =-.126589E+04  mag=     1.0066
  21 F= -.12659389E+04 E0= -.12659389E+04  d E =-.126594E+04  mag=     1.0001
  22 F= -.12659482E+04 E0= -.12659482E+04  d E =-.126595E+04  mag=     0.9999
  23 F= -.12659260E+04 E0= -.12659260E+04  d E =-.126593E+04  mag=     1.0018
  24 F= -.12659582E+04 E0= -.12659582E+04  d E =-.126596E+04  mag=     0.9999
  25 F= -.12659632E+04 E0= -.12659632E+04  d E =-.126596E+04  mag=     0.9990
  26 F= -.12659664E+04 E0= -.12659664E+04  d E =-.126597E+04  mag=     1.0003
  27 F= -.12659698E+04 E0= -.12659698E+04  d E =-.126597E+04  mag=     0.9996
  28 F= -.12659704E+04 E0= -.12659704E+04  d E =-.126597E+04  mag=     0.9994
   1 F= -.12659720E+04 E0= -.12659720E+04  d E =-.195032E-30  mag=     1.0000

       N       E                     dE             d eps       ncg     rms          rms(c)
...
DAV:   4    -0.126597375166E+04    0.42801E-02   -0.42810E-02  2745   0.663E-01    0.154E-01
DAV:   5    -0.126597431429E+04   -0.56264E-03   -0.20368E-02  2100   0.237E-01    0.153E-01
DAV:   6    -0.126597336823E+04    0.94607E-03   -0.21374E-03  1980   0.172E-01    0.842E-02
DAV:   7    -0.126597246316E+04    0.90507E-03   -0.15890E-03  1935   0.127E-01    0.393E-02
DAV:   8    -0.126597204124E+04    0.42192E-03   -0.11769E-03  1815   0.112E-01    0.429E-02
DAV:   9    -0.126597200434E+04    0.36900E-04   -0.11974E-03  1590   0.561E-02
   1 F= -.12659720E+04 E0= -.12659720E+04  d E =-.195032E-30  mag=     1.0000

  free  energy   TOTEN  =     -1265.97200434 eV
  energy  without entropy=    -1265.97200434  energy(sigma->0) =    -1265.97200434
```

It has 1 hole more than the nominal charges would give. It started from an earlier relaxed structure of charge 0, whose atoms had ended in other places. In 30 steps F fell by 0.55 eV, E0 ended at −1265.9720 eV, and the largest force ended at 0.042 eV/Å. The cell's moment is 1.00 μB. The relaxation and the second sampling of k took 46 min of wall time on 60 CPU cores.

Its atoms are Na 1 to 24, Zn 25 to 72, As 73 to 96 and Se 97 to 121. These are the relaxed atoms nearest to the defect, and any others that moved far or hold much spin, with the moments that VASP found in their spheres.

| Atom | From the defect (Å) | Offset x, y, z (Å) | Moved (Å) | Moment (μB) |
|---|---|---|---|---|
| Se121 (the defect's) | 0.00 | 0.00 0.00 0.00 |  | 0.24 |
| Zn44 | 2.62 | −0.39 1.84 −1.82 | 0.59 | 0.02 |
| Zn56 | 2.62 | 1.40 −1.25 −1.83 | 0.60 | 0.02 |
| Na4 | 2.64 | 2.28 1.28 0.37 | 0.53 | 0.00 |
| Na16 | 2.77 | −2.63 0.87 0.09 | 0.44 | 0.00 |
| Na10 | 2.78 | −0.52 −2.73 0.10 | 0.42 | 0.00 |
| As76 | 2.87 | −0.64 −0.37 −2.78 | 1.05 | 0.17 |
| Se109 | 3.47 | −0.02 2.39 2.52 | 0.47 | 0.01 |
| Se115 | 3.49 | −2.20 −1.29 2.38 | 0.27 | 0.00 |
| Se103 | 3.51 | 2.09 −1.25 2.53 | 0.48 | 0.01 |
| Zn32 | 3.82 | −2.65 −1.53 −2.29 | 0.46 | 0.00 |
| Zn49 | 3.98 | −2.08 1.11 3.21 | 0.23 | 0.00 |
| Zn37 | 3.99 | −0.07 −2.36 3.21 | 0.25 | 0.00 |
| As82 | 4.07 | 1.61 3.20 −1.92 | 0.33 | 0.00 |
| Zn25 | 4.08 | 1.97 1.12 3.39 | 0.34 | 0.00 |
| As88 | 4.08 | 3.58 −0.21 −1.95 | 0.34 | 0.00 |
| Zn31 | 5.03 | −0.10 −0.07 −5.03 | 0.73 | 0.08 |
| Zn61 | 5.85 | −0.03 4.68 3.51 | 0.46 | 0.01 |
| Se106 | 6.11 | −0.24 2.34 −5.64 | 0.37 | 0.01 |
| Se112 | 6.12 | 1.90 −1.38 −5.65 | 0.37 | 0.01 |
| Se100 | 6.22 | −2.38 −1.37 −5.58 | 0.34 | 0.06 |
| As73 | 6.34 | 2.00 1.11 5.91 | 0.36 | 0.00 |
| As91 | 7.63 | −0.07 4.65 6.05 | 0.49 | 0.00 |

These pairs are much closer than any of their kind in the perfect crystal: As–Se at 2.87 Å, Na–Na at 3.32 Å and Na–Na at 3.35 Å.

VASP's levels round the last filled one were these, in eV.

```
 spin component 1
 k-point     1 :       0.1880   -0.1470   -0.4580
  band No.  band energies     occupation
    503       2.0020      1.00000
    504       2.0346      1.00000
    505       2.0921      1.00000
    506       2.2235      1.00000
    507       2.6428      1.00000
    508       3.4081      1.00000
    509       4.0060      0.00000
    510       4.2103      0.00000
    511       4.2516      0.00000
    512       4.2803      0.00000
    513       4.3774      0.00000
    514       4.4794      0.00000
 spin component 2
 k-point     1 :       0.1880   -0.1470   -0.4580
  band No.  band energies     occupation
    502       1.8221      1.00000
    503       2.0353      1.00000
    504       2.0781      1.00000
    505       2.0999      1.00000
    506       2.3064      1.00000
    507       2.6701      1.00000
    508       4.0037      0.00000
    509       4.0829      0.00000
    510       4.2126      0.00000
    511       4.2522      0.00000
    512       4.2819      0.00000
    513       4.3780      0.00000
```

The mean potential at the atoms differs from the perfect cell's so that −0.052 eV is added to each, and the perfect cell's highest filled level, 2.042 eV, is taken away. The shares are from VASP's projections on the atoms.

| Spin | Band | Level (eV) | Filling | Atoms spanned | Largest shares |
|---|---|---|---|---|---|
| up | 506 | 0.13 | 1.00 | 8 | As76 24%, Se121 21%, Zn56 8% |
| up | 507 | 0.55 | 1.00 | 8.6 | As94 20%, As88 15%, As82 13% |
| up | 508 | 1.31 | 1.00 | 5.4 | Se121 31%, As76 24%, Zn31 12% |
| up | 509 | 1.91 | 0.00 | 23.4 | Zn45 7%, Zn57 7%, Zn69 7% |
| down | 506 | 0.21 | 1.00 | 7.4 | As76 25%, Se121 22%, Zn56 9% |
| down | 507 | 0.58 | 1.00 | 8.8 | As94 19%, As88 15%, As82 13% |
| down | 508 | 1.91 | 0.00 | 24.8 | Zn33 7%, Zn45 7%, Zn69 7% |
| down | 509 | 1.99 | 0.00 | 6.5 | Se121 29%, As76 21%, Zn31 13% |

VASP's potentials at the atoms were these, in eV.

```
       1 -52.1661       2 -52.3915       3 -51.7571       4 -51.2565       5 -52.3138
       6 -52.2593       7 -52.1112       8 -52.3985       9 -51.7658      10 -51.4369
      11 -52.3069      12 -52.2541      13 -52.1101      14 -52.3977      15 -51.7716
      16 -51.4433      17 -52.3060      18 -52.2570      19 -52.1359      20 -52.3921
      21 -51.3816      22 -51.6549      23 -52.3117      24 -52.2747      25 -41.9578
      26 -42.2199      27 -42.8792      28 -42.6248      29 -42.4520      30 -42.2406
      31 -41.8371      32 -41.5892      33 -43.0046      34 -42.7852      35 -42.6694
      36 -42.9295      37 -41.8866      38 -42.1994      39 -42.8923      40 -42.6181
      41 -42.4533      42 -42.2313      43 -41.9320      44 -41.3598      45 -43.0061
      46 -42.7852      47 -42.6785      48 -42.9387      49 -41.8867      50 -42.1985
      51 -42.8918      52 -42.6172      53 -42.4477      54 -42.2363      55 -41.9176
      56 -41.3621      57 -43.0062      58 -42.7851      59 -42.6793      60 -42.9378
      61 -41.7831      62 -42.1893      63 -42.8686      64 -42.6207      65 -42.4518
      66 -42.2789      67 -41.7968      68 -41.6121      69 -43.0050      70 -42.7856
      71 -42.6704      72 -42.9266      73 -55.5843      74 -56.0117      75 -55.6624
      76 -54.9809      77 -56.1747      78 -56.0631      79 -55.5498      80 -56.0164
      81 -55.6476      82 -55.1353      83 -56.1773      84 -56.0594      85 -55.5536
      86 -56.0159      87 -55.6502      88 -55.1158      89 -56.1773      90 -56.0598
      91 -55.5509      92 -56.0066      93 -55.6463      94 -55.0191      95 -56.1750
      96 -56.0631      97 -59.4125      98 -60.4423      99 -59.9865     100 -59.3410
     101 -60.5366     102 -60.4721     103 -59.2037     104 -60.4093     105 -59.9924
     106 -59.4226     107 -60.5375     108 -60.4578     109 -59.2139     110 -60.4069
     111 -59.9861     112 -59.4149     113 -60.5375     114 -60.4570     115 -59.2746
     116 -60.4217     117 -59.9914     118 -59.4492     119 -60.5375     120 -60.4684
     121 -58.7114
```

The point-charge model gives −0.156 eV for the images. Beyond 4.10 Å the 105 far atoms' potentials differ from the model's by −0.093 V, with a scatter of 0.129 V. So E_corr = −0.156 − (−1)(−0.093) = −0.249 eV.

E_defect − E_perfect = −1265.9720 − (−1256.1357) = −9.836 eV.

With the second sampling of k the same atoms gave this.

```
   1 F= -.12730721E+04 E0= -.12730721E+04  d E =-.127809E-13  mag=     0.9857
```

There the difference is −1273.0721 − (−1263.8462) = −9.226 eV. The error bar is √(0.610² + 0.129² + 0.002²), which is rounded to 0.63 eV.

Against the pure elements, with E_F = 0, E_f = −9.836 + (−0.249) − (−14.157) + (−1)(2.221) = 1.85 ± 0.63 eV. It becomes 1.85 − (−1.36) = 3.21 eV when Se-rich and 1.85 − (−1.78) = 3.63 eV when Se-poor.

Another start ended at nearly the same energy, in 32 min of wall time on 60 CPU cores.

```
1 F= -.12659591E+04 E0= -.12659591E+04  d E =-.228193E-25  mag=     0.9176
```

##### Charge −2

VASP printed this energy after each step of the relaxation, in eV, and then these last iterations.

```
   1 F= -.12605688E+04 E0= -.12605654E+04  d E =-.681045E-02
   1 F= -.12609593E+04 E0= -.12609576E+04  d E =-.328124E-02
   1 F= -.12612766E+04 E0= -.12612745E+04  d E =-.415804E-02
   1 F= -.12614112E+04 E0= -.12614080E+04  d E =-.632154E-02
   1 F= -.12616055E+04 E0= -.12616020E+04  d E =-.705639E-02
   1 F= -.12618104E+04 E0= -.12618076E+04  d E =-.563004E-02
   1 F= -.12618832E+04 E0= -.12618805E+04  d E =-.540502E-02
   1 F= -.12618837E+04 E0= -.12618812E+04  d E =-.507424E-02
   1 F= -.12619150E+04 E0= -.12619122E+04  d E =-.126192E+04
   2 F= -.12617196E+04 E0= -.12617169E+04  d E =-.126172E+04
   3 F= -.12619330E+04 E0= -.12619304E+04  d E =-.126193E+04
   4 F= -.12619503E+04 E0= -.12619479E+04  d E =-.126195E+04
   5 F= -.12619433E+04 E0= -.12619409E+04  d E =-.126194E+04
   6 F= -.12619702E+04 E0= -.12619678E+04  d E =-.126197E+04
   7 F= -.12618958E+04 E0= -.12618937E+04  d E =-.126190E+04
   8 F= -.12619730E+04 E0= -.12619709E+04  d E =-.126197E+04
   9 F= -.12619862E+04 E0= -.12619842E+04  d E =-.126199E+04
  10 F= -.12619919E+04 E0= -.12619900E+04  d E =-.126199E+04
  11 F= -.12619973E+04 E0= -.12619955E+04  d E =-.126200E+04
  12 F= -.12620006E+04 E0= -.12619991E+04  d E =-.126200E+04
  13 F= -.12620072E+04 E0= -.12620057E+04  d E =-.126201E+04
  14 F= -.12620070E+04 E0= -.12620056E+04  d E =-.126201E+04
  15 F= -.12620088E+04 E0= -.12620073E+04  d E =-.126201E+04
  16 F= -.12620107E+04 E0= -.12620094E+04  d E =-.126201E+04
  17 F= -.12620124E+04 E0= -.12620111E+04  d E =-.126201E+04
  18 F= -.12616746E+04 E0= -.12616745E+04  d E =-.126167E+04
  19 F= -.12619850E+04 E0= -.12619839E+04  d E =-.126199E+04
  20 F= -.12620084E+04 E0= -.12620070E+04  d E =-.126201E+04
   1 F= -.12620086E+04 E0= -.12620073E+04  d E =-.259956E-02

       N       E                     dE             d eps       ncg     rms          rms(c)
...
DAV:   2    -0.126203170254E+04   -0.22422E-01   -0.21699E-01  1110   0.108E+00    0.326E-01
DAV:   3    -0.126201304441E+04    0.18658E-01   -0.20397E-02  1005   0.725E-01    0.253E-01
DAV:   4    -0.126200868561E+04    0.43588E-02   -0.11305E-02   930   0.254E-01    0.116E-01
DAV:   5    -0.126200926465E+04   -0.57904E-03   -0.12629E-03   750   0.616E-02    0.149E-01
DAV:   6    -0.126200867743E+04    0.58721E-03   -0.10935E-03   630   0.628E-02    0.708E-02
DAV:   7    -0.126200863217E+04    0.45263E-04   -0.44599E-04   630   0.252E-02
   1 F= -.12620086E+04 E0= -.12620073E+04  d E =-.259956E-02

  free  energy   TOTEN  =     -1262.00863217 eV
  energy  without entropy=    -1262.00603261  energy(sigma->0) =    -1262.00733239
```

At this charge every ion could keep its nominal one. It started from PET-MAD's structure, slightly shaken. In 29 steps F fell by 1.44 eV, E0 ended at −1262.0073 eV, and the largest force ended at 0.085 eV/Å. Its electrons are even in number, and this run had no unpaired spins. The last 22 of those steps, a run of their own, and the second sampling of k took 102 min of wall time on 60 CPU cores.

Its atoms are Na 1 to 24, Zn 25 to 72, As 73 to 96 and Se 97 to 121. These are the relaxed atoms nearest to the defect, and any others that moved far.

| Atom | From the defect (Å) | Offset x, y, z (Å) | Moved (Å) |
|---|---|---|---|
| Se121 (the defect's) | 0.00 | 0.00 0.00 0.00 |  |
| Zn44 | 2.48 | −0.06 1.45 −2.01 | 0.76 |
| Na4 | 2.64 | 2.50 0.83 −0.05 | 0.49 |
| Na16 | 2.67 | −2.54 0.75 −0.32 | 0.51 |
| Na10 | 2.82 | −0.19 −2.79 −0.37 | 0.23 |
| As76 | 3.23 | −0.23 −0.63 −3.16 | 1.01 |
| Se109 | 3.27 | 0.18 2.25 2.37 | 0.70 |
| Se115 | 3.33 | −2.08 −1.54 2.10 | 0.34 |
| Zn56 | 3.47 | 1.79 −1.65 −2.48 | 0.28 |
| Zn49 | 3.47 | −1.87 0.87 2.79 | 0.24 |
| Se103 | 3.54 | 2.26 −1.49 2.27 | 0.57 |
| Zn25 | 3.85 | 2.14 0.88 3.07 | 0.37 |
| Zn37 | 3.87 | 0.06 −2.62 2.85 | 0.22 |
| Zn32 | 3.88 | −2.23 −1.78 −2.63 | 0.27 |
| Na22 | 4.11 | −0.06 4.11 −0.04 | 0.31 |
| Zn31 | 5.45 | 0.04 −0.44 −5.43 | 0.78 |
| Zn61 | 5.60 | 0.15 4.50 3.33 | 0.64 |
| As73 | 6.10 | 2.14 0.86 5.64 | 0.44 |
| Se106 | 6.41 | −0.04 2.00 −6.09 | 0.46 |
| Se100 | 6.67 | −2.21 −1.70 −6.06 | 0.48 |
| Se112 | 6.68 | 2.11 −1.68 −6.11 | 0.48 |
| As91 | 7.37 | 0.07 4.43 5.90 | 0.69 |

These pairs are much closer than any of their kind in the perfect crystal: Na–Na at 3.16 Å.

VASP's levels round the last filled one were these, in eV.

```
 k-point     1 :       0.1880   -0.1470   -0.4580
  band No.  band energies     occupation
    503       2.2744      2.00000
    504       2.3425      2.00000
    505       2.6103      2.00000
    506       2.6747      2.00000
    507       3.1250      2.00000
    508       3.6974      1.96238
    509       3.7562      0.03762
    510       3.9693      0.00000
    511       4.0022      0.00000
    512       4.0345      0.00000
    513       4.1958      0.00000
    514       4.2668      0.00000
```

The mean potential at the atoms differs from the perfect cell's so that −0.041 eV is added to each, and the perfect cell's highest filled level, 2.042 eV, is taken away. The shares are from VASP's projections on the atoms.

| Band | Level (eV) | Filling | Atoms spanned | Largest shares |
|---|---|---|---|---|
| 503 | 0.19 | 1.00 | 17.2 | Se121 13%, As94 10%, As76 7% |
| 504 | 0.26 | 1.00 | 11.8 | As85 13%, As73 12%, As79 12% |
| 505 | 0.53 | 1.00 | 5.7 | Se121 38%, As76 10%, As94 6% |
| 506 | 0.59 | 1.00 | 7.2 | Se121 31%, As76 13%, Zn44 8% |
| 507 | 1.04 | 1.00 | 9.3 | As82 16%, As94 16%, As76 15% |
| 508 | 1.61 | 0.98 | 5.2 | Se121 38%, As76 17%, Zn31 10% |
| 509 | 1.67 | 0.02 | 22.4 | Zn69 7%, Zn45 7%, Zn57 7% |
| 510 | 1.89 | 0.00 | 27.4 | Zn45 7%, Zn57 7%, Zn69 7% |
| 511 | 1.92 | 0.00 | 22 | Zn48 9%, Zn72 8%, Zn36 8% |
| 512 | 1.95 | 0.00 | 30.2 | Zn33 7%, Zn69 6%, Zn57 6% |

VASP's potentials at the atoms were these, in eV.

```
       1 -52.0598       2 -52.5994       3 -51.6252       4 -50.8645       5 -52.5894
       6 -52.4010       7 -51.9808       8 -52.6191       9 -51.6718      10 -51.0598
      11 -52.5913      12 -52.3879      13 -51.9991      14 -52.6027      15 -51.6777
      16 -50.9051      17 -52.5924      18 -52.3925      19 -52.0314      20 -52.6002
      21 -51.2011      22 -51.4528      23 -52.5922      24 -52.4150      25 -41.6693
      26 -41.9747      27 -43.0162      28 -42.7610      29 -42.4606      30 -42.2698
      31 -41.3316      32 -41.1670      33 -43.2729      34 -43.0772      35 -42.9510
      36 -43.2303      37 -41.6038      38 -41.9314      39 -43.0426      40 -42.7464
      41 -42.4667      42 -42.2722      43 -41.7042      44 -40.7124      45 -43.2744
      46 -43.0744      47 -42.9548      48 -43.2282      49 -41.5144      50 -41.9470
      51 -43.0277      52 -42.7456      53 -42.4618      54 -42.2675      55 -41.7266
      56 -41.0246      57 -43.2742      58 -43.0764      59 -42.9549      60 -43.2295
      61 -41.4832      62 -41.9403      63 -42.9960      64 -42.7550      65 -42.4705
      66 -42.3318      67 -41.5906      68 -41.2750      69 -43.2817      70 -43.0755
      71 -42.9537      72 -43.2313      73 -55.3151      74 -56.1300      75 -55.6939
      76 -54.1683      77 -56.4562      78 -56.3303      79 -55.3127      80 -56.1399
      81 -55.6898      82 -54.8020      83 -56.4569      84 -56.3287      85 -55.2784
      86 -56.1416      87 -55.6854      88 -54.8325      89 -56.4571      90 -56.3287
      91 -55.3122      92 -56.1203      93 -55.6863      94 -54.6371      95 -56.4570
      96 -56.3315      97 -59.1187      98 -60.5835      99 -60.0140     100 -59.0939
     101 -60.7981     102 -60.7497     103 -58.9342     104 -60.5336     105 -60.0125
     106 -59.2099     107 -60.8093     108 -60.7548     109 -58.8388     110 -60.5152
     111 -60.0121     112 -59.1670     113 -60.8048     114 -60.7527     115 -58.9457
     116 -60.5470     117 -60.0093     118 -59.2484     119 -60.8049     120 -60.7541
     121 -57.5104
```

The point-charge model gives −0.625 eV for the images. Beyond 4.10 Å the 107 far atoms' potentials differ from the model's by −0.127 V, with a scatter of 0.236 V. So E_corr = −0.625 − (−2)(−0.127) = −0.879 eV.

E_defect − E_perfect = −1262.0073 − (−1256.1357) = −5.872 eV.

With the second sampling of k the same atoms gave this.

```
   1 F= -.12689293E+04 E0= -.12689272E+04  d E =-.405342E-02
```

There the difference is −1268.9272 − (−1263.8462) = −5.081 eV. The error bar is √(0.791² + 0.473² + 0.010²), which is rounded to 0.92 eV.

Against the pure elements, with E_F = 0, E_f = −5.872 + (−0.879) − (−14.157) + (−2)(2.221) = 2.96 ± 0.92 eV. It becomes 2.96 − (−1.36) = 4.33 eV when Se-rich and 2.96 − (−1.78) = 4.75 eV when Se-poor.

##### Its transition levels

Of these states, that at 0 is lowest for every Fermi level in the gap.

#### The Se-on-As antisite, on site As3

##### Charge +1

VASP printed this energy after each step of the relaxation, in eV, and then these last iterations.

```
   1 F= -.12580319E+04 E0= -.12580319E+04  d E =-.167406E-04
   1 F= -.12586964E+04 E0= -.12586964E+04  d E =-.130533E-25
   1 F= -.12587854E+04 E0= -.12587854E+04  d E =-.401264E-30
   1 F= -.12588122E+04 E0= -.12588122E+04  d E =-.729637E-13
   1 F= -.12588411E+04 E0= -.12588411E+04  d E =-.183720E-33
   1 F= -.12588596E+04 E0= -.12588596E+04  d E =-.137665E-22
   1 F= -.12588727E+04 E0= -.12588727E+04  d E =-.110708E-11
   1 F= -.12588868E+04 E0= -.12588868E+04  d E =-.132869E-30
   1 F= -.12588939E+04 E0= -.12588939E+04  d E =-.596233E-31
   1 F= -.12588942E+04 E0= -.12588942E+04  d E =-.220486E-12
   1 F= -.12588993E+04 E0= -.12588993E+04  d E =-.275707E-11
   1 F= -.12588237E+04 E0= -.12588237E+04  d E =-.130766E-30
   1 F= -.12588963E+04 E0= -.12588963E+04  d E =-.140311E-31
   1 F= -.12589050E+04 E0= -.12589050E+04  d E =-.425599E-31

       N       E                     dE             d eps       ncg     rms          rms(c)
...
DAV:  11    -0.125890948732E+04    0.96119E-02   -0.95078E-03  1305   0.406E-01    0.336E-01
DAV:  12    -0.125890509992E+04    0.43874E-02   -0.20898E-02  1455   0.359E-01    0.177E-01
DAV:  13    -0.125890563709E+04   -0.53717E-03   -0.84623E-03  1080   0.173E-01    0.135E-01
DAV:  14    -0.125890534255E+04    0.29455E-03   -0.59018E-04   840   0.106E-01    0.105E-01
DAV:  15    -0.125890498807E+04    0.35447E-03   -0.90394E-04   840   0.178E-01    0.497E-02
DAV:  16    -0.125890499279E+04   -0.47132E-05   -0.11270E-03  1005   0.861E-02
   1 F= -.12589050E+04 E0= -.12589050E+04  d E =-.425599E-31

  free  energy   TOTEN  =     -1258.90499279 eV
  energy  without entropy=    -1258.90499279  energy(sigma->0) =    -1258.90499279
```

At this charge every ion could keep its nominal one. It started from the perfect crystal's positions, slightly shaken. In 14 steps F fell by 0.87 eV, E0 ended at −1258.9050 eV, and the largest force ended at 0.050 eV/Å. Its electrons are even in number, and this run had no unpaired spins. The relaxation and the second sampling of k took 64 min of wall time on 60 CPU cores.

Its atoms are Na 1 to 24, Zn 25 to 72, As 73 to 95 and Se 96 to 120. These are the relaxed atoms nearest to the defect, and any others that moved far.

| Atom | From the defect (Å) | Offset x, y, z (Å) | Moved (Å) |
|---|---|---|---|
| Se96 (the defect's) | 0.00 | 0.00 0.00 0.00 | 0.12 |
| Zn54 | 2.49 | 2.12 −1.23 −0.44 | 0.24 |
| Zn42 | 2.50 | −0.02 2.46 −0.45 | 0.23 |
| Zn30 | 2.51 | −2.15 −1.23 −0.42 | 0.20 |
| Zn29 | 2.54 | 0.04 0.00 −2.54 | 0.19 |
| Na9 | 3.21 | 0.00 −2.37 2.17 | 0.10 |
| Na15 | 3.21 | −2.05 1.19 2.16 | 0.10 |
| Na3 | 3.22 | 2.05 1.19 2.17 | 0.11 |
| Se99 | 4.03 | −2.04 −1.18 −3.27 | 0.07 |
| Se105 | 4.04 | 0.00 2.38 −3.26 | 0.07 |
| Se111 | 4.05 | 2.08 −1.19 −3.26 | 0.08 |
| As86 | 4.08 | 4.08 0.01 0.15 | 0.04 |
| As80 | 4.09 | 2.03 3.55 0.15 | 0.05 |
| As92 | 4.09 | 2.01 −3.56 0.14 | 0.04 |

VASP's levels round the last filled one were these, in eV.

```
 k-point     1 :       0.1880   -0.1470   -0.4580
  band No.  band energies     occupation
    499       1.6575      2.00000
    500       1.8161      2.00000
    501       1.9113      2.00000
    502       2.1762      2.00000
    503       2.2165      2.00000
    504       2.3116      2.00000
    505       3.6589      0.00000
    506       3.9334      0.00000
    507       4.0243      0.00000
    508       4.0933      0.00000
    509       4.2812      0.00000
    510       4.3729      0.00000
```

The mean potential at the atoms differs from the perfect cell's so that −0.015 eV is added to each, and the perfect cell's highest filled level, 2.042 eV, is taken away. The shares are from VASP's projections on the atoms.

| Band | Level (eV) | Filling | Atoms spanned | Largest shares |
|---|---|---|---|---|
| 502 | 0.12 | 1.00 | 10.4 | As76 14%, As82 14%, As94 14% |
| 503 | 0.16 | 1.00 | 10.2 | As73 13%, As78 13%, As90 13% |
| 504 | 0.26 | 1.00 | 10 | As74 14%, As79 14%, As91 14% |
| 505 | 1.60 | 0.00 | 12.2 | Zn29 14%, Zn41 11%, Zn53 10% |
| 506 | 1.88 | 0.00 | 15 | Zn53 14%, Zn41 11%, Zn65 9% |
| 507 | 1.97 | 0.00 | 17.2 | Zn65 12%, Zn29 9%, Zn41 8% |
| 508 | 2.04 | 0.00 | 17.3 | Se96 15%, Zn30 9%, Zn42 9% |

VASP's potentials at the atoms were these, in eV.

```
       1 -51.7986       2 -51.7992       3 -52.5332       4 -51.8059       5 -51.9166
       6 -52.6316       7 -51.7985       8 -51.7991       9 -52.5461      10 -51.8051
      11 -51.9176      12 -52.6252      13 -51.7985      14 -51.7992      15 -52.5494
      16 -51.8054      17 -51.9171      18 -52.6226      19 -51.7985      20 -51.7989
      21 -52.4518      22 -51.8051      23 -51.9175      24 -52.6716      25 -41.9307
      26 -42.0607      27 -42.2124      28 -41.9773      29 -43.6292      30 -43.3349
      31 -42.6089      32 -42.3537      33 -42.3518      34 -42.1223      35 -42.4354
      36 -42.6987      37 -41.9286      38 -42.0599      39 -42.2124      40 -41.9775
      41 -43.4366      42 -43.3355      43 -42.6138      44 -42.3542      45 -42.3524
      46 -42.1218      47 -42.4335      48 -42.6986      49 -41.9291      50 -42.0599
      51 -42.2125      52 -41.9772      53 -43.4345      54 -43.3430      55 -42.6130
      56 -42.3542      57 -42.3523      58 -42.1222      59 -42.4336      60 -42.6991
      61 -41.9297      62 -42.0605      63 -42.2125      64 -41.9771      65 -43.4256
      66 -43.1817      67 -42.6113      68 -42.3506      69 -42.3520      70 -42.1222
      71 -42.4334      72 -42.7002      73 -55.4755      74 -55.4009      75 -55.7849
      76 -55.5414      77 -55.8681      78 -55.4753      79 -55.4009      80 -56.6239
      81 -55.7837      82 -55.5422      83 -55.8672      84 -55.4754      85 -55.4009
      86 -56.6148      87 -55.7816      88 -55.5423      89 -55.8673      90 -55.4751
      91 -55.4009      92 -56.5987      93 -55.7807      94 -55.5419      95 -55.8671
      96 -61.2636      97 -59.3707      98 -59.7702      99 -61.0393     100 -60.1920
     101 -59.9046     102 -60.2722     103 -59.3698     104 -59.7702     105 -61.0326
     106 -60.1900     107 -59.9052     108 -60.2652     109 -59.3698     110 -59.7700
     111 -61.0432     112 -60.1923     113 -59.9050     114 -60.2638     115 -59.3698
     116 -59.7700     117 -60.9757     118 -60.1906     119 -59.9049     120 -60.2612
```

The point-charge model gives −0.156 eV for the images. Beyond 4.10 Å the 106 far atoms' potentials differ from the model's by −0.028 V, with a scatter of 0.133 V. So E_corr = −0.156 − (+1)(−0.028) = −0.129 eV.

E_defect − E_perfect = −1258.9050 − (−1256.1357) = −2.769 eV.

With the second sampling of k the same atoms gave this.

```
   1 F= -.12665141E+04 E0= -.12665141E+04  d E =-.106878E-25
```

There the difference is −1266.5141 − (−1263.8462) = −2.668 eV. The error bar is √(0.101² + 0.133² + 0.004²), which is rounded to 0.17 eV.

Against the pure elements, with E_F = 0, E_f = −2.769 + (−0.129) + (−14.594) − (−14.157) + (+1)(2.221) = −1.11 ± 0.17 eV. It becomes −1.11 + (−0.15) − (−1.36) = 0.10 eV when Se-rich and −1.11 + (−0.54) − (−1.78) = 0.13 eV when Se-poor.

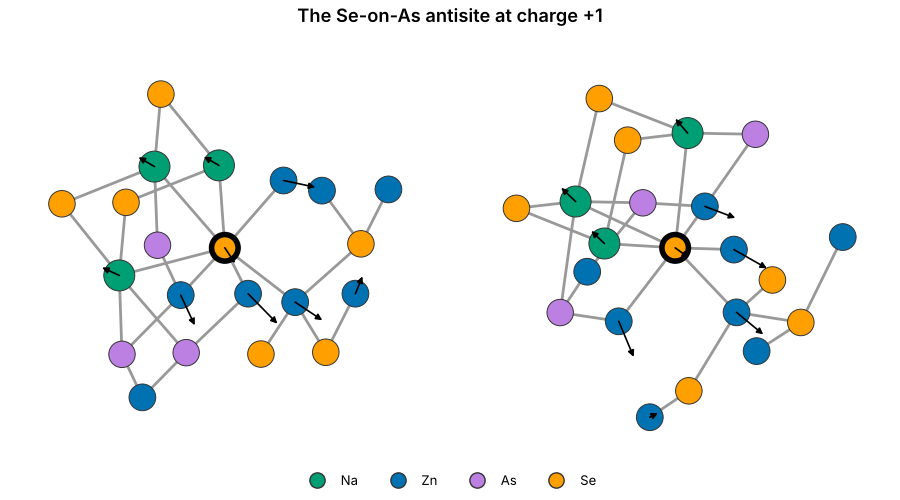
The relaxed atoms within 4.7 Å of the Se-on-As antisite at charge +1, in two views. The defect's own atom has a thick black ring. An arrow starts at an atom's new place and shows the move that brought it there, 5 times enlarged, where that is over 0.1 Å.

##### Charge 0

VASP printed this energy after each step of the relaxation, in eV, and then these last iterations.

```
   1 F= -.12545361E+04 E0= -.12545361E+04  d E =-.321839E-05  mag=     0.9619
   1 F= -.12548669E+04 E0= -.12548669E+04  d E =-.125487E+04  mag=     0.9995
   2 F= -.12549026E+04 E0= -.12549026E+04  d E =-.125490E+04  mag=     0.9988
   3 F= -.12549216E+04 E0= -.12549216E+04  d E =-.125492E+04  mag=     0.9984
   4 F= -.12549309E+04 E0= -.12549309E+04  d E =-.125493E+04  mag=     0.9996
   5 F= -.12549361E+04 E0= -.12549361E+04  d E =-.125494E+04  mag=     1.0008
   6 F= -.12549396E+04 E0= -.12549396E+04  d E =-.125494E+04  mag=     1.0003
   7 F= -.12549419E+04 E0= -.12549418E+04  d E =-.125494E+04  mag=     0.9996
   8 F= -.12549423E+04 E0= -.12549423E+04  d E =-.125494E+04  mag=     0.9991
   9 F= -.12549438E+04 E0= -.12549438E+04  d E =-.125494E+04  mag=     0.9996
   1 F= -.12549464E+04 E0= -.12549464E+04  d E =-.456187E-05  mag=     0.9814
   1 F= -.12549193E+04 E0= -.12549192E+04  d E =-.597137E-04  mag=     0.9524
   1 F= -.12549478E+04 E0= -.12549478E+04  d E =-.234822E-04  mag=     0.9976

       N       E                     dE             d eps       ncg     rms          rms(c)
...
DAV:  10    -0.125495941839E+04    0.78316E-02   -0.36581E-02  2340   0.523E-01    0.213E-01
DAV:  11    -0.125495559364E+04    0.38248E-02   -0.14300E-02  2340   0.319E-01    0.151E-01
DAV:  12    -0.125495079301E+04    0.48006E-02   -0.52356E-03  2475   0.429E-01    0.857E-02
DAV:  13    -0.125494730138E+04    0.34916E-02   -0.89587E-03  2310   0.502E-01    0.619E-02
DAV:  14    -0.125494778022E+04   -0.47884E-03   -0.10406E-02  2130   0.183E-01    0.691E-02
DAV:  15    -0.125494782636E+04   -0.46134E-04   -0.14593E-03  2040   0.899E-02
   1 F= -.12549478E+04 E0= -.12549478E+04  d E =-.234822E-04  mag=     0.9976

  free  energy   TOTEN  =     -1254.94782636 eV
  energy  without entropy=    -1254.94780288  energy(sigma->0) =    -1254.94781462
```

It started from PET-MAD's structure, with the bonds round one or two ions bent to hold the extra charge, slightly shaken. In 13 steps F fell by 0.41 eV, E0 ended at −1254.9478 eV, and the largest force ended at 0.030 eV/Å. The cell's moment is 1.00 μB. The relaxation and the second sampling of k took 23 min of wall time on 60 CPU cores.

Its atoms are Na 1 to 24, Zn 25 to 72, As 73 to 95 and Se 96 to 120. These are the relaxed atoms nearest to the defect, and any others that moved far or hold much spin, with the moments that VASP found in their spheres.

| Atom | From the defect (Å) | Offset x, y, z (Å) | Moved (Å) | Moment (μB) |
|---|---|---|---|---|
| Se96 (the defect's) | 0.00 | 0.00 0.00 0.00 | 0.13 | 0.00 |
| Zn54 | 2.50 | 2.12 −1.23 −0.46 | 0.27 | 0.01 |
| Zn42 | 2.51 | −0.02 2.46 −0.51 | 0.30 | 0.01 |
| Zn30 | 2.54 | −2.16 −1.23 −0.51 | 0.30 | 0.01 |
| Zn29 | 2.59 | 0.04 0.00 −2.59 | 0.26 | 0.09 |
| Na9 | 3.15 | −0.01 −2.37 2.08 | 0.00 | 0.00 |
| Na15 | 3.15 | −2.05 1.19 2.07 | 0.01 | 0.00 |
| Na3 | 3.17 | 2.05 1.19 2.10 | 0.02 | 0.00 |
| Se99 | 4.02 | −2.06 −1.18 −3.25 | 0.07 | 0.04 |
| Se105 | 4.04 | 0.01 2.39 −3.26 | 0.06 | 0.04 |
| Se111 | 4.07 | 2.10 −1.19 −3.27 | 0.06 | 0.05 |
| As86 | 4.09 | 4.08 0.02 0.16 | 0.04 | 0.00 |
| As80 | 4.09 | 2.03 3.55 0.16 | 0.05 | 0.00 |
| As92 | 4.10 | 2.02 −3.56 0.13 | 0.03 | 0.00 |

VASP's levels round the last filled one were these, in eV.

```
 spin component 1
 k-point     1 :       0.1880   -0.1470   -0.4580
  band No.  band energies     occupation
    500       1.8165      1.00000
    501       1.8585      1.00000
    502       1.9082      1.00000
    503       1.9841      1.00000
    504       2.0703      1.00000
    505       4.1754      0.99978
    506       4.2803      0.00005
    507       4.4132      0.00000
    508       4.4592      0.00000
    509       4.4656      0.00000
    510       4.5040      0.00000
    511       4.5059      0.00000
 spin component 2
 k-point     1 :       0.1880   -0.1470   -0.4580
  band No.  band energies     occupation
    499       1.6108      1.00000
    500       1.8172      1.00000
    501       1.8589      1.00000
    502       1.9083      1.00000
    503       1.9852      1.00000
    504       2.0715      1.00000
    505       4.2759      0.00017
    506       4.3637      0.00000
    507       4.4442      0.00000
    508       4.4790      0.00000
    509       4.5058      0.00000
    510       4.5076      0.00000
```

The mean potential at the atoms differs from the perfect cell's so that −0.010 eV is added to each, and the perfect cell's highest filled level, 2.042 eV, is taken away. The shares are from VASP's projections on the atoms.

| Spin | Band | Level (eV) | Filling | Atoms spanned | Largest shares |
|---|---|---|---|---|---|
| up | 505 | 2.12 | 1.00 | 14.5 | Zn29 14%, Zn41 10%, Zn53 9% |
| up | 506 | 2.23 | 0.00 | 34.9 | Zn27 4%, Zn39 4%, Zn63 4% |
| down | 504 | 0.02 | 1.00 | 8.9 | As93 15%, As75 15%, As87 15% |
| down | 505 | 2.22 | 0.00 | 35 | Zn33 4%, Zn45 4%, Zn69 4% |

The orbital that holds the electron, or part of it, spans 14.5 atoms and lies near the conduction band's edge, so the electron has gone to the band. From this start the defect doesn't localise that carrier, so this isn't counted as a charge state of its own. The carrier is taken as free, which leaves out any weaker binding.

##### Its transition levels

Only charge +1 counts as a state of its own, so no level is found.

### Self-trapping

A carrier can trap itself in the perfect crystal, if the ions' relaxation pays for its confinement. To test that, it's added to the perfect supercell and started on one ion of the kind that makes up its band's edge, which needn't be the best site.

#### An added hole

VASP printed this energy after each step of the relaxation, in eV, and then these last iterations.

```
   1 F= -.12576722E+04 E0= -.12576662E+04  d E =-.119356E-01  mag=     0.7136
   1 F= -.12580224E+04 E0= -.12580160E+04  d E =-.125802E+04  mag=     0.9995
   2 F= -.12579577E+04 E0= -.12579514E+04  d E =-.125796E+04  mag=     0.9998
   3 F= -.12580231E+04 E0= -.12580168E+04  d E =-.125802E+04  mag=     0.9999
   4 F= -.12579959E+04 E0= -.12579896E+04  d E =-.125800E+04  mag=     0.9998
   5 F= -.12580198E+04 E0= -.12580135E+04  d E =-.125802E+04  mag=     0.9998
   6 F= -.12579878E+04 E0= -.12579817E+04  d E =-.125799E+04  mag=     0.9997
   7 F= -.12580296E+04 E0= -.12580234E+04  d E =-.125803E+04  mag=     0.9995
   8 F= -.12564835E+04 E0= -.12564777E+04  d E =-.125648E+04  mag=     0.9861
   9 F= -.12580257E+04 E0= -.12580208E+04  d E =-.125803E+04  mag=     0.9931
  10 F= -.12578701E+04 E0= -.12578643E+04  d E =-.125787E+04  mag=     0.9999
  11 F= -.12573420E+04 E0= -.12573364E+04  d E =-.125734E+04  mag=     0.9968
   1 F= -.12580112E+04 E0= -.12580048E+04  d E =-.127372E-01  mag=     0.9971
   1 F= -.12580673E+04 E0= -.12580620E+04  d E =-.106046E-01  mag=     0.9995
   1 F= -.12580602E+04 E0= -.12580526E+04  d E =-.153455E-01  mag=     0.4982
   1 F= -.12580958E+04 E0= -.12580904E+04  d E =-.125810E+04  mag=     0.0696
   2 F= -.12581060E+04 E0= -.12581002E+04  d E =-.125811E+04  mag=     0.1094
   3 F= -.12581104E+04 E0= -.12581030E+04  d E =-.125811E+04  mag=     0.3347
   4 F= -.12581144E+04 E0= -.12581086E+04  d E =-.125811E+04  mag=    -0.0268
   5 F= -.12581204E+04 E0= -.12581127E+04  d E =-.125812E+04  mag=     0.2817
   1 F= -.12581223E+04 E0= -.12581148E+04  d E =-.149366E-01  mag=     0.1589

       N       E                     dE             d eps       ncg     rms          rms(c)
...
DAV:  20    -0.125812536320E+04    0.22704E-03   -0.33361E-03  2040   0.122E-01    0.741E-01
DAV:  21    -0.125812350282E+04    0.18604E-02   -0.35910E-03  1590   0.133E-01    0.617E-01
DAV:  22    -0.125812350604E+04   -0.32192E-05   -0.20327E-02  1845   0.244E-01    0.490E-01
DAV:  23    -0.125812268855E+04    0.81749E-03   -0.72381E-03  2070   0.147E-01    0.420E-01
DAV:  24    -0.125812230375E+04    0.38480E-03   -0.10052E-03  1500   0.568E-02    0.316E-01
DAV:  25    -0.125812227291E+04    0.30846E-04   -0.67972E-04  1230   0.653E-02
   1 F= -.12581223E+04 E0= -.12581148E+04  d E =-.149366E-01  mag=     0.1589

  free  energy   TOTEN  =     -1258.12227291 eV
  energy  without entropy=    -1258.10733628  energy(sigma->0) =    -1258.11480460
```

It started from the perfect crystal's positions, with the bonds round one or two ions bent to hold the extra charge, slightly shaken. In 21 steps F fell by 0.45 eV, E0 ended at −1258.1148 eV, and the largest force ended at 0.023 eV/Å. The cell's moment is 0.10 μB. The last 7 of those steps, a run of their own, and the second sampling of k took 40 min of wall time on 60 CPU cores.

Its atoms are Na 1 to 24, Zn 25 to 72, As 73 to 96 and Se 97 to 120. None ended more than 0.08 Å from its place in the perfect crystal.

VASP's levels round the last filled one were these, in eV.

```
 spin component 1
 k-point     1 :       0.1880   -0.1470   -0.4580
  band No.  band energies     occupation
    499       1.8095      1.00000
    500       1.8382      1.00000
    501       1.8991      1.00000
    502       1.9066      1.00000
    503       1.9499      0.98458
    504       1.9781      0.56537
    505       4.2796      0.00000
    506       4.3635      0.00000
    507       4.4566      0.00000
    508       4.4972      0.00000
    509       4.5311      0.00000
    510       4.5385      0.00000
 spin component 2
 k-point     1 :       0.1880   -0.1470   -0.4580
  band No.  band energies     occupation
    498       1.4085      1.00000
    499       1.7505      1.00000
    500       1.8981      1.00000
    501       1.9165      1.00000
    502       1.9288      0.99987
    503       1.9661      0.84498
    504       1.9767      0.60520
    505       4.2785      0.00000
    506       4.3648      0.00000
    507       4.4552      0.00000
    508       4.4961      0.00000
    509       4.5340      0.00000
```

The mean potential at the atoms differs from the perfect cell's so that +0.009 eV is added to each, and the perfect cell's highest filled level, 2.042 eV, is taken away. The shares are from VASP's projections on the atoms.

| Spin | Band | Level (eV) | Filling | Atoms spanned | Largest shares |
|---|---|---|---|---|---|
| up | 504 | −0.06 | 0.57 | 26.9 | As78 6%, As84 6%, As96 6% |
| up | 505 | 2.25 | 0.00 | 33.3 | Zn33 5%, Zn45 5%, Zn69 5% |
| down | 503 | −0.07 | 0.84 | 15.4 | As74 11%, As80 11%, As92 11% |
| down | 504 | −0.06 | 0.61 | 18.6 | As76 8%, As82 8%, As94 8% |

The orbital that holds the hole, or part of it, spans 15.4 atoms and lies near the valence band's edge, so the hole has gone to the band. It didn't trap itself from this one start, though another start might find a trapped state.

#### An added electron

VASP printed this energy after each step of the relaxation, in eV, and then these last iterations.

```
   1 F= -.12515830E+04 E0= -.12515783E+04  d E =-.940013E-02  mag=     0.8136
   1 F= -.12517850E+04 E0= -.12517803E+04  d E =-.125179E+04  mag=     0.5796
   2 F= -.12518148E+04 E0= -.12518102E+04  d E =-.125181E+04  mag=     0.8466
   3 F= -.12518264E+04 E0= -.12518222E+04  d E =-.125183E+04  mag=     1.0474
   4 F= -.12518338E+04 E0= -.12518296E+04  d E =-.125183E+04  mag=     1.0513
   5 F= -.12518348E+04 E0= -.12518307E+04  d E =-.125183E+04  mag=     0.9942
   6 F= -.12518400E+04 E0= -.12518359E+04  d E =-.125184E+04  mag=     0.9806
   7 F= -.12518418E+04 E0= -.12518375E+04  d E =-.125184E+04  mag=     0.9964
   1 F= -.12518433E+04 E0= -.12518391E+04  d E =-.842191E-02  mag=     0.9891

       N       E                     dE             d eps       ncg     rms          rms(c)
...
DAV:   7    -0.125184901739E+04    0.18081E-02   -0.61844E-02  2445   0.107E+00    0.881E-01
DAV:   8    -0.125184440446E+04    0.46129E-02   -0.16282E-02  2145   0.365E-01    0.391E-01
DAV:   9    -0.125184365020E+04    0.75426E-03   -0.89505E-03  2310   0.283E-01    0.108E-01
DAV:  10    -0.125184378438E+04   -0.13418E-03   -0.43443E-03  2100   0.178E-01    0.172E-01
DAV:  11    -0.125184340468E+04    0.37970E-03   -0.20981E-03  1815   0.196E-01    0.812E-02
DAV:  12    -0.125184333970E+04    0.64982E-04   -0.82183E-04  1770   0.918E-02
   1 F= -.12518433E+04 E0= -.12518391E+04  d E =-.842191E-02  mag=     0.9891

  free  energy   TOTEN  =     -1251.84333970 eV
  energy  without entropy=    -1251.83491778  energy(sigma->0) =    -1251.83912874
```

It started from the perfect crystal's positions, with the bonds round one or two ions bent to hold the extra charge, slightly shaken. In 9 steps F fell by 0.26 eV, E0 ended at −1251.8391 eV, and the largest force ended at 0.022 eV/Å. The cell's moment is 0.99 μB. The relaxation and the second sampling of k took 19 min of wall time on 60 CPU cores.

Its atoms are Na 1 to 24, Zn 25 to 72, As 73 to 96 and Se 97 to 120. None ended more than 0.05 Å from its place in the perfect crystal.

VASP's levels round the last filled one were these, in eV.

```
 spin component 1
 k-point     1 :       0.1880   -0.1470   -0.4580
  band No.  band energies     occupation
    500       1.8442      1.00000
    501       1.8647      1.00000
    502       1.9028      1.00000
    503       1.9277      1.00000
    504       2.0193      1.00000
    505       4.2888      0.78186
    506       4.3110      0.21546
    507       4.4257      0.00000
    508       4.4436      0.00000
    509       4.4651      0.00000
    510       4.4750      0.00000
    511       4.5295      0.00000
 spin component 2
 k-point     1 :       0.1880   -0.1470   -0.4580
  band No.  band energies     occupation
    499       1.7813      1.00000
    500       1.8461      1.00000
    501       1.8676      1.00000
    502       1.9045      1.00000
    503       1.9302      1.00000
    504       2.0218      1.00000
    505       4.3393      0.00266
    506       4.3569      0.00003
    507       4.4298      0.00000
    508       4.4647      0.00000
    509       4.4815      0.00000
    510       4.5011      0.00000
```

The mean potential at the atoms differs from the perfect cell's so that −0.004 eV is added to each, and the perfect cell's highest filled level, 2.042 eV, is taken away. The shares are from VASP's projections on the atoms.

| Spin | Band | Level (eV) | Filling | Atoms spanned | Largest shares |
|---|---|---|---|---|---|
| up | 505 | 2.24 | 0.78 | 42.4 | Zn27 4%, Zn39 4%, Zn63 4% |
| up | 506 | 2.27 | 0.22 | 40 | Zn31 4%, Zn43 4%, Zn67 4% |
| down | 504 | −0.02 | 1.00 | 18.3 | As78 7%, As84 7%, As96 7% |
| down | 505 | 2.29 | 0.00 | 48.5 | Zn31 4%, Zn43 4%, Zn55 4% |

The orbital that holds the electron, or part of it, spans 40 atoms and lies near the conduction band's edge, so the electron has gone to the band. It didn't trap itself from this one start, though another start might find a trapped state.

### All the formation energies

| Defect | Charge | Se-rich (eV) | Se-poor (eV) | Error bar (eV) |
|---|---|---|---|---|
| Na vacancy | −1 | 0.81 | 1.06 | 0.09 |
| Na interstitial | +1 | 0.60 | 0.35 | 0.10 |
| Na interstitial | 0 | 2.45 | 2.21 | 0.34 |
| Na interstitial | −1 | 3.71 | 3.47 | 1.12 |
| Na-on-Zn antisite | −1 | 0.81 | 0.85 | 0.16 |
| Zn vacancy | −1 | 1.21 | 1.49 | 0.53 |
| Zn vacancy | −2 | 1.12 | 1.41 | 0.82 |
| Zn interstitial | 0 | 1.69 | 1.41 | 1.13 |
| Zn-on-Na antisite | +1 | 0.76 | 0.72 | 0.21 |
| Zn-on-Na antisite | 0 | 1.73 | 1.69 | 0.12 |
| Zn-on-Na antisite | −1 | 2.45 | 2.42 | 0.27 |
| Zn-on-As antisite | +1 | 2.17 | 1.50 | 1.41 |
| Zn-on-As antisite | 0 | 2.95 | 2.28 | 1.13 |
| Zn-on-As antisite | −1 | 3.87 | 3.20 | 1.58 |
| As vacancy | +1 | 1.53 | 1.14 | 0.79 |
| As vacancy | 0 | 2.33 | 1.94 | 0.85 |
| As vacancy | −1 | 3.33 | 2.94 | 1.52 |
| As interstitial | 0 | 1.99 | 2.38 | 0.45 |
| As interstitial | −1 | 2.15 | 2.54 | 0.34 |
| As-on-Zn antisite | +1 | 1.00 | 1.68 | 0.32 |
| As-on-Zn antisite | 0 | 1.64 | 2.32 | 0.72 |
| As-on-Zn antisite | −1 | 2.43 | 3.10 | 2.01 |
| As-on-Se antisite | −1 | 0.43 | 0.40 | 0.15 |
| Se vacancy | +1 | 1.56 | 1.14 | 0.43 |
| Se vacancy | 0 | 1.79 | 1.37 | 0.56 |
| Se interstitial | 0 | 1.96 | 2.38 | 0.61 |
| Se interstitial | −1 | 3.21 | 3.63 | 0.63 |
| Se interstitial | −2 | 4.33 | 4.75 | 0.92 |
| Se-on-As antisite | +1 | 0.10 | 0.13 | 0.17 |

These are for a Fermi level at the valence band's top, and each grows by its charge times the Fermi level.

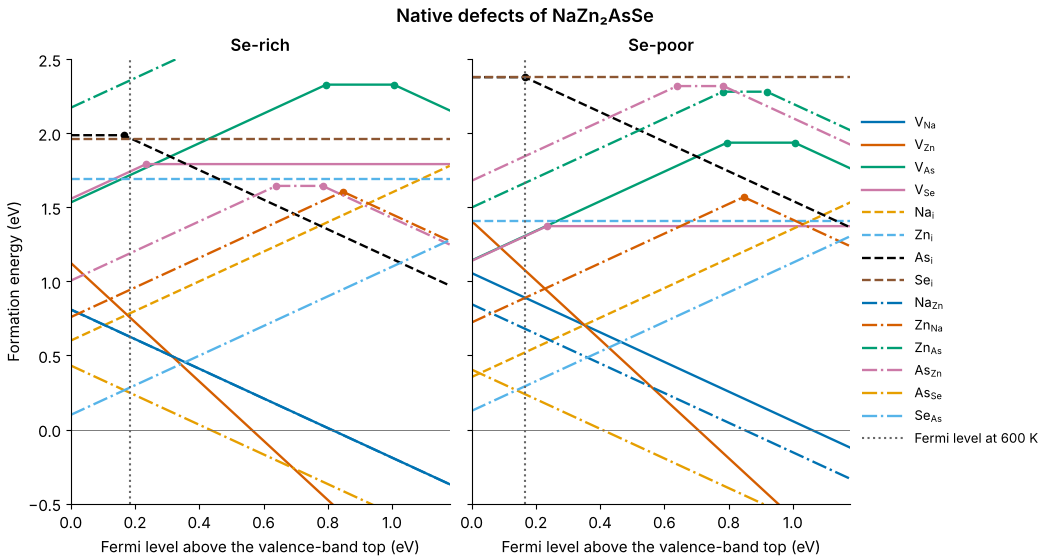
Each defect's formation energy against the Fermi level, in the lowest of the charge states that gave an energy, under Se-rich and Se-poor conditions. A line's slope is the charge, and a dot is a transition level. Vacancies (V) are solid, interstitials (i) dashed and antisites dash-dotted. The dotted line is the Fermi level at which the undoped crystal is neutral at 600 K. Lines above 2.5 eV or below −0.5 eV are cut off.

| Defect | Transition levels (eV above the valence band's top) |
|---|---|
| Na vacancy | −1 throughout, of the charges tried |
| Na interstitial | +1 throughout, of the charges tried |
| Na-on-Zn antisite | −1 throughout, of the charges tried |
| Zn vacancy | −2 throughout, of the charges tried |
| Zn interstitial | 0 throughout, of the charges tried |
| Zn-on-Na antisite | (+1/−1) at 0.85 ± 0.08 |
| Zn-on-As antisite | (+1/0) at 0.78 ± 0.29; (0/−1) at 0.92 ± 0.47 |
| As vacancy | (+1/0) at 0.80 ± 0.15; (0/−1) at 1.01 ± 0.68 |
| As interstitial | (0/−1) at 0.16 ± 0.25 |
| As-on-Zn antisite | (+1/0) at 0.64 ± 0.43; (0/−1) at 0.78 ± 1.29 |
| As-on-Se antisite | −1 throughout, of the charges tried |
| Se vacancy | (+1/0) at 0.23 ± 0.17 |
| Se interstitial | 0 throughout, of the charges tried |
| Se-on-As antisite | +1 throughout, of the charges tried |

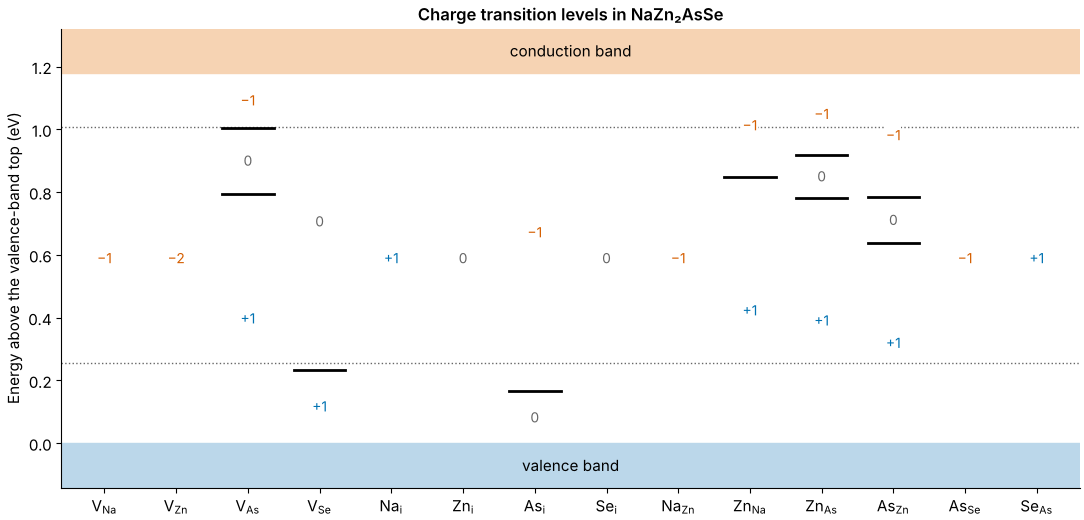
Each defect's transition levels in the gap, as black bars, with the charge that it takes for a Fermi level between them. Only some charges were tried, so a level can be missing, most of all for a dear defect. A defect without a bar keeps one of those charges across the gap, and a range too narrow for a label has none. No error bars are drawn, though for 1 of these levels they exceed 1 eV. The band edges are HSE06's, and the dotted lines are those of r²SCAN+rVV10.

### Disorder that keeps the composition

A set of defects that changes neither the composition nor the charge has an energy that depends on no chemical potential or band edge. Its members are far apart, and take the cheapest of their calculated charges that cancel, one for each kind. Where a charge gave no energy, that can force unlikely ones, and the sum is only an upper bound. In its error bar their changes with k add with their signs.

| Set | Defects | Their E_f against the pure elements (eV) | Sum (eV) | For each defect (eV) |
|---|---|---|---|---|
| As–Se exchange | As-on-Se antisite at −1, Se-on-As antisite at +1 | (1.65) + (−1.11) | 0.53 ± 0.22 | 0.27 |
| Na Frenkel pair | Na vacancy at −1, Na interstitial at +1 | (2.11) + (−0.70) | 1.41 ± 0.15 | 0.71 |
| Na–Zn exchange | Na-on-Zn antisite at −1, Zn-on-Na antisite at +1 | (−0.21) + (1.78) | 1.57 ± 0.34 | 0.78 |
| As Frenkel pair | As vacancy at +1, As interstitial at −1 | (1.68) + (2.00) | 3.68 ± 1.09 | 1.84 |
| Se Frenkel pair | Se vacancy at 0, Se interstitial at 0 | (3.16) + (0.60) | 3.75 ± 1.16 | 1.88 |
| Zn–As exchange | Zn-on-As antisite at 0, As-on-Zn antisite at 0 | (2.82) + (1.78) | 4.60 ± 1.85 | 2.30 |

### A larger supercell

The error bars leave out the supercell's size, so the leading defects were relaxed again in 210 atoms, a cell with edges of 10.84, 10.84 and 43.82 Å. Only the directions in which it grew are tested. Each started from the smaller cell's displacements, with the k-point (0.188, −0.147, −0.458).

The perfect supercell's runs took 14 min of wall time on 60 CPU cores. VASP's last iterations for it, and its energy in eV, were these.

```
       N       E                     dE             d eps       ncg     rms          rms(c)
DAV:   1    -0.220620408998E+04   -0.22062E+04   -0.37667E+00  1860   0.257E+00    0.109E+00
DAV:   2    -0.220619557549E+04    0.85145E-02   -0.12829E-01  1830   0.110E+00    0.554E-01
DAV:   3    -0.220619180338E+04    0.37721E-02   -0.28860E-02  1875   0.364E-01    0.293E-01
DAV:   4    -0.220619273914E+04   -0.93576E-03   -0.20295E-02  1860   0.324E-01    0.145E-01
DAV:   5    -0.220619302225E+04   -0.28312E-03   -0.50285E-03  1800   0.185E-01    0.103E-01
DAV:   6    -0.220619296010E+04    0.62154E-04   -0.88668E-04  1125   0.934E-02
   1 F= -.22061930E+04 E0= -.22061930E+04  d E =-.612688E-12

  free  energy   TOTEN  =     -2206.19296010 eV
  energy  without entropy=    -2206.19296010  energy(sigma->0) =    -2206.19296010
```

It printed this electrostatic potential at each atom, as an electron's energy in eV. Its atoms are Na 1 to 42, Zn 43 to 126, As 127 to 168 and Se 169 to 210.

```
       1 -52.2304       2 -52.2060       3 -52.0352       4 -51.9239       5 -52.0523
       6 -52.1828       7 -52.2332       8 -52.2061       9 -52.0333      10 -51.9261
      11 -52.0553      12 -52.1819      13 -52.2323      14 -52.2077      15 -52.0333
      16 -51.9298      17 -52.0547      18 -52.1802      19 -52.2314      20 -52.2059
      21 -52.0350      22 -51.9311      23 -52.0530      24 -52.1833      25 -52.2360
      26 -52.2058      27 -52.0322      28 -51.9271      29 -52.0549      30 -52.1825
      31 -52.2330      32 -52.2070      33 -52.0408      34 -51.9242      35 -52.0480
      36 -52.1791      37 -52.2325      38 -52.2089      39 -52.0367      40 -51.9277
      41 -52.0515      42 -52.1833      43 -42.2586      44 -42.4519      45 -42.7022
      46 -42.4667      47 -42.5194      48 -42.3177      49 -42.4947      50 -42.2613
      51 -42.6513      52 -42.4472      53 -42.3631      54 -42.6151      55 -42.2584
      56 -42.4455      57 -42.7040      58 -42.4706      59 -42.5190      60 -42.3167
      61 -42.4919      62 -42.2607      63 -42.6479      64 -42.4453      65 -42.3652
      66 -42.6128      67 -42.2585      68 -42.4501      69 -42.7053      70 -42.4653
      71 -42.5164      72 -42.3170      73 -42.4933      74 -42.2615      75 -42.6440
      76 -42.4408      77 -42.3657      78 -42.6108      79 -42.2563      80 -42.4454
      81 -42.7052      82 -42.4657      83 -42.5220      84 -42.3175      85 -42.4927
      86 -42.2605      87 -42.6452      88 -42.4455      89 -42.3666      90 -42.6170
      91 -42.2595      92 -42.4517      93 -42.7055      94 -42.4704      95 -42.5164
      96 -42.3212      97 -42.4917      98 -42.2604      99 -42.6455     100 -42.4426
     101 -42.3670     102 -42.6120     103 -42.2552     104 -42.4445     105 -42.7017
     106 -42.4652     107 -42.5201     108 -42.3207     109 -42.4971     110 -42.2658
     111 -42.6458     112 -42.4480     113 -42.3666     114 -42.6128     115 -42.2575
     116 -42.4454     117 -42.7081     118 -42.4691     119 -42.5178     120 -42.3136
     121 -42.4945     122 -42.2638     123 -42.6489     124 -42.4463     125 -42.3725
     126 -42.6181     127 -55.8766     128 -55.9152     129 -55.7557     130 -55.7009
     131 -55.8893     132 -55.8130     133 -55.8784     134 -55.9114     135 -55.7556
     136 -55.6980     137 -55.8881     138 -55.8074     139 -55.8837     140 -55.9126
     141 -55.7586     142 -55.7043     143 -55.8841     144 -55.8086     145 -55.8767
     146 -55.9139     147 -55.7567     148 -55.6999     149 -55.8853     150 -55.8127
     151 -55.8784     152 -55.9193     153 -55.7568     154 -55.7001     155 -55.8831
     156 -55.8115     157 -55.8757     158 -55.9112     159 -55.7593     160 -55.7041
     161 -55.8882     162 -55.8070     163 -55.8817     164 -55.9198     165 -55.7543
     166 -55.6987     167 -55.8890     168 -55.8153     169 -59.7015     170 -60.2874
     171 -60.0832     172 -60.0721     173 -60.2286     174 -60.1846     175 -59.7109
     176 -60.2839     177 -60.0857     178 -60.0702     179 -60.2266     180 -60.1846
     181 -59.7056     182 -60.2885     183 -60.0883     184 -60.0677     185 -60.2169
     186 -60.1829     187 -59.7031     188 -60.2811     189 -60.0934     190 -60.0731
     191 -60.2218     192 -60.1860     193 -59.7009     194 -60.2869     195 -60.0882
     196 -60.0749     197 -60.2145     198 -60.1896     199 -59.6991     200 -60.2812
     201 -60.0954     202 -60.0689     203 -60.2264     204 -60.1887     205 -59.7007
     206 -60.2814     207 -60.0837     208 -60.0762     209 -60.2178     210 -60.1970
```

#### The As-on-Se antisite at −1

VASP's energies, step by step, were these.

```
   1 F= -.22024418E+04 E0= -.22024418E+04  d E =-.147198E-25
   1 F= -.22026827E+04 E0= -.22026827E+04  d E =-.220268E+04
   2 F= -.22027257E+04 E0= -.22027257E+04  d E =-.220273E+04
   3 F= -.22027363E+04 E0= -.22027363E+04  d E =-.220274E+04
   4 F= -.22027424E+04 E0= -.22027424E+04  d E =-.220274E+04
   5 F= -.22027455E+04 E0= -.22027455E+04  d E =-.220275E+04
   6 F= -.22027470E+04 E0= -.22027470E+04  d E =-.220275E+04
   7 F= -.22027485E+04 E0= -.22027485E+04  d E =-.220275E+04
   8 F= -.22027299E+04 E0= -.22027299E+04  d E =-.220273E+04
   9 F= -.22027528E+04 E0= -.22027528E+04  d E =-.220275E+04
  10 F= -.22027563E+04 E0= -.22027563E+04  d E =-.220276E+04
  11 F= -.22027568E+04 E0= -.22027568E+04  d E =-.220276E+04
  12 F= -.22027636E+04 E0= -.22027636E+04  d E =-.220276E+04
  13 F= -.22027633E+04 E0= -.22027633E+04  d E =-.220276E+04
  14 F= -.22027671E+04 E0= -.22027671E+04  d E =-.220277E+04
  15 F= -.22027636E+04 E0= -.22027636E+04  d E =-.220276E+04
  16 F= -.22027690E+04 E0= -.22027690E+04  d E =-.220277E+04
  17 F= -.22027666E+04 E0= -.22027666E+04  d E =-.220277E+04
  18 F= -.22027691E+04 E0= -.22027691E+04  d E =-.220277E+04
  19 F= -.22027541E+04 E0= -.22027541E+04  d E =-.220275E+04
   1 F= -.22027541E+04 E0= -.22027541E+04  d E =-.277510E-13

  free  energy   TOTEN  =     -2202.75410454 eV
  energy  without entropy=    -2202.75410454  energy(sigma->0) =    -2202.75410454
```

Its potentials at the atoms were these. Its atoms are Na 1 to 42, Zn 43 to 126, As 127 to 169 and Se 170 to 210.

```
       1 -51.9621       2 -51.9381       3 -52.2935       4 -52.0211       5 -52.1067
       6 -52.4173       7 -51.9507       8 -51.9351       9 -52.2965      10 -52.0231
      11 -52.1066      12 -52.4153      13 -51.8464      14 -51.8979      15 -52.2948
      16 -52.0390      17 -52.1095      18 -52.4109      19 -51.9293      20 -51.9644
      21 -52.2957      22 -52.0197      23 -52.1289      24 -52.4112      25 -51.9638
      26 -51.9435      27 -52.2944      28 -52.0217      29 -52.1108      30 -52.4101
      31 -51.8434      32 -51.8929      33 -52.3008      34 -52.0144      35 -52.1112
      36 -52.4149      37 -51.8544      38 -51.8913      39 -52.2976      40 -52.0258
      41 -52.1245      42 -52.4123      43 -42.1558      44 -42.2689      45 -42.0813
      46 -41.8592      47 -42.8034      48 -42.6168      49 -42.7075      50 -42.4484
      51 -42.6130      52 -42.3774      53 -42.5448      54 -42.7831      55 -42.1756
      56 -42.2971      57 -42.2751      58 -42.0113      59 -42.8024      60 -42.6077
      61 -42.7041      62 -42.4533      63 -42.6025      64 -42.3817      65 -42.5357
      66 -42.7765      67 -42.1490      68 -42.2931      69 -42.0782      70 -41.9990
      71 -42.8070      72 -42.6112      73 -42.7083      74 -42.4599      75 -42.6101
      76 -42.3778      77 -42.5435      78 -42.7844      79 -42.1662      80 -42.3121
      81 -42.2834      82 -42.0106      83 -42.8055      84 -42.6109      85 -42.7042
      86 -42.4482      87 -42.6019      88 -42.3749      89 -42.5500      90 -42.7731
      91 -42.1699      92 -42.2957      93 -42.2837      94 -42.0054      95 -42.7988
      96 -42.6174      97 -42.7073      98 -42.4530      99 -42.6103     100 -42.3774
     101 -42.5519     102 -42.7759     103 -42.1640     104 -42.3043     105 -42.2734
     106 -42.0026     107 -42.8048     108 -42.6155     109 -42.7142     110 -42.4575
     111 -42.5992     112 -42.3977     113 -42.5382     114 -42.7765     115 -42.1590
     116 -42.2951     117 -42.0769     118 -42.0059     119 -42.8058     120 -42.6094
     121 -42.7054     122 -42.4578     123 -42.6145     124 -42.3749     125 -42.5603
     126 -42.7780     127 -55.7298     128 -55.3513     129 -56.0429     130 -55.8987
     131 -55.8285     132 -55.9904     133 -55.2981     134 -55.7504     135 -55.4871
     136 -56.0378     137 -55.8962     138 -55.8095     139 -55.9791     140 -55.7141
     141 -55.3479     142 -56.0518     143 -55.8994     144 -55.8167     145 -55.9700
     146 -55.7436     147 -55.4788     148 -56.0422     149 -55.8965     150 -55.8248
     151 -55.9888     152 -55.7344     153 -55.4773     154 -56.0418     155 -55.9017
     156 -55.8115     157 -55.9936     158 -55.7392     159 -55.4661     160 -56.0452
     161 -55.9080     162 -55.8210     163 -55.9862     164 -55.7283     165 -55.3545
     166 -56.0471     167 -55.8922     168 -55.8154     169 -55.9946     170 -59.6426
     171 -60.3640     172 -60.2860     173 -60.1651     174 -60.3436     175 -59.6437
     176 -59.8409     177 -60.3634     178 -60.2843     179 -60.1827     180 -60.3486
     181 -59.6358     182 -59.8278     183 -60.3672     184 -60.2881     185 -60.1640
     186 -60.3519     187 -59.6406     188 -59.8383     189 -60.3678     190 -60.2839
     191 -60.1732     192 -60.3365     193 -59.6430     194 -59.8369     195 -60.3666
     196 -60.2872     197 -60.1717     198 -60.3440     199 -59.6286     200 -59.8327
     201 -60.3711     202 -60.2863     203 -60.1712     204 -60.3504     205 -59.6413
     206 -59.8233     207 -60.3601     208 -60.2901     209 -60.1795     210 -60.3585
```

The difference from the perfect cell is −2202.7541 − (−2206.1930) = 3.439 eV, and E_corr = −0.038 − (−1)(0.012) = −0.026 eV. So the formation energy changes by (3.413) − (3.429) = −0.02 eV. The relaxation took 35 min of wall time on 60 CPU cores.

#### The Se-on-As antisite at +1

VASP's energies, step by step, were these.

```
   1 F= -.22087434E+04 E0= -.22087434E+04  d E =-.648730E-25
   1 F= -.22090204E+04 E0= -.22090204E+04  d E =-.220902E+04
   2 F= -.22090648E+04 E0= -.22090648E+04  d E =-.220906E+04
   3 F= -.22090692E+04 E0= -.22090692E+04  d E =-.220907E+04
   4 F= -.22090805E+04 E0= -.22090805E+04  d E =-.220908E+04
   5 F= -.22090797E+04 E0= -.22090797E+04  d E =-.220908E+04
   6 F= -.22090839E+04 E0= -.22090839E+04  d E =-.220908E+04
   7 F= -.22088158E+04 E0= -.22088158E+04  d E =-.220882E+04
   8 F= -.22090708E+04 E0= -.22090708E+04  d E =-.220907E+04
   9 F= -.22090913E+04 E0= -.22090913E+04  d E =-.220909E+04
  10 F= -.22091013E+04 E0= -.22091013E+04  d E =-.220910E+04
  11 F= -.22091091E+04 E0= -.22091091E+04  d E =-.220911E+04
  12 F= -.22091074E+04 E0= -.22091074E+04  d E =-.220911E+04
  13 F= -.22091131E+04 E0= -.22091131E+04  d E =-.220911E+04
  14 F= -.22091135E+04 E0= -.22091135E+04  d E =-.220911E+04
  15 F= -.22091152E+04 E0= -.22091152E+04  d E =-.220912E+04
   1 F= -.22091163E+04 E0= -.22091163E+04  d E =-.460759E-20

  free  energy   TOTEN  =     -2209.11629062 eV
  energy  without entropy=    -2209.11629062  energy(sigma->0) =    -2209.11629062
```

Its potentials at the atoms were these. Its atoms are Na 1 to 42, Zn 43 to 126, As 127 to 167 and Se 168 to 210.

```
       1 -51.9787       2 -51.9727       3 -52.3615       4 -51.8684       5 -51.9617
       6 -52.4635       7 -51.9834       8 -51.9706       9 -52.2887      10 -51.8721
      11 -51.9703      12 -52.3912      13 -51.9787      14 -51.9753      15 -52.3585
      16 -51.8721      17 -51.9634      18 -52.4674      19 -51.9767      20 -51.9731
      21 -52.2707      22 -51.8758      23 -51.9691      24 -52.4336      25 -51.9817
      26 -51.9719      27 -52.2783      28 -51.8715      29 -51.9671      30 -52.4355
      31 -51.9740      32 -51.9748      33 -52.2709      34 -51.8715      35 -51.9647
      36 -52.4408      37 -51.9747      38 -51.9727      39 -52.3584      40 -51.8644
      41 -51.9663      42 -52.4664      43 -42.0803      44 -42.2328      45 -42.4365
      46 -42.1950      47 -43.2817      48 -42.9300      49 -42.5486      50 -42.3167
      51 -42.4985      52 -42.2583      53 -42.4159      54 -42.6454      55 -42.0766
      56 -42.2334      57 -42.4360      58 -42.1967      59 -43.0165      60 -42.9354
      61 -42.5511      62 -42.3202      63 -42.4916      64 -42.2554      65 -42.3998
      66 -42.6418      67 -42.0834      68 -42.2335      69 -42.4399      70 -42.1942
      71 -43.0254      72 -42.7931      73 -42.5483      74 -42.3168      75 -42.4926
      76 -42.2484      77 -42.4046      78 -42.6491      79 -42.0758      80 -42.2339
      81 -42.4401      82 -42.1934      83 -43.0124      84 -42.7865      85 -42.5542
      86 -42.3150      87 -42.4933      88 -42.2470      89 -42.4097      90 -42.6455
      91 -42.0732      92 -42.2342      93 -42.4392      94 -42.2016      95 -43.0057
      96 -42.7836      97 -42.5488      98 -42.3183      99 -42.4902     100 -42.2475
     101 -42.4021     102 -42.6447     103 -42.0769     104 -42.2300     105 -42.4366
     106 -42.1947     107 -43.0142     108 -42.9220     109 -42.5504     110 -42.3257
     111 -42.4870     112 -42.2537     113 -42.4020     114 -42.6410     115 -42.0754
     116 -42.2347     117 -42.4379     118 -42.1970     119 -43.0285     120 -42.7696
     121 -42.5506     122 -42.3189     123 -42.4904     124 -42.2426     125 -42.4093
     126 -42.6541     127 -55.6683     128 -55.6428     129 -55.7735     130 -55.7045
     131 -55.8568     132 -55.6744     133 -55.6382     134 -56.2470     135 -55.7671
     136 -55.6973     137 -55.8528     138 -55.6737     139 -55.6427     140 -56.2460
     141 -55.7694     142 -55.6985     143 -55.8483     144 -55.6675     145 -55.6446
     146 -56.2423     147 -55.7722     148 -55.7002     149 -55.8586     150 -55.6718
     151 -55.6458     152 -56.2335     153 -55.7708     154 -55.6931     155 -55.8588
     156 -55.6690     157 -55.6383     158 -56.2409     159 -55.7722     160 -55.6903
     161 -55.8610     162 -55.6701     163 -55.6443     164 -56.2370     165 -55.7673
     166 -55.6941     167 -55.8603     168 -60.8819     169 -59.5397     170 -60.0283
     171 -60.7055     172 -60.1430     173 -60.0812     174 -60.2431     175 -59.5482
     176 -60.0192     177 -60.6840     178 -60.1456     179 -60.0845     180 -60.2207
     181 -59.5447     182 -60.0316     183 -60.5999     184 -60.1327     185 -60.0702
     186 -60.2275     187 -59.5427     188 -60.0207     189 -60.5936     190 -60.1470
     191 -60.0747     192 -60.2208     193 -59.5453     194 -60.0282     195 -60.5862
     196 -60.1402     197 -60.0733     198 -60.2289     199 -59.5432     200 -60.0239
     201 -60.6749     202 -60.1432     203 -60.0803     204 -60.2274     205 -59.5428
     206 -60.0185     207 -60.5775     208 -60.1377     209 -60.0710     210 -60.2285
```

The difference from the perfect cell is −2209.1163 − (−2206.1930) = −2.923 eV, and E_corr = −0.038 − (+1)(−0.011) = −0.027 eV. So the formation energy changes by (−2.950) − (−2.898) = −0.05 eV. The relaxation took 76 min of wall time on 60 CPU cores.

The tables and diagrams keep the smaller cell's energies, so that all the defects are treated alike.

### Equilibrium

A charge state's concentration is its sites per cm³ times exp(−E_f/kT), held below the number of sites, which a defect's charges share, and the Fermi level is where all charges cancel. Different defects don't compete for a site. Only the chosen site and its equivalents are counted. The entropy of vibrations and of spins is left out, as are clusters of defects. Free carriers follow Boltzmann's statistics in one parabolic valley, whose mass comes from the curvatures along x, y and z at the band's very edge. Those are taken from the calculation that relaxed the crystal. In a band this undercounts the states, and so the carriers, if there are several valleys, other bands near the edge, or a heavy direction between the axes. For holes the inverse masses along x, y and z are 4.247, 4.236 and 0.000, of which any under 0.02 in size counts as that, so the mass is (2² × 0.24 × 0.24 × 50.00)^(1/3) = 2.23, where the first factor is the edge's degeneracy. For electrons the inverse masses along x, y and z are 6.436, 6.436 and 2.908, so the mass is (1² × 0.16 × 0.16 × 0.34)^(1/3) = 0.20, where the first factor is the edge's degeneracy. A band then offers 2(2πmkT/h²)^(3/2) states, which at 600 K is 2.4×10²⁰ cm⁻³ for holes and 6.5×10¹⁸ cm⁻³ for electrons. The temperatures are chosen to show the trend, and aren't a recipe for growth. The crystal may not survive the higher ones.

#### Se-rich

|  | 450 K | 600 K | 750 K | 900 K | E_f at 600 K (eV) |
|---|---|---|---|---|---|
| Fermi level (eV) | 0.18 | 0.18 | 0.19 | 0.19 |  |
| As-on-Se antisite at −1 (cm⁻³) | 2.5×10¹⁸ | 1.3×10¹⁹ | 3.6×10¹⁹ | 7.0×10¹⁹ | 0.25 |
| Se-on-As antisite at +1 (cm⁻³) | 1.1×10¹⁸ | 6.5×10¹⁸ | 1.8×10¹⁹ | 3.5×10¹⁹ | 0.28 |
| Na-on-Zn antisite at −1 (cm⁻³) | 1.5×10¹⁴ | 8.8×10¹⁵ | 1.1×10¹⁷ | 5.6×10¹⁷ | 0.63 |
| Na vacancy at −1 (cm⁻³) | 1.5×10¹⁴ | 8.8×10¹⁵ | 1.0×10¹⁷ | 5.5×10¹⁷ | 0.63 |
| Zn vacancy at −2 (cm⁻³) | 4.8×10¹² | 7.1×10¹⁴ | 1.5×10¹⁶ | 1.2×10¹⁷ | 0.76 |
| Na interstitial at +1 (cm⁻³) | 2.7×10¹² | 4.0×10¹⁴ | 7.8×10¹⁵ | 5.6×10¹⁶ | 0.79 |
| Zn-on-Na antisite at +1 (cm⁻³) | 4.5×10¹⁰ | 1.9×10¹³ | 6.7×10¹⁴ | 7.3×10¹⁵ | 0.94 |
| Zn vacancy at −1 (cm⁻³) | 4.8×10⁹ | 3.8×10¹² | 2.1×10¹⁴ | 3.2×10¹⁵ | 1.03 |
| As-on-Zn antisite at +1 (cm⁻³) | 7.9×10⁷ | 1.6×10¹¹ | 1.5×10¹³ | 3.0×10¹⁴ | 1.19 |
| As-on-Zn antisite at 0 (cm⁻³) | 6.0×10² | 2.4×10⁷ | 1.4×10¹⁰ | 9.7×10¹¹ | 1.64 |
| Zn interstitial at 0 (cm⁻³) | 1.9×10² | 1.0×10⁷ | 7.0×10⁹ | 5.5×10¹¹ | 1.69 |
| As vacancy at +1 (cm⁻³) | 9.8×10¹ | 5.9×10⁶ | 4.2×10⁹ | 3.4×10¹¹ | 1.72 |
| Zn-on-Na antisite at 0 (cm⁻³) | 6.7×10¹ | 4.7×10⁶ | 3.8×10⁹ | 3.3×10¹¹ | 1.73 |
| Se vacancy at +1 (cm⁻³) | 5.2×10¹ | 3.7×10⁶ | 2.9×10⁹ | 2.5×10¹¹ | 1.74 |
| Free holes (cm⁻³) | 1.4×10¹⁸ | 6.6×10¹⁸ | 1.8×10¹⁹ | 3.6×10¹⁹ |  |
| Free electrons (cm⁻³) | 2.9×10⁷ | 2.9×10¹⁰ | 2.0×10¹² | 3.6×10¹³ |  |
| Fermi level after cooling to 300 K (eV) | 0.11 | 0.07 | 0.04 | 0.02 |  |
| Free holes after cooling (cm⁻³) | 1.4×10¹⁸ | 6.6×10¹⁸ | 1.8×10¹⁹ | 3.6×10¹⁹ |  |
| Free electrons after cooling (cm⁻³) | 2.1×10⁰ | under 1 | under 1 | under 1 |  |

For example, the As-on-Se antisite at −1 has 1.6×10²¹ sites per cm³, and at 600 K it costs 0.247 eV, where kT is 0.0517 eV. That gives 1.3×10¹⁹ cm⁻³.

The neutrality was solved again 300 times, with each formation energy drawn independently from its error bar. The middle 68% of those put the Fermi level at 600 K at −0.04 to 0.24 eV and the As-on-Se antisite at −1 at 1.8×10¹⁷ to 1.0×10²⁰ cm⁻³, and after cooling gave 2.4×10¹⁸ to 4.8×10²⁰ free holes and under 1 to 1.2×10⁰ free electrons per cm³.

#### Se-poor

|  | 450 K | 600 K | 750 K | 900 K | E_f at 600 K (eV) |
|---|---|---|---|---|---|
| Fermi level (eV) | 0.16 | 0.17 | 0.17 | 0.18 |  |
| As-on-Se antisite at −1 (cm⁻³) | 3.1×10¹⁸ | 1.5×10¹⁹ | 4.0×10¹⁹ | 7.8×10¹⁹ | 0.24 |
| Se-on-As antisite at +1 (cm⁻³) | 8.9×10¹⁷ | 5.6×10¹⁸ | 1.6×10¹⁹ | 3.2×10¹⁹ | 0.29 |
| Na interstitial at +1 (cm⁻³) | 2.5×10¹⁵ | 6.7×10¹⁶ | 4.7×10¹⁷ | 1.7×10¹⁸ | 0.52 |
| Na-on-Zn antisite at −1 (cm⁻³) | 3.6×10¹³ | 3.0×10¹⁵ | 4.5×10¹⁶ | 2.8×10¹⁷ | 0.68 |
| Zn-on-Na antisite at +1 (cm⁻³) | 1.9×10¹¹ | 5.5×10¹³ | 1.6×10¹⁵ | 1.5×10¹⁶ | 0.89 |
| Na vacancy at −1 (cm⁻³) | 1.6×10¹¹ | 5.2×10¹³ | 1.7×10¹⁵ | 1.8×10¹⁶ | 0.89 |
| Zn vacancy at −2 (cm⁻³) | 1.3×10⁹ | 1.4×10¹² | 1.1×10¹⁴ | 1.9×10¹⁵ | 1.08 |
| Se vacancy at +1 (cm⁻³) | 4.1×10⁶ | 1.7×10¹⁰ | 2.5×10¹² | 6.9×10¹³ | 1.30 |
| As vacancy at +1 (cm⁻³) | 3.8×10⁶ | 1.7×10¹⁰ | 2.4×10¹² | 6.6×10¹³ | 1.31 |
| Zn vacancy at −1 (cm⁻³) | 2.0×10⁶ | 1.1×10¹⁰ | 2.0×10¹² | 6.6×10¹³ | 1.33 |
| Se vacancy at 0 (cm⁻³) | 6.6×10⁵ | 4.6×10⁹ | 9.4×10¹¹ | 3.2×10¹³ | 1.37 |
| Zn interstitial at 0 (cm⁻³) | 2.8×10⁵ | 2.4×10⁹ | 5.5×10¹¹ | 2.1×10¹³ | 1.41 |
| Zn-on-As antisite at +1 (cm⁻³) | 3.8×10² | 1.7×10⁷ | 9.7×10⁹ | 6.6×10¹¹ | 1.66 |
| Zn-on-Na antisite at 0 (cm⁻³) | 1.7×10² | 9.5×10⁶ | 6.6×10⁹ | 5.2×10¹¹ | 1.69 |
| Free holes (cm⁻³) | 2.2×10¹⁸ | 9.6×10¹⁸ | 2.4×10¹⁹ | 4.5×10¹⁹ |  |
| Free electrons (cm⁻³) | 1.8×10⁷ | 2.0×10¹⁰ | 1.5×10¹² | 2.9×10¹³ |  |
| Fermi level after cooling to 300 K (eV) | 0.09 | 0.06 | 0.03 | 0.02 |  |
| Free holes after cooling (cm⁻³) | 2.2×10¹⁸ | 9.6×10¹⁸ | 2.4×10¹⁹ | 4.5×10¹⁹ |  |
| Free electrons after cooling (cm⁻³) | 1.3×10⁰ | under 1 | under 1 | under 1 |  |

For example, the As-on-Se antisite at −1 has 1.6×10²¹ sites per cm³, and at 600 K it costs 0.239 eV, where kT is 0.0517 eV. That gives 1.5×10¹⁹ cm⁻³.

The neutrality was solved again 300 times, with each formation energy drawn independently from its error bar. The middle 68% of those put the Fermi level at 600 K at 0.02 to 0.30 eV and the As-on-Se antisite at −1 at 1.4×10¹⁸ to 2.6×10²⁰ cm⁻³, and after cooling gave 6.8×10¹⁷ to 1.5×10²⁰ free holes and under 1 to 4.3×10⁰ free electrons per cm³.

In cooling, each kind of defect keeps the number that it had when hot, and only its charge changes.

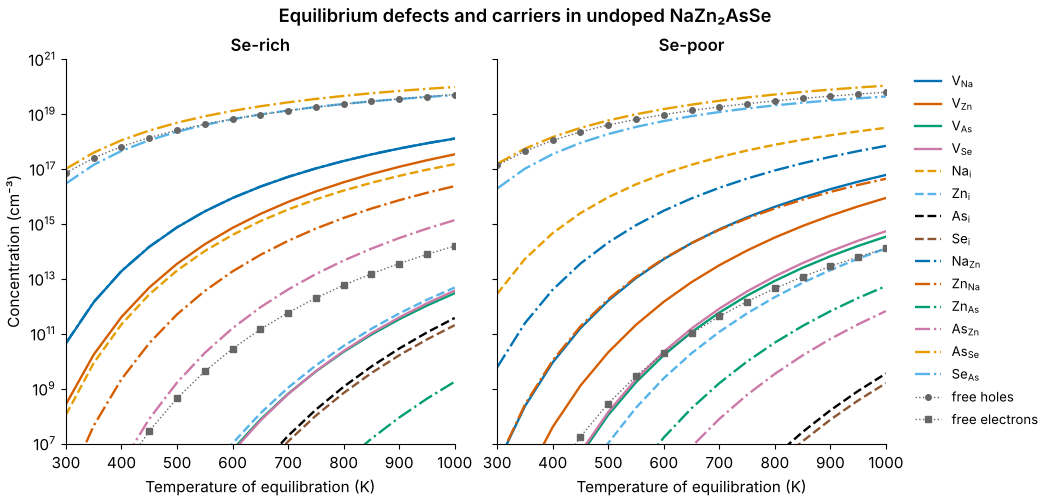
The concentrations of defects, summed over their charge states, and of carriers, if the crystal reaches equilibrium at each temperature. The formation energies and chemical potentials are those at 0 K. Two defects that compensate each other have nearly the same curve, so one can hide the other. What stays below the axis is left out.

#### With the masses of the whole bands

The calculation of the carriers' transport fitted the whole of its own r²SCAN bands, and gave density-of-states masses at 300 K of 0.89 for holes and 0.20 for electrons. Such masses change with the temperature, but held at those values they make 2(2πmkT/h²)^(3/2) at 600 K 6.0×10¹⁹ and 6.3×10¹⁸ cm⁻³. Solving the neutrality again with them shows how much the masses matter.

| Condition | Fermi level at 600 K (eV) | Free holes (cm⁻³) | Free electrons (cm⁻³) | Holes after cooling (cm⁻³) | Electrons after cooling (cm⁻³) |
|---|---|---|---|---|---|
| Se-rich | 0.17 | 2.1×10¹⁸ | 2.2×10¹⁰ | 2.1×10¹⁸ | under 1 |
| Se-poor | 0.15 | 3.3×10¹⁸ | 1.4×10¹⁰ | 3.3×10¹⁸ | under 1 |

Everything else here keeps the masses at the edges.

#### Every corner

The two conditions needn't be the extremes for the carriers, so here is the equilibrium at 600 K at each corner of the chemical potentials, in the order of their table.

| Δμ (eV) | Fermi level (eV) | Commonest defect (cm⁻³) | Holes after cooling (cm⁻³) | Electrons after cooling (cm⁻³) |
|---|---|---|---|---|
| −1.35 −0.19 −0.20 −1.46 | 0.15 | As-on-Se antisite at −1, 1.7×10¹⁹ | 1.3×10¹⁹ | under 1 |
| −1.24 −0.30 −0.14 −1.41 | 0.15 | As-on-Se antisite at −1, 1.8×10¹⁹ | 1.3×10¹⁹ | under 1 |
| −1.09 0.00 −0.59 −1.70 | 0.27 | As-on-Se antisite at −1, 9.9×10¹⁸ | 1.3×10¹⁸ | 2.3×10⁰ |
| −1.05 0.00 −0.54 −1.78 | 0.17 | As-on-Se antisite at −1, 1.5×10¹⁹ | 9.6×10¹⁸ | under 1 |
| −1.30 −0.28 −0.15 −1.36 | 0.18 | As-on-Se antisite at −1, 1.3×10¹⁹ | 6.6×10¹⁸ | under 1 |
| −1.17 −0.27 −0.16 −1.51 | 0.10 | As-on-Se antisite at −1, 3.8×10¹⁹ | 3.6×10¹⁹ | under 1 |
| −1.25 0.00 −0.48 −1.66 | 0.21 | As-on-Se antisite at −1, 1.1×10¹⁹ | 3.8×10¹⁸ | under 1 |
| −1.16 0.00 −0.57 −1.65 | 0.31 | As-on-Se antisite at −1, 9.5×10¹⁸ | 6.0×10¹⁷ | 4.9×10⁰ |

### Limits on doping

Doping moves the Fermi level towards a band, which makes the defects of opposite sign cheaper, and it stops where one of them costs nothing. Each limit is taken at the point of the chemical potentials' region that favours it most, which a linear programme finds, and which can lie between corners. For p-type doping that is Δμ = −1.17 eV for Na, −0.27 eV for Zn, −0.16 eV for As and −1.51 eV for Se. For n-type doping that is Δμ = −1.16 eV for Na, 0.00 eV for Zn, −0.57 eV for As and −1.65 eV for Se. No native donor forbids p-type doping under the best conditions: the first, the Se-on-As antisite at +1, would cost nothing only with the Fermi level 0.24 eV inside the band. Even under the best conditions for n-type doping, the As-on-Se antisite at −1 costs nothing once the Fermi level rises to 0.57 eV, which is 0.61 eV short of the conduction band. This says nothing of whether a suitable dopant exists.

### Limits

The supercell has 120 atoms. In 210 atoms the energy changed by −0.02 eV for the As-on-Se antisite at −1 and −0.05 eV for the Se-on-As antisite at +1. Each kind was calculated on one site, from one start for each charge, except for the few that were started again, where the lowest corrected formation energy counts. Clusters and impurities are left out, so the commonest defect is only that among defects of single atoms. In 1 of the states that count the energy had nearly stopped falling, but a force of over 0.1 eV/Å was left. The error bars cover the k-points, the charge correction and the unfinished relaxation, and leave out the cell's size, the functional and any lower minimum that no start found. The two functionals put the valence and conduction edges 0.25 and 0.17 eV apart. A level's distance from an edge depends on the functional by at least that much, and by more for any that gives a wider gap than HSE06. A level outside the semilocal gap is in the gap only by that shift, and may really be shallow. Charges beyond those listed weren't tried. Semilocal DFT tends to bind holes too weakly. Only one of the polymorph's orderings was used, and it stands for orderings with 23% of the weight at 300 K.

## Dopants and hydrogen in polymorph F2 of NaZn₂AsSe

### The set-up

A dopant is useful if it takes a site as an ion of another charge, and leaves its spare electron or hole in a band. For each of the crystal's ions, the ion of one charge more or less that is nearest to it in tabulated radius, from a list of common dopants, was tried where one was near enough. Hydrogen, which gets into most crystals, was put between the sites.

The supercell of 120 atoms, the settings of VASP's r²SCAN+rVV10, the formation energy and the crystal's chemical potentials are those of the native point defects. There the perfect cell's energy was −1256.1357 eV, and HSE06's band edges gave E_v = 2.221 eV and a gap of 1.18 eV.

### The dopants' chemical potentials

Each dopant is as rich as it can be without forming its pure element, or one of a few of its binaries with the crystal's elements. Its other compounds weren't calculated, and any that form first would raise its formation energy, so these values favour dissolving it. The transition levels don't depend on that. A substitute was tried ionised and neutral, and with one more carrier if the neutral one kept its first, since two carriers together can be cheaper than one.

VASP's last line for each pure dopant is this, with the cell that it's for.

```
Sc2     1 F= -.22179520E+02 E0= -.22170399E+02  d E =-.182421E-01
Te3     1 F= -.75736764E+02 E0= -.75736744E+02  d E =-.405979E-04
Br4     1 F= -.52246917E+02 E0= -.52246917E+02  d E =-.217037E-35
Ca1     1 F= -.67532864E+01 E0= -.67508473E+01  d E =-.487821E-02
Li1     1 F= -.23163638E+01 E0= -.23147652E+01  d E =-.319722E-02
P4      1 F= -.35570769E+02 E0= -.35570769E+02  d E =-.110879E-23
H2      1 F= -.67942095E+01 E0= -.67942095E+01  d E =-.125739E-33
```

So for each atom they have −11.0852 eV for Sc, −25.2456 eV for Te, −13.0617 eV for Br, −6.7508 eV for Ca, −2.3148 eV for Li, −8.8927 eV for P and −3.3971 eV for H.

For the binaries it printed these.

```
Sc1As1      1 F= -.28917952E+02 E0= -.28916991E+02  d E =-.192114E-02
Sc8Se12     1 F= -.29823628E+03 E0= -.29823628E+03  d E =-.954124E-52
Na2Te1      1 F= -.35148442E+02 E0= -.35148442E+02  d E =-.130995E-33
Zn1Te1      1 F= -.34864504E+02 E0= -.34864504E+02  d E =-.105268E-19
Na1Br1      1 F= -.19968920E+02 E0= -.19968920E+02  d E =-.558443E-23
Zn2Br4      1 F= -.75407387E+02 E0= -.75407387E+02  d E =-.756613E-35
Ca12As8     1 F= -.22521661E+03 E0= -.22521661E+03  d E =-.214991E-29
Ca10As6     1 F= -.17590003E+03 E0= -.17588803E+03  d E =-.240076E-01
Ca6As6      1 F= -.14329538E+03 E0= -.14329505E+03  d E =-.662517E-03
Ca1Se1      1 F= -.25569436E+02 E0= -.25569436E+02  d E =-.267689E-11
Li6As2      1 F= -.49616171E+02 E0= -.49616171E+02  d E =-.472889E-45
Li8As8      1 F= -.14440455E+03 E0= -.14440455E+03  d E =-.571198E-24
Li2Se1      1 F= -.23062617E+02 E0= -.23062617E+02  d E =-.127996E-24
Na6P2       1 F= -.41247325E+02 E0= -.41247325E+02  d E =-.677046E-38
Na8P8       1 F= -.10557475E+03 E0= -.10557475E+03  d E =-.758944E-17
Na1H1       1 F= -.73038129E+01 E0= -.73038129E+01  d E =-.294112E-77
H8Se4       1 F= -.83974324E+02 E0= -.83974324E+02  d E =-.220535E-17
```

A binary D_m X_n with a formation energy ΔH from the pure elements allows at most Δμ(D) = (ΔH − n Δμ(X))/m.

| Binary | ΔH (eV for its formula) | Most Δμ of the dopant, Se-rich (eV) | Most Δμ of the dopant, Se-poor (eV) |
|---|---|---|---|
| ScAs | −3.24 | −3.09 | −2.69 |
| Sc₂Se₃ | −9.92 | −2.91 | −2.28 |
| Na₂Te | −3.35 | −0.75 | −1.25 |
| ZnTe | −1.06 | −0.78 | −1.06 |
| NaBr | −3.63 | −2.33 | −2.58 |
| ZnBr₂ | −3.02 | −1.37 | −1.51 |
| Ca₃As₂ | −6.86 | −2.19 | −1.93 |
| Ca₅As₃ | −10.41 | −1.99 | −1.76 |
| CaAs | −2.54 | −2.39 | −1.99 |
| CaSe | −4.66 | −3.30 | −2.88 |
| Li₃As | −3.27 | −1.04 | −0.91 |
| LiAs | −1.14 | −0.99 | −0.60 |
| Li₂Se | −4.28 | −1.46 | −1.25 |
| Na₃P | −1.91 | 1.99 | 1.25 |
| NaP | −1.03 | 0.27 | 0.02 |
| NaH | −0.63 | 0.67 | 0.42 |
| H₂Se | −0.04 | 0.66 | 0.87 |

The lowest limit counts, and the pure element's is 0.

| Dopant | Δμ, Se-rich (eV) | Δμ, Se-poor (eV) |
|---|---|---|
| Sc | −3.09, by ScAs | −2.69, by ScAs |
| Te | −0.78, by ZnTe | −1.25, by Na₂Te |
| Br | −2.33, by NaBr | −2.58, by NaBr |
| Ca | −3.30, by CaSe | −2.88, by CaSe |
| Li | −1.46, by Li₂Se | −1.25, by Li₂Se |
| P | 0.00, by P | 0.00, by P |
| H | 0.00, by H | 0.00, by H |

### Choosing each dopant's site

Each was first relaxed on every distinct site, neutral, in the potential PET-MAD, which returned these energies in eV. A star marks a relaxation that hadn't ended. An element's distinct sites are numbered, and so are the voids between the atoms, the widest first.

| Dopant | Sites |
|---|---|
| Sc-on-Zn substitute | Zn1 −405.866; Zn2 −405.651; Zn3 −405.782; Zn4 −405.394; Zn5 −405.907; Zn6 −405.524; Zn7 −405.882; Zn8 −405.481; Zn9 −405.835; Zn10 −405.450; Zn11 −405.509; Zn12 −405.883 |
| Te-on-As substitute | As1 −398.400; As2 −398.591; As3 −398.733; As4 −398.696; As5 −398.645; As6 −398.701 |
| Br-on-Se substitute | Se1 −398.531; Se2 −398.020; Se3 −398.161; Se4 −398.147; Se5 −398.098; Se6 −398.137 |
| Ca-on-Na substitute | Na1 −402.258; Na2 −402.382; Na3 −402.491; Na4 −402.559; Na5 −402.548; Na6 −402.367 |
| Li-on-Zn substitute | Zn1 −401.872; Zn2 −401.532; Zn3 −402.345; Zn4 −401.700; Zn5 −402.184; Zn6 −401.565; Zn7 −402.220; Zn8 −401.596; Zn9 −402.331; Zn10 −401.706; Zn11 −401.669; Zn12 −402.261 |
| P-on-Se substitute | Se1 −400.913; Se2 −401.552; Se3 −401.425; Se4 −401.439; Se5 −401.543; Se6 −401.483 |
| H interstitial | void 1 −402.819; void 2 −402.859; void 3 −402.484; void 4 −402.623*; void 5 −402.752; void 6 −403.055*; void 7 −402.896*; void 8 −403.146 |

Together these 56 relaxations took 3 min of wall time on 60 CPU cores.

### The dopants, one by one

Each cell's orbitals, correction and error bar are found as for the native defects.

#### The Sc-on-Zn substitute, on site Zn5

##### Charge +1

VASP printed this energy after each step of the relaxation, in eV, and then these last iterations.

```
   1 F= -.12623577E+04 E0= -.12623577E+04  d E =-.139406E-04
   1 F= -.12628225E+04 E0= -.12628219E+04  d E =-.126282E+04
   2 F= -.12629240E+04 E0= -.12629240E+04  d E =-.126292E+04
   3 F= -.12629873E+04 E0= -.12629873E+04  d E =-.126299E+04
   4 F= -.12630226E+04 E0= -.12630226E+04  d E =-.126302E+04
   5 F= -.12630384E+04 E0= -.12630384E+04  d E =-.126304E+04
   6 F= -.12630508E+04 E0= -.12630508E+04  d E =-.126305E+04
   7 F= -.12630533E+04 E0= -.12630533E+04  d E =-.126305E+04
   8 F= -.12630573E+04 E0= -.12630573E+04  d E =-.126306E+04
   9 F= -.12630606E+04 E0= -.12630606E+04  d E =-.126306E+04
  10 F= -.12630640E+04 E0= -.12630640E+04  d E =-.126306E+04
  11 F= -.12630650E+04 E0= -.12630650E+04  d E =-.126306E+04
   1 F= -.12630656E+04 E0= -.12630656E+04  d E =-.768808E-34

       N       E                     dE             d eps       ncg     rms          rms(c)
DAV:   1    -0.126306557626E+04   -0.12631E+04   -0.35320E-04   705   0.360E-02    0.185E-02
DAV:   2    -0.126306557285E+04    0.34025E-05   -0.31535E-05   570   0.243E-02    0.144E-02
DAV:   3    -0.126306556850E+04    0.43567E-05   -0.25602E-05   585   0.281E-02    0.105E-02
DAV:   4    -0.126306557176E+04   -0.32622E-05   -0.38622E-05   570   0.120E-02
   1 F= -.12630656E+04 E0= -.12630656E+04  d E =-.768808E-34

  free  energy   TOTEN  =     -1263.06557176 eV
  energy  without entropy=    -1263.06557176  energy(sigma->0) =    -1263.06557176
```

At this charge every ion could keep its nominal one. It started from the perfect crystal's positions, slightly shaken. In 13 steps F fell by 0.71 eV, E0 ended at −1263.0656 eV, and the largest force ended at 0.049 eV/Å. Its electrons are even in number, and this run had no unpaired spins. The relaxation and the second sampling of k took 34 min of wall time on 60 CPU cores.

Its atoms are Na 1 to 24, Sc 25, Zn 26 to 72, As 73 to 96 and Se 97 to 120. These are the relaxed atoms nearest to the defect, and any others that moved far.

| Atom | From the defect (Å) | Offset x, y, z (Å) | Moved (Å) |
|---|---|---|---|
| Sc25 (the defect's) | 0.00 | 0.00 0.00 0.00 | 0.19 |
| Se99 | 2.56 | −2.11 −1.23 −0.78 | 0.13 |
| Se105 | 2.58 | 0.09 2.45 −0.82 | 0.09 |
| Se111 | 2.59 | 2.16 −1.16 −0.84 | 0.06 |
| As75 | 2.59 | −0.01 0.00 2.59 | 0.04 |
| Zn54 | 3.30 | 2.06 −1.18 2.29 | 0.01 |
| Zn42 | 3.30 | 0.00 2.38 2.29 | 0.01 |
| Zn30 | 3.31 | −2.08 −1.21 2.27 | 0.05 |
| Na12 | 3.73 | 0.00 −2.43 −2.84 | 0.18 |
| Na18 | 3.74 | −2.08 1.23 −2.85 | 0.20 |
| Na6 | 3.74 | 2.11 1.23 −2.83 | 0.17 |
| Zn41 | 4.07 | −1.90 −3.59 0.25 | 0.12 |
| Zn53 | 4.08 | −4.07 0.12 0.24 | 0.14 |
| Zn65 | 4.09 | −2.03 3.55 0.20 | 0.07 |

VASP's levels round the last filled one were these, in eV.

```
 k-point     1 :       0.1880   -0.1470   -0.4580
  band No.  band energies     occupation
    498       1.6875      2.00000
    499       1.7640      2.00000
    500       1.9803      2.00000
    501       2.1462      2.00000
    502       2.2681      2.00000
    503       2.3332      2.00000
    504       3.0560      0.00000
    505       3.3817      0.00000
    506       3.4279      0.00000
    507       3.5873      0.00000
    508       3.6603      0.00000
    509       3.9669      0.00000
```

The mean potential at the atoms differs from the perfect cell's so that −0.050 eV is added to each, and the perfect cell's highest filled level, 2.042 eV, is taken away. The shares are from VASP's projections on the atoms.

| Band | Level (eV) | Filling | Atoms spanned | Largest shares |
|---|---|---|---|---|
| 502 | 0.18 | 1.00 | 11 | As73 13%, As79 13%, As91 13% |
| 503 | 0.24 | 1.00 | 11.7 | As74 13%, As80 13%, As92 13% |
| 504 | 0.96 | 0.00 | 1.9 | Sc25 72%, Zn41 7%, Zn53 6% |
| 505 | 1.29 | 0.00 | 2 | Sc25 69%, Zn53 5%, Se99 4% |
| 506 | 1.34 | 0.00 | 2 | Sc25 69%, Zn65 10%, As75 3% |
| 507 | 1.49 | 0.00 | 1.9 | Sc25 72%, Se111 4%, Se105 4% |
| 508 | 1.57 | 0.00 | 2.2 | Sc25 66%, Se99 6%, Se105 5% |
| 509 | 1.87 | 0.00 | 11 | Zn65 16%, Se117 16%, Sc25 13% |

VASP's potentials at the atoms were these, in eV.

```
       1 -51.7585       2 -51.7961       3 -52.3885       4 -51.7292       5 -51.9243
       6 -52.6033       7 -51.7582       8 -51.7962       9 -52.3968      10 -51.7285
      11 -51.9219      12 -52.6643      13 -51.7582      14 -51.7964      15 -52.3982
      16 -51.7281      17 -51.9194      18 -52.6758      19 -51.7585      20 -51.7951
      21 -52.3674      22 -51.7309      23 -51.9382      24 -52.5802      25 -54.2127
      26 -41.8747      27 -42.0071      28 -42.1924      29 -41.9589      30 -43.1158
      31 -42.5536      32 -42.2876      33 -42.3812      34 -42.1518      35 -42.4885
      36 -42.7318      37 -41.8749      38 -42.0071      39 -42.1923      40 -41.9589
      41 -43.3577      42 -43.1127      43 -42.5540      44 -42.2876      45 -42.3821
      46 -42.1532      47 -42.4779      48 -42.7279      49 -41.8750      50 -42.0071
      51 -42.1924      52 -41.9589      53 -43.3512      54 -43.1072      55 -42.5544
      56 -42.2873      57 -42.3820      58 -42.1532      59 -42.4797      60 -42.7262
      61 -41.8745      62 -42.0070      63 -42.1925      64 -41.9591      65 -43.3603
      66 -43.0560      67 -42.5562      68 -42.2889      69 -42.3825      70 -42.1517
      71 -42.4779      72 -42.7424      73 -55.4205      74 -55.3808      75 -56.5332
      76 -55.7133      77 -55.5652      78 -55.9093      79 -55.4206      80 -55.3808
      81 -56.5015      82 -55.7147      83 -55.5662      84 -55.9080      85 -55.4206
      86 -55.3808      87 -56.4847      88 -55.7145      89 -55.5658      90 -55.9099
      91 -55.4204      92 -55.3809      93 -56.4720      94 -55.7146      95 -55.5667
      96 -55.9116      97 -59.3110      98 -59.7467      99 -61.0344     100 -60.1279
     101 -59.9310     102 -60.3166     103 -59.3106     104 -59.7468     105 -60.9123
     106 -60.1301     107 -59.9325     108 -60.3001     109 -59.3108     110 -59.7468
     111 -60.8700     112 -60.1306     113 -59.9329     114 -60.2994     115 -59.3110
     116 -59.7467     117 -60.8776     118 -60.1380     119 -59.9326     120 -60.2904
```

The point-charge model gives −0.156 eV for the images. Beyond 4.10 Å the 106 far atoms' potentials differ from the model's by −0.051 V, with a scatter of 0.091 V. So E_corr = −0.156 − (+1)(−0.051) = −0.105 eV.

E_defect − E_perfect = −1263.0656 − (−1256.1357) = −6.930 eV.

With the second sampling of k the same atoms gave this.

```
   1 F= -.12705360E+04 E0= -.12705360E+04  d E =-.842725E-13
```

There the difference is −1270.5360 − (−1263.8462) = −6.690 eV. The error bar is √(0.240² + 0.091² + 0.001²), which is rounded to 0.26 eV.

Against the pure elements, with E_F = 0, E_f = −6.930 + (−0.105) + (−8.558) − (−11.085) + (+1)(2.221) = −2.29 ± 0.26 eV. It becomes −2.29 + (−0.28) − (−3.09) = 0.52 eV when Se-rich and −2.29 + (0.00) − (−2.69) = 0.41 eV when Se-poor.

##### Charge 0

VASP printed this energy after each step of the relaxation, in eV, and then these last iterations.

```
   1 F= -.12593294E+04 E0= -.12593294E+04  d E =-.140557E-28  mag=     0.9957
   1 F= -.12595570E+04 E0= -.12595570E+04  d E =-.125956E+04  mag=     0.9542
   2 F= -.12596283E+04 E0= -.12596283E+04  d E =-.125963E+04  mag=     0.9953
   3 F= -.12596449E+04 E0= -.12596449E+04  d E =-.125964E+04  mag=     1.0021
   4 F= -.12596603E+04 E0= -.12596603E+04  d E =-.125966E+04  mag=     0.9990
   5 F= -.12596687E+04 E0= -.12596687E+04  d E =-.125967E+04  mag=     0.9927
   6 F= -.12596710E+04 E0= -.12596710E+04  d E =-.125967E+04  mag=     0.9964
   7 F= -.12596726E+04 E0= -.12596726E+04  d E =-.125967E+04  mag=     0.9981
   1 F= -.12596738E+04 E0= -.12596738E+04  d E =-.633426E-45  mag=     0.9999

       N       E                     dE             d eps       ncg     rms          rms(c)
...
DAV:   8    -0.125967512320E+04    0.40587E-02   -0.71259E-03  2625   0.467E-01    0.939E-02
DAV:   9    -0.125967441325E+04    0.70995E-03   -0.76921E-03  2175   0.302E-01    0.763E-02
DAV:  10    -0.125967450303E+04   -0.89783E-04   -0.42168E-03  2070   0.118E-01    0.670E-02
DAV:  11    -0.125967404715E+04    0.45588E-03   -0.66875E-04  1620   0.200E-01    0.525E-02
DAV:  12    -0.125967364680E+04    0.40035E-03   -0.14498E-03  1785   0.268E-01    0.312E-02
DAV:  13    -0.125967377253E+04   -0.12573E-03   -0.16346E-03  1650   0.902E-02
   1 F= -.12596738E+04 E0= -.12596738E+04  d E =-.633426E-45  mag=     0.9999

  free  energy   TOTEN  =     -1259.67377253 eV
  energy  without entropy=    -1259.67377253  energy(sigma->0) =    -1259.67377253
```

It has 1 electron more than the nominal charges would give. It started from PET-MAD's structure, with the bonds round one or two ions bent to hold the extra charge, slightly shaken. In 9 steps F fell by 0.34 eV, E0 ended at −1259.6738 eV, and the largest force ended at 0.024 eV/Å. The cell's moment is 1.00 μB. The relaxation and the second sampling of k took 42 min of wall time on 60 CPU cores.

Its atoms are Na 1 to 24, Sc 25, Zn 26 to 72, As 73 to 96 and Se 97 to 120. These are the relaxed atoms nearest to the defect, and any others that moved far or hold much spin, with the moments that VASP found in their spheres.

| Atom | From the defect (Å) | Offset x, y, z (Å) | Moved (Å) | Moment (μB) |
|---|---|---|---|---|
| Sc25 (the defect's) | 0.00 | 0.00 0.00 0.00 | 0.10 | 0.53 |
| Se99 | 2.59 | −2.11 −1.23 −0.84 | 0.06 | −0.01 |
| Se105 | 2.65 | 0.02 2.44 −1.02 | 0.19 | 0.00 |
| Se111 | 2.65 | 2.12 −1.21 −1.02 | 0.17 | 0.00 |
| As75 | 2.67 | −0.11 −0.09 2.67 | 0.13 | 0.00 |
| Zn42 | 3.12 | −0.07 2.26 2.15 | 0.09 | 0.02 |
| Zn54 | 3.15 | 1.95 −1.22 2.15 | 0.06 | 0.01 |
| Zn30 | 3.28 | −2.16 −1.26 2.13 | 0.10 | 0.00 |
| Na18 | 3.66 | −2.10 1.14 −2.76 | 0.02 | 0.00 |
| Na12 | 3.68 | −0.05 −2.42 −2.77 | 0.02 | 0.00 |
| Na6 | 3.70 | 2.07 1.21 −2.82 | 0.13 | 0.00 |
| Zn41 | 4.05 | 2.06 3.49 0.08 | 0.03 | 0.04 |
| Zn53 | 4.07 | 4.07 0.01 0.08 | 0.06 | 0.03 |
| Zn65 | 4.09 | −2.04 3.54 0.05 | 0.05 | 0.00 |

VASP's levels round the last filled one were these, in eV.

```
 spin component 1
 k-point     1 :       0.1880   -0.1470   -0.4580
  band No.  band energies     occupation
    499       1.8474      1.00000
    500       1.9027      1.00000
    501       1.9540      1.00000
    502       1.9683      1.00000
    503       2.1244      1.00000
    504       3.6482      1.00000
    505       4.2115      0.00000
    506       4.2514      0.00000
    507       4.2802      0.00000
    508       4.4380      0.00000
    509       4.4570      0.00000
    510       4.4902      0.00000
 spin component 2
 k-point     1 :       0.1880   -0.1470   -0.4580
  band No.  band energies     occupation
    498       1.7915      1.00000
    499       1.8475      1.00000
    500       1.9027      1.00000
    501       1.9557      1.00000
    502       1.9760      1.00000
    503       2.1247      1.00000
    504       4.2539      0.00000
    505       4.3301      0.00000
    506       4.3778      0.00000
    507       4.4463      0.00000
    508       4.4768      0.00000
    509       4.5004      0.00000
```

The mean potential at the atoms differs from the perfect cell's so that −0.037 eV is added to each, and the perfect cell's highest filled level, 2.042 eV, is taken away. The shares are from VASP's projections on the atoms.

| Spin | Band | Level (eV) | Filling | Atoms spanned | Largest shares |
|---|---|---|---|---|---|
| up | 504 | 1.57 | 1.00 | 2 | Sc25 71%, Zn41 6%, Zn53 5% |
| up | 505 | 2.13 | 0.00 | 10.7 | Sc25 27%, Zn65 7%, Zn53 5% |
| down | 503 | 0.05 | 1.00 | 9.4 | As76 14%, As82 14%, As88 14% |
| down | 504 | 2.18 | 0.00 | 34.3 | Zn45 4%, Se119 4%, Zn69 4% |

E_defect − E_perfect = −1259.6738 − (−1256.1357) = −3.538 eV.

With the second sampling of k the same atoms gave this.

```
   1 F= -.12671255E+04 E0= -.12671255E+04  d E =-.113127E-12  mag=     0.9975
```

There the difference is −1267.1255 − (−1263.8462) = −3.279 eV. The error bar is √(0.259² + 0.001²), which is rounded to 0.26 eV.

Against the pure elements, with E_F = 0, E_f = −3.538 + (−8.558) − (−11.085) = −1.01 ± 0.26 eV. It becomes −1.01 + (−0.28) − (−3.09) = 1.79 eV when Se-rich and −1.01 + (0.00) − (−2.69) = 1.68 eV when Se-poor.

##### Charge −1, with two parallel spins

VASP printed this energy after each step of the relaxation, in eV, and then these last iterations.

```
   1 F= -.12554102E+04 E0= -.12554053E+04  d E =-.983276E-02  mag=     2.0000
   1 F= -.12554311E+04 E0= -.12554267E+04  d E =-.125543E+04  mag=     2.0000
   2 F= -.12554388E+04 E0= -.12554346E+04  d E =-.125544E+04  mag=     2.0000
   3 F= -.12554506E+04 E0= -.12554475E+04  d E =-.125545E+04  mag=     2.0000
   4 F= -.12554632E+04 E0= -.12554607E+04  d E =-.125546E+04  mag=     2.0000
   5 F= -.12554865E+04 E0= -.12554837E+04  d E =-.125549E+04  mag=     2.0000
   6 F= -.12554967E+04 E0= -.12554936E+04  d E =-.125550E+04  mag=     2.0000
   7 F= -.12555045E+04 E0= -.12555012E+04  d E =-.125550E+04  mag=     2.0000
   8 F= -.12555096E+04 E0= -.12555064E+04  d E =-.125551E+04  mag=     2.0000
   9 F= -.12555111E+04 E0= -.12555079E+04  d E =-.125551E+04  mag=     2.0000
  10 F= -.12555131E+04 E0= -.12555099E+04  d E =-.125551E+04  mag=     2.0000
  11 F= -.12555117E+04 E0= -.12555085E+04  d E =-.125551E+04  mag=     2.0000
  12 F= -.12555147E+04 E0= -.12555114E+04  d E =-.125551E+04  mag=     2.0000
   1 F= -.12555150E+04 E0= -.12555118E+04  d E =-.642460E-02  mag=     2.0000

       N       E                     dE             d eps       ncg     rms          rms(c)
...
DAV:   8    -0.125551601025E+04   -0.24912E-03   -0.99031E-03  2235   0.234E-01    0.150E-01
DAV:   9    -0.125551575337E+04    0.25688E-03   -0.21047E-03  2175   0.143E-01    0.231E-01
DAV:  10    -0.125551522854E+04    0.52483E-03   -0.44620E-03  1710   0.147E-01    0.130E-01
DAV:  11    -0.125551515757E+04    0.70970E-04   -0.46053E-03  1770   0.154E-01    0.198E-01
DAV:  12    -0.125551492628E+04    0.23129E-03   -0.28249E-03  1725   0.902E-02    0.639E-02
DAV:  13    -0.125551502424E+04   -0.97953E-04   -0.11353E-03  1560   0.548E-02
   1 F= -.12555150E+04 E0= -.12555118E+04  d E =-.642460E-02  mag=     2.0000

  free  energy   TOTEN  =     -1255.51502424 eV
  energy  without entropy=    -1255.50859964  energy(sigma->0) =    -1255.51181194
```

It has 2 electrons more than the nominal charges would give. It started from the neutral state's atoms. In 14 steps F fell by 0.10 eV, E0 ended at −1255.5118 eV, and the largest force ended at 0.017 eV/Å. The cell's moment was held at 2.00 μB. The relaxation and the second sampling of k took 24 min of wall time on 60 CPU cores.

Its atoms are Na 1 to 24, Sc 25, Zn 26 to 72, As 73 to 96 and Se 97 to 120. These are the relaxed atoms nearest to the defect, and any others that moved far or hold much spin, with the moments that VASP found in their spheres.

| Atom | From the defect (Å) | Offset x, y, z (Å) | Moved (Å) | Moment (μB) |
|---|---|---|---|---|
| Sc25 (the defect's) | 0.00 | 0.00 0.00 0.00 | 0.19 | 0.62 |
| Se99 | 2.63 | −2.05 −1.35 −0.94 | 0.06 | 0.00 |
| Se105 | 2.67 | 0.02 2.35 −1.28 | 0.34 | 0.01 |
| Se111 | 2.69 | 2.10 −1.30 −1.05 | 0.10 | 0.00 |
| As75 | 2.74 | −0.06 −0.34 2.72 | 0.31 | 0.02 |
| Zn42 | 2.85 | 0.00 1.99 2.04 | 0.21 | 0.09 |
| Zn54 | 3.22 | 1.99 −1.41 2.11 | 0.06 | 0.01 |
| Zn30 | 3.27 | −2.07 −1.48 2.06 | 0.12 | 0.01 |
| Na18 | 3.70 | −2.06 1.01 −2.90 | 0.05 | 0.00 |
| Na6 | 3.75 | 2.10 1.06 −2.92 | 0.11 | 0.00 |
| Na12 | 3.81 | 0.01 −2.55 −2.83 | 0.02 | 0.00 |
| Zn65 | 3.90 | −1.95 3.38 −0.05 | 0.06 | 0.01 |
| Zn41 | 3.91 | 2.06 3.32 −0.07 | 0.09 | 0.04 |
| Zn53 | 4.08 | −4.07 −0.14 −0.02 | 0.05 | 0.02 |

VASP's levels round the last filled one were these, in eV.

```
 spin component 1
 k-point     1 :       0.1880   -0.1470   -0.4580
  band No.  band energies     occupation
    500       1.8333      1.00000
    501       1.9908      1.00000
    502       1.9991      1.00000
    503       2.1956      1.00000
    504       3.6338      1.00000
    505       4.2114      0.85573
    506       4.2415      0.14427
    507       4.3667      0.00000
    508       4.3847      0.00000
    509       4.3982      0.00000
    510       4.4237      0.00000
    511       4.4806      0.00000
 spin component 2
 k-point     1 :       0.1880   -0.1470   -0.4580
  band No.  band energies     occupation
    498       1.7202      1.00000
    499       1.7937      1.00000
    500       1.8357      1.00000
    501       1.9926      1.00000
    502       2.0007      1.00000
    503       2.2267      1.00000
    504       4.2765      0.00000
    505       4.3729      0.00000
    506       4.4042      0.00000
    507       4.4140      0.00000
    508       4.4374      0.00000
    509       4.5002      0.00000
```

The mean potential at the atoms differs from the perfect cell's so that −0.036 eV is added to each, and the perfect cell's highest filled level, 2.042 eV, is taken away. The shares are from VASP's projections on the atoms.

| Spin | Band | Level (eV) | Filling | Atoms spanned | Largest shares |
|---|---|---|---|---|---|
| up | 503 | 0.12 | 1.00 | 8.9 | As93 17%, As87 15%, As81 14% |
| up | 504 | 1.56 | 1.00 | 2.6 | Sc25 60%, Zn42 12%, As75 6% |
| up | 505 | 2.13 | 0.86 | 9.6 | Sc25 31%, Zn41 5% |
| up | 506 | 2.16 | 0.14 | 13 | Sc25 25%, Zn41 4%, Zn63 4% |
| down | 503 | 0.15 | 1.00 | 8.7 | As93 16%, As81 15%, As87 15% |
| down | 504 | 2.20 | 0.00 | 30.3 | Zn28 5%, Zn39 5%, Zn63 5% |

VASP's potentials at the atoms were these, in eV.

```
       1 -52.3137       2 -52.1931       3 -51.9044       4 -51.9946       5 -52.0444
       6 -52.0606       7 -52.3106       8 -52.1945       9 -51.8449      10 -51.9997
      11 -52.0292      12 -52.1343      13 -52.3115      14 -52.1949      15 -51.8953
      16 -52.0036      17 -52.0365      18 -52.0351      19 -52.3123      20 -52.1965
      21 -51.9599      22 -51.9967      23 -52.0479      24 -51.9466      25 -51.9439
      26 -42.3776      27 -42.5806      28 -42.6551      29 -42.4773      30 -42.0183
      31 -42.5115      32 -42.2912      33 -42.5863      34 -42.4355      35 -42.3590
      36 -42.5892      37 -42.3763      38 -42.5804      39 -42.6541      40 -42.4750
      41 -42.1701      42 -41.8101      43 -42.5373      44 -42.2935      45 -42.5813
      46 -42.4391      47 -42.3495      48 -42.5834      49 -42.3743      50 -42.5818
      51 -42.6557      52 -42.4766      53 -42.2604      54 -42.0590      55 -42.5258
      56 -42.2990      57 -42.5789      58 -42.4369      59 -42.3471      60 -42.5753
      61 -42.3797      62 -42.5809      63 -42.6572      64 -42.4764      65 -42.3342
      66 -42.0638      67 -42.5324      68 -42.3045      69 -42.5800      70 -42.4350
      71 -42.3530      72 -42.5878      73 -55.9717      74 -55.8923      75 -55.3129
      76 -55.6866      77 -55.8407      78 -55.7534      79 -55.9712      80 -55.8922
      81 -55.4737      82 -55.6963      83 -55.8389      84 -55.7550      85 -55.9702
      86 -55.8932      87 -55.4773      88 -55.6980      89 -55.8380      90 -55.7545
      91 -55.9726      92 -55.8924      93 -55.5079      94 -55.6989      95 -55.8398
      96 -55.7538      97 -59.7722      98 -60.2108      99 -59.8826     100 -60.0442
     101 -60.1293     102 -60.1230     103 -59.7765     104 -60.2134     105 -59.6821
     106 -60.0561     107 -60.1284     108 -60.1256     109 -59.7770     110 -60.2134
     111 -59.7580     112 -60.0497     113 -60.1296     114 -60.1323     115 -59.7743
     116 -60.2122     117 -59.8358     118 -60.0879     119 -60.1271     120 -60.1193
```

The point-charge model gives −0.156 eV for the images. Beyond 4.10 Å the 106 far atoms' potentials differ from the model's by −0.104 V, with a scatter of 0.265 V. So E_corr = −0.156 − (−1)(−0.104) = −0.261 eV.

E_defect − E_perfect = −1255.5118 − (−1256.1357) = 0.624 eV.

With the second sampling of k the same atoms gave this.

```
   1 F= -.12629203E+04 E0= -.12629162E+04  d E =-.823606E-02  mag=     1.9494
```

There the difference is −1262.9162 − (−1263.8462) = 0.930 eV. The error bar is √(0.306² + 0.265² + 0.000²), which is rounded to 0.41 eV.

Against the pure elements, with E_F = 0, E_f = 0.624 + (−0.261) + (−8.558) − (−11.085) + (−1)(2.221) = 0.67 ± 0.41 eV. It becomes 0.67 + (−0.28) − (−3.09) = 3.47 eV when Se-rich and 0.67 + (0.00) − (−2.69) = 3.36 eV when Se-poor.

##### Charge −1, another start

VASP printed this energy after each step of the relaxation, in eV, and then these last iterations.

```
   1 F= -.12552498E+04 E0= -.12552434E+04  d E =-.128222E-01
   1 F= -.12552620E+04 E0= -.12552555E+04  d E =-.125526E+04
   2 F= -.12550307E+04 E0= -.12550250E+04  d E =-.125503E+04
   3 F= -.12552381E+04 E0= -.12552317E+04  d E =-.125524E+04
   4 F= -.12552554E+04 E0= -.12552488E+04  d E =-.125526E+04
   5 F= -.12552613E+04 E0= -.12552549E+04  d E =-.125526E+04
   6 F= -.12552558E+04 E0= -.12552494E+04  d E =-.125526E+04
   7 F= -.12552936E+04 E0= -.12552866E+04  d E =-.125529E+04
   8 F= -.12551855E+04 E0= -.12551777E+04  d E =-.125519E+04
   9 F= -.12553132E+04 E0= -.12553063E+04  d E =-.125531E+04
  10 F= -.12552900E+04 E0= -.12552829E+04  d E =-.125529E+04
  11 F= -.12553190E+04 E0= -.12553122E+04  d E =-.125532E+04
  12 F= -.12553321E+04 E0= -.12553253E+04  d E =-.125533E+04
  13 F= -.12553367E+04 E0= -.12553302E+04  d E =-.125534E+04
  14 F= -.12542308E+04 E0= -.12542249E+04  d E =-.125423E+04
  15 F= -.12551383E+04 E0= -.12551321E+04  d E =-.125514E+04
  16 F= -.12552890E+04 E0= -.12552824E+04  d E =-.125529E+04
  17 F= -.12553390E+04 E0= -.12553324E+04  d E =-.125534E+04
  18 F= -.12552685E+04 E0= -.12552623E+04  d E =-.125527E+04
   1 F= -.12553505E+04 E0= -.12553479E+04  d E =-.505338E-02
   1 F= -.12553540E+04 E0= -.12553522E+04  d E =-.365942E-02
   1 F= -.12552880E+04 E0= -.12552816E+04  d E =-.125529E+04
   2 F= -.12549303E+04 E0= -.12549250E+04  d E =-.125493E+04
   3 F= -.12552046E+04 E0= -.12551994E+04  d E =-.125520E+04
   4 F= -.12552805E+04 E0= -.12552743E+04  d E =-.125528E+04
   5 F= -.12552374E+04 E0= -.12552310E+04  d E =-.125524E+04
   6 F= -.12552952E+04 E0= -.12552893E+04  d E =-.125530E+04
   7 F= -.12552263E+04 E0= -.12552201E+04  d E =-.125523E+04
   8 F= -.12549232E+04 E0= -.12549170E+04  d E =-.125492E+04
   9 F= -.12551992E+04 E0= -.12551931E+04  d E =-.125520E+04
  10 F= -.12552592E+04 E0= -.12552527E+04  d E =-.125526E+04
  11 F= -.12552599E+04 E0= -.12552538E+04  d E =-.125526E+04
  12 F= -.12551490E+04 E0= -.12551431E+04  d E =-.125515E+04
   1 F= -.12552707E+04 E0= -.12552638E+04  d E =-.138548E-01
   1 F= -.12553494E+04 E0= -.12553462E+04  d E =-.637885E-02

       N       E                     dE             d eps       ncg     rms          rms(c)
DAV:   1    -0.125535252559E+04   -0.12554E+04   -0.36786E-02   840   0.568E-01    0.778E-01
DAV:   2    -0.125534980085E+04    0.27247E-02   -0.61937E-03   765   0.101E-01    0.631E-01
DAV:   3    -0.125534935265E+04    0.44820E-03   -0.54661E-04   615   0.409E-02
   1 F= -.12553494E+04 E0= -.12553462E+04  d E =-.637885E-02

  free  energy   TOTEN  =     -1255.34935265 eV
  energy  without entropy=    -1255.34297380  energy(sigma->0) =    -1255.34616322
```

It has 2 electrons more than the nominal charges would give. It started from the neutral state's atoms. In 35 steps F fell by 0.10 eV, E0 ended at −1255.3462 eV, and the largest force ended at 0.167 eV/Å. Its electrons are even in number, and this run had no unpaired spins. The last 15 of those steps, a run of their own, and the second sampling of k took 150 min of wall time on 60 CPU cores.

Its atoms are Na 1 to 24, Sc 25, Zn 26 to 72, As 73 to 96 and Se 97 to 120. These are the relaxed atoms nearest to the defect, and any others that moved far.

| Atom | From the defect (Å) | Offset x, y, z (Å) | Moved (Å) |
|---|---|---|---|
| Sc25 (the defect's) | 0.00 | 0.00 0.00 0.00 | 0.15 |
| Se99 | 2.61 | −2.09 −1.20 −0.98 | 0.15 |
| Se111 | 2.65 | 2.10 −1.24 −1.05 | 0.09 |
| Zn42 | 2.73 | 0.02 1.97 1.89 | 0.32 |
| Se105 | 2.73 | 0.06 2.40 −1.31 | 0.28 |
| As75 | 2.75 | −0.09 −0.33 2.73 | 0.43 |
| Zn54 | 3.19 | 1.96 −1.41 2.09 | 0.15 |
| Zn30 | 3.29 | −2.11 −1.43 2.08 | 0.15 |
| Na12 | 3.74 | 0.00 −2.42 −2.85 | 0.12 |
| Na18 | 3.75 | −2.07 1.13 −2.91 | 0.08 |
| Na6 | 3.80 | 2.14 1.13 −2.93 | 0.13 |
| Zn65 | 3.92 | −1.92 3.42 −0.05 | 0.11 |
| Zn41 | 3.99 | 2.05 3.42 −0.08 | 0.04 |
| Zn53 | 4.08 | 4.08 −0.01 −0.04 | 0.13 |

VASP's levels round the last filled one were these, in eV.

```
 k-point     1 :       0.1880   -0.1470   -0.4580
  band No.  band energies     occupation
    499       1.7192      2.00000
    500       1.7595      2.00000
    501       1.9353      2.00000
    502       2.1289      2.00000
    503       2.3793      2.00000
    504       4.1131      1.88809
    505       4.1581      0.11191
    506       4.3372      0.00000
    507       4.3559      0.00000
    508       4.3715      0.00000
    509       4.3812      0.00000
    510       4.4761      0.00000
```

The mean potential at the atoms differs from the perfect cell's so that −0.035 eV is added to each, and the perfect cell's highest filled level, 2.042 eV, is taken away. The shares are from VASP's projections on the atoms.

| Band | Level (eV) | Filling | Atoms spanned | Largest shares |
|---|---|---|---|---|
| 503 | 0.30 | 1.00 | 8.7 | As81 16%, As93 16%, As87 15% |
| 504 | 2.04 | 0.94 | 3.4 | Sc25 51%, Zn42 15%, As75 6% |
| 505 | 2.08 | 0.06 | 26.6 | Zn51 6%, Zn28 6%, Zn63 6% |

VASP's potentials at the atoms were these, in eV.

```
       1 -52.3383       2 -52.2951       3 -51.7512       4 -51.8784       5 -52.1744
       6 -52.0564       7 -52.3385       8 -52.2911       9 -51.6447      10 -51.8798
      11 -52.1638      12 -52.1222      13 -52.3387      14 -52.2969      15 -51.7298
      16 -51.8899      17 -52.1652      18 -52.0502      19 -52.3378      20 -52.2945
      21 -51.8203      22 -51.8764      23 -52.1795      24 -51.9682      25 -52.0677
      26 -42.3627      27 -42.6271      28 -42.7915      29 -42.5625      30 -41.8603
      31 -42.4022      32 -42.1655      33 -42.6727      34 -42.5237      35 -42.4047
      36 -42.6409      37 -42.3606      38 -42.6282      39 -42.7928      40 -42.5624
      41 -42.0982      42 -41.3954      43 -42.4312      44 -42.1592      45 -42.6746
      46 -42.5270      47 -42.3919      48 -42.6136      49 -42.3602      50 -42.6271
      51 -42.7926      52 -42.5608      53 -42.1313      54 -41.9136      55 -42.4124
      56 -42.1736      57 -42.6640      58 -42.5265      59 -42.3894      60 -42.6492
      61 -42.3642      62 -42.6272      63 -42.7932      64 -42.5627      65 -42.2589
      66 -41.9275      67 -42.4290      68 -42.1805      69 -42.6721      70 -42.5223
      71 -42.3998      72 -42.6284      73 -56.0004      74 -55.9746      75 -55.1036
      76 -55.5498      77 -55.9412      78 -55.8084      79 -55.9997      80 -55.9756
      81 -55.3118      82 -55.5651      83 -55.9399      84 -55.7987      85 -55.9996
      86 -55.9755      87 -55.3495      88 -55.5590      89 -55.9370      90 -55.8166
      91 -56.0011      92 -55.9749      93 -55.3438      94 -55.5664      95 -55.9414
      96 -55.8024      97 -59.7485      98 -60.3490      99 -59.7913     100 -59.9380
     101 -60.2096     102 -60.1789     103 -59.7519     104 -60.3484     105 -59.6450
     106 -59.9524     107 -60.2145     108 -60.1598     109 -59.7514     110 -60.3490
     111 -59.7346     112 -59.9513     113 -60.2104     114 -60.1842     115 -59.7492
     116 -60.3486     117 -59.7485     118 -59.9871     119 -60.2121     120 -60.1647
```

The point-charge model gives −0.156 eV for the images. Beyond 4.10 Å the 106 far atoms' potentials differ from the model's by −0.092 V, with a scatter of 0.214 V. So E_corr = −0.156 − (−1)(−0.092) = −0.248 eV.

E_defect − E_perfect = −1255.3462 − (−1256.1357) = 0.790 eV.

With the second sampling of k the same atoms gave this.

```
   1 F= -.12627105E+04 E0= -.12627029E+04  d E =-.153258E-01
```

There the difference is −1262.7029 − (−1263.8462) = 1.143 eV. The error bar is √(0.354² + 0.214² + 0.011²), which is rounded to 0.42 eV.

Against the pure elements, with E_F = 0, E_f = 0.790 + (−0.248) + (−8.558) − (−11.085) + (−1)(2.221) = 0.85 ± 0.42 eV. It becomes 0.85 + (−0.28) − (−3.09) = 3.65 eV when Se-rich and 0.85 + (0.00) − (−2.69) = 3.54 eV when Se-poor. The first start shown for this charge has a formation energy lower by 0.179 eV, and that one counts.

##### Its transition levels

Of these states, that at +1 is lowest for every Fermi level in the gap.

#### The Te-on-As substitute, on site As3

##### Charge +1

VASP printed this energy after each step of the relaxation, in eV, and then these last iterations.

```
   1 F= -.12675897E+04 E0= -.12675897E+04  d E =-.926539E-13
   1 F= -.12691726E+04 E0= -.12691726E+04  d E =-.126917E+04
   2 F= -.12690380E+04 E0= -.12690380E+04  d E =-.126904E+04
   3 F= -.12690369E+04 E0= -.12690369E+04  d E =-.126904E+04
   4 F= -.12691383E+04 E0= -.12691383E+04  d E =-.126914E+04
   5 F= -.12691468E+04 E0= -.12691468E+04  d E =-.126915E+04
   6 F= -.12691780E+04 E0= -.12691780E+04  d E =-.126918E+04
   7 F= -.12691924E+04 E0= -.12691924E+04  d E =-.126919E+04
   8 F= -.12692168E+04 E0= -.12692168E+04  d E =-.126922E+04
   9 F= -.12692259E+04 E0= -.12692259E+04  d E =-.126923E+04
  10 F= -.12692293E+04 E0= -.12692293E+04  d E =-.126923E+04
  11 F= -.12692316E+04 E0= -.12692316E+04  d E =-.126923E+04
  12 F= -.12692329E+04 E0= -.12692329E+04  d E =-.126923E+04
  13 F= -.12692339E+04 E0= -.12692339E+04  d E =-.126923E+04
   1 F= -.12692343E+04 E0= -.12692343E+04  d E =-.653255E-33

       N       E                     dE             d eps       ncg     rms          rms(c)
DAV:   1    -0.126926714637E+04   -0.12693E+04   -0.43995E+00  1230   0.428E+00    0.118E+00
DAV:   2    -0.126924020456E+04    0.26942E-01   -0.31385E-01  1230   0.224E+00    0.660E-01
DAV:   3    -0.126922996539E+04    0.10239E-01   -0.11142E-01  1200   0.941E-01    0.376E-01
DAV:   4    -0.126923416387E+04   -0.41985E-02   -0.64036E-02  1065   0.503E-01    0.220E-01
DAV:   5    -0.126923439263E+04   -0.22876E-03   -0.68954E-03  1155   0.344E-01    0.128E-01
DAV:   6    -0.126923428015E+04    0.11247E-03   -0.14500E-03  1080   0.128E-01
   1 F= -.12692343E+04 E0= -.12692343E+04  d E =-.653255E-33

  free  energy   TOTEN  =     -1269.23428015 eV
  energy  without entropy=    -1269.23428015  energy(sigma->0) =    -1269.23428015
```

At this charge every ion could keep its nominal one. It started from the perfect crystal's positions, slightly shaken. In 15 steps F fell by 1.64 eV, E0 ended at −1269.2343 eV, and the largest force ended at 0.024 eV/Å. Its electrons are even in number, and this run had no unpaired spins. The relaxation and the second sampling of k took 21 min of wall time on 60 CPU cores.

Its atoms are Na 1 to 24, Zn 25 to 72, As 73 to 95, Se 96 to 119 and Te 120. These are the relaxed atoms nearest to the defect, and any others that moved far.

| Atom | From the defect (Å) | Offset x, y, z (Å) | Moved (Å) |
|---|---|---|---|
| Te120 (the defect's) | 0.00 | 0.00 0.00 0.00 | 0.04 |
| Zn54 | 2.61 | 2.19 −1.27 −0.62 | 0.36 |
| Zn42 | 2.61 | −0.03 2.54 −0.63 | 0.33 |
| Zn30 | 2.62 | −2.23 −1.27 −0.55 | 0.31 |
| Zn29 | 2.71 | 0.05 0.01 −2.71 | 0.27 |
| Na9 | 3.22 | 0.05 −2.41 2.13 | 0.17 |
| Na15 | 3.24 | −2.10 1.25 2.13 | 0.17 |
| Na3 | 3.27 | 2.15 1.25 2.12 | 0.18 |
| As86 | 4.07 | 4.07 0.04 0.00 | 0.03 |
| As80 | 4.08 | 2.05 3.53 0.01 | 0.05 |
| As92 | 4.09 | 2.01 −3.56 0.01 | 0.05 |
| Se98 | 4.17 | −2.04 −1.17 −3.45 | 0.04 |
| Se104 | 4.19 | 0.01 2.40 −3.44 | 0.03 |
| Se110 | 4.20 | 2.09 −1.19 −3.44 | 0.04 |

VASP's levels round the last filled one were these, in eV.

```
 k-point     1 :       0.1880   -0.1470   -0.4580
  band No.  band energies     occupation
    499       1.7132      2.00000
    500       1.8411      2.00000
    501       1.9834      2.00000
    502       2.2117      2.00000
    503       2.2669      2.00000
    504       2.3541      2.00000
    505       3.6675      0.00000
    506       3.9526      0.00000
    507       4.0373      0.00000
    508       4.2834      0.00000
    509       4.3709      0.00000
    510       4.3964      0.00000
```

The mean potential at the atoms differs from the perfect cell's so that −0.068 eV is added to each, and the perfect cell's highest filled level, 2.042 eV, is taken away. The shares are from VASP's projections on the atoms.

| Band | Level (eV) | Filling | Atoms spanned | Largest shares |
|---|---|---|---|---|
| 502 | 0.10 | 1.00 | 10.3 | As76 14%, As82 14%, As94 14% |
| 503 | 0.16 | 1.00 | 10.3 | As73 13%, As78 13%, As90 13% |
| 504 | 0.24 | 1.00 | 10.6 | As74 13%, As79 13%, As91 13% |
| 505 | 1.56 | 0.00 | 10.8 | Zn29 19%, Zn41 10%, Se98 10% |
| 506 | 1.84 | 0.00 | 13.3 | Zn65 16%, Zn53 13%, Zn29 10% |
| 507 | 1.93 | 0.00 | 16.1 | Zn41 15%, Zn65 10%, Zn53 8% |

VASP's potentials at the atoms were these, in eV.

```
       1 -51.7454       2 -51.7361       3 -52.4437       4 -51.7475       5 -51.8454
       6 -52.5955       7 -51.7453       8 -51.7368       9 -52.4767      10 -51.7482
      11 -51.8460      12 -52.5786      13 -51.7456      14 -51.7366      15 -52.4782
      16 -51.7483      17 -51.8457      18 -52.5778      19 -51.7452      20 -51.7365
      21 -52.4133      22 -51.7358      23 -51.8487      24 -52.5881      25 -41.8769
      26 -42.0079      27 -42.1982      28 -41.9386      29 -43.5770      30 -43.1931
      31 -42.5169      32 -42.2880      33 -42.3167      34 -42.0841      35 -42.4019
      36 -42.6567      37 -41.8768      38 -42.0083      39 -42.1988      40 -41.9389
      41 -43.4003      42 -43.1921      43 -42.5377      44 -42.2871      45 -42.3172
      46 -42.0836      47 -42.4004      48 -42.6547      49 -41.8766      50 -42.0075
      51 -42.1993      52 -41.9388      53 -43.3985      54 -43.1938      55 -42.5389
      56 -42.2862      57 -42.3175      58 -42.0836      59 -42.3997      60 -42.6542
      61 -41.8786      62 -42.0083      63 -42.1992      64 -41.9390      65 -43.4191
      66 -43.1011      67 -42.5362      68 -42.2672      69 -42.3168      70 -42.0831
      71 -42.4000      72 -42.6534      73 -55.4183      74 -55.3570      75 -55.7207
      76 -55.4957      77 -55.8274      78 -55.4178      79 -55.3573      80 -56.4957
      81 -55.7152      82 -55.4961      83 -55.8250      84 -55.4180      85 -55.3575
      86 -56.4946      87 -55.7125      88 -55.4966      89 -55.8253      90 -55.4191
      91 -55.3574      92 -56.4979      93 -55.7143      94 -55.4951      95 -55.8241
      96 -59.3144      97 -59.7542      98 -60.9807      99 -60.1150     100 -59.8677
     101 -60.2278     102 -59.3181     103 -59.7542     104 -60.9991     105 -60.1057
     106 -59.8677     107 -60.2189     108 -59.3180     109 -59.7548     110 -61.0110
     111 -60.1087     112 -59.8677     113 -60.2179     114 -59.3173     115 -59.7546
     116 -60.9596     117 -60.1037     118 -59.8677     119 -60.2160     120 -97.4174
```

The point-charge model gives −0.156 eV for the images. Beyond 4.10 Å the 109 far atoms' potentials differ from the model's by −0.060 V, with a scatter of 0.168 V. So E_corr = −0.156 − (+1)(−0.060) = −0.097 eV.

E_defect − E_perfect = −1269.2343 − (−1256.1357) = −13.099 eV.

With the second sampling of k the same atoms gave this.

```
   1 F= -.12769007E+04 E0= -.12769007E+04  d E =-.381237E-27
```

There the difference is −1276.9007 − (−1263.8462) = −13.054 eV. The error bar is √(0.044² + 0.168² + 0.001²), which is rounded to 0.18 eV.

Against the pure elements, with E_F = 0, E_f = −13.099 + (−0.097) + (−14.594) − (−25.246) + (+1)(2.221) = −0.32 ± 0.18 eV. It becomes −0.32 + (−0.15) − (−0.78) = 0.30 eV when Se-rich and −0.32 + (−0.54) − (−1.25) = 0.38 eV when Se-poor.

##### Charge 0

VASP printed this energy after each step of the relaxation, in eV, and then these last iterations.

```
   1 F= -.12648496E+04 E0= -.12648496E+04  d E =-.113682E-05  mag=     0.9502
   1 F= -.12651641E+04 E0= -.12651641E+04  d E =-.126516E+04  mag=     1.0024
   2 F= -.12652182E+04 E0= -.12652182E+04  d E =-.126522E+04  mag=     1.0008
   3 F= -.12652332E+04 E0= -.12652332E+04  d E =-.126523E+04  mag=     1.0002
   4 F= -.12652453E+04 E0= -.12652453E+04  d E =-.126525E+04  mag=     0.9999
   5 F= -.12652471E+04 E0= -.12652471E+04  d E =-.126525E+04  mag=     1.0000
   6 F= -.12652536E+04 E0= -.12652536E+04  d E =-.126525E+04  mag=     1.0000
   7 F= -.12652551E+04 E0= -.12652551E+04  d E =-.126526E+04  mag=     1.0000
   1 F= -.12652558E+04 E0= -.12652558E+04  d E =-.283835E-07  mag=     1.0000

       N       E                     dE             d eps       ncg     rms          rms(c)
...
DAV:   4    -0.126525596958E+04    0.10781E-01   -0.78923E-02  2385   0.965E-01    0.234E-01
DAV:   5    -0.126525786208E+04   -0.18925E-02   -0.44829E-02  2130   0.521E-01    0.219E-01
DAV:   6    -0.126525750746E+04    0.35463E-03   -0.95687E-03  2220   0.252E-01    0.161E-01
DAV:   7    -0.126525655226E+04    0.95519E-03   -0.16541E-03  2235   0.239E-01    0.910E-02
DAV:   8    -0.126525581958E+04    0.73268E-03   -0.15244E-03  2265   0.283E-01    0.496E-02
DAV:   9    -0.126525580780E+04    0.11780E-04   -0.20853E-03  2070   0.159E-01
   1 F= -.12652558E+04 E0= -.12652558E+04  d E =-.283835E-07  mag=     1.0000

  free  energy   TOTEN  =     -1265.25580780 eV
  energy  without entropy=    -1265.25580777  energy(sigma->0) =    -1265.25580778
```

It started from PET-MAD's structure, with the bonds round one or two ions bent to hold the extra charge, slightly shaken. In 9 steps F fell by 0.41 eV, E0 ended at −1265.2558 eV, and the largest force ended at 0.025 eV/Å. The cell's moment is 1.00 μB. The relaxation and the second sampling of k took 14 min of wall time on 60 CPU cores.

Its atoms are Na 1 to 24, Zn 25 to 72, As 73 to 95, Se 96 to 119 and Te 120. These are the relaxed atoms nearest to the defect, and any others that moved far or hold much spin, with the moments that VASP found in their spheres.

| Atom | From the defect (Å) | Offset x, y, z (Å) | Moved (Å) | Moment (μB) |
|---|---|---|---|---|
| Te120 (the defect's) | 0.00 | 0.00 0.00 0.00 | 0.03 | 0.00 |
| Zn54 | 2.61 | 2.18 −1.28 −0.65 | 0.36 | 0.01 |
| Zn42 | 2.62 | −0.01 2.54 −0.65 | 0.34 | 0.01 |
| Zn30 | 2.63 | −2.22 −1.25 −0.68 | 0.37 | 0.01 |
| Zn29 | 2.77 | 0.02 0.04 −2.77 | 0.30 | 0.12 |
| Na15 | 3.16 | −2.12 1.20 2.01 | 0.09 | 0.00 |
| Na9 | 3.17 | −0.02 −2.44 2.01 | 0.10 | 0.00 |
| Na3 | 3.18 | 2.13 1.23 2.03 | 0.12 | 0.00 |
| As86 | 4.08 | 4.08 0.03 0.00 | 0.02 | 0.00 |
| As80 | 4.09 | −2.05 −3.54 −0.01 | 0.02 | 0.00 |
| As92 | 4.10 | 2.01 −3.57 0.01 | 0.04 | 0.00 |
| Se98 | 4.20 | −2.07 −1.18 −3.45 | 0.04 | 0.05 |
| Se110 | 4.20 | 2.09 −1.20 −3.43 | 0.04 | 0.05 |
| Se104 | 4.22 | 0.01 2.43 −3.45 | 0.06 | 0.06 |

VASP's levels round the last filled one were these, in eV.

```
 spin component 1
 k-point     1 :       0.1880   -0.1470   -0.4580
  band No.  band energies     occupation
    500       1.8532      1.00000
    501       1.9180      1.00000
    502       1.9709      1.00000
    503       2.0123      1.00000
    504       2.1361      1.00000
    505       4.1717      1.00000
    506       4.3310      0.00000
    507       4.4303      0.00000
    508       4.4888      0.00000
    509       4.5229      0.00000
    510       4.5541      0.00000
    511       4.5723      0.00000
 spin component 2
 k-point     1 :       0.1880   -0.1470   -0.4580
  band No.  band energies     occupation
    499       1.8333      1.00000
    500       1.8547      1.00000
    501       1.9182      1.00000
    502       1.9710      1.00000
    503       2.0134      1.00000
    504       2.1373      1.00000
    505       4.3153      0.00000
    506       4.3926      0.00000
    507       4.4763      0.00000
    508       4.5205      0.00000
    509       4.5588      0.00000
    510       4.5727      0.00000
```

The mean potential at the atoms differs from the perfect cell's so that −0.062 eV is added to each, and the perfect cell's highest filled level, 2.042 eV, is taken away. The shares are from VASP's projections on the atoms.

| Spin | Band | Level (eV) | Filling | Atoms spanned | Largest shares |
|---|---|---|---|---|---|
| up | 505 | 2.07 | 1.00 | 11.9 | Zn29 19%, Se98 10%, Se104 10% |
| up | 506 | 2.23 | 0.00 | 36 | Zn33 4%, Zn45 4%, Zn69 4% |
| down | 504 | 0.03 | 1.00 | 9 | As75 15%, As81 15%, As93 15% |
| down | 505 | 2.21 | 0.00 | 39.3 | Zn36 4%, Zn45 4%, Zn57 4% |

The orbital that holds the electron, or part of it, spans 11.9 atoms and lies near the conduction band's edge, so the electron has gone to the band. From this start the defect doesn't localise that carrier, so this isn't counted as a charge state of its own. The carrier is taken as free, which leaves out any weaker binding.

##### Its transition levels

Only charge +1 counts as a state of its own, so no level is found.

#### The Br-on-Se substitute, on site Se1

##### Charge +1

VASP printed this energy after each step of the relaxation, in eV, and then these last iterations.

```
   1 F= -.12566577E+04 E0= -.12566577E+04  d E =-.608829E-18
   1 F= -.12578206E+04 E0= -.12578206E+04  d E =-.125782E+04
   2 F= -.12573983E+04 E0= -.12573983E+04  d E =-.125740E+04
   3 F= -.12574555E+04 E0= -.12574555E+04  d E =-.125746E+04
   4 F= -.12574685E+04 E0= -.12574685E+04  d E =-.125747E+04
   5 F= -.12575688E+04 E0= -.12575688E+04  d E =-.125757E+04
   6 F= -.12575853E+04 E0= -.12575853E+04  d E =-.125759E+04
   7 F= -.12575706E+04 E0= -.12575706E+04  d E =-.125757E+04
   8 F= -.12576158E+04 E0= -.12576158E+04  d E =-.125762E+04
   9 F= -.12576088E+04 E0= -.12576088E+04  d E =-.125761E+04
  10 F= -.12576266E+04 E0= -.12576266E+04  d E =-.125763E+04
  11 F= -.12576291E+04 E0= -.12576291E+04  d E =-.125763E+04
  12 F= -.12576333E+04 E0= -.12576333E+04  d E =-.125763E+04
   1 F= -.12576354E+04 E0= -.12576354E+04  d E =-.253383E-28
   1 F= -.12573048E+04 E0= -.12573048E+04  d E =-.212442E-31
   1 F= -.12573045E+04 E0= -.12573045E+04  d E =-.278032E-28
   1 F= -.12576085E+04 E0= -.12576085E+04  d E =-.125761E+04
   2 F= -.12571727E+04 E0= -.12571727E+04  d E =-.125717E+04
   3 F= -.12575729E+04 E0= -.12575729E+04  d E =-.125757E+04
   4 F= -.12575860E+04 E0= -.12575860E+04  d E =-.125759E+04
   5 F= -.12575862E+04 E0= -.12575862E+04  d E =-.125759E+04
   6 F= -.12576197E+04 E0= -.12576197E+04  d E =-.125762E+04
   7 F= -.12576260E+04 E0= -.12576260E+04  d E =-.125763E+04
   8 F= -.12576295E+04 E0= -.12576295E+04  d E =-.125763E+04
   9 F= -.12576304E+04 E0= -.12576304E+04  d E =-.125763E+04
  10 F= -.12576339E+04 E0= -.12576339E+04  d E =-.125763E+04
  11 F= -.12576358E+04 E0= -.12576358E+04  d E =-.125764E+04
   1 F= -.12576372E+04 E0= -.12576372E+04  d E =-.270138E-24

       N       E                     dE             d eps       ncg     rms          rms(c)
...
DAV:   2    -0.125767054578E+04    0.63641E-01   -0.89370E-01  1140   0.283E+00    0.133E+00
DAV:   3    -0.125762933009E+04    0.41216E-01   -0.19920E-01  1155   0.127E+00    0.614E-01
DAV:   4    -0.125763641158E+04   -0.70815E-02   -0.16187E-01  1140   0.787E-01    0.289E-01
DAV:   5    -0.125763744926E+04   -0.10377E-02   -0.23439E-02  1080   0.398E-01    0.266E-01
DAV:   6    -0.125763729165E+04    0.15761E-03   -0.44551E-03  1170   0.233E-01    0.990E-02
DAV:   7    -0.125763722610E+04    0.65551E-04   -0.14086E-03  1020   0.127E-01
   1 F= -.12576372E+04 E0= -.12576372E+04  d E =-.270138E-24

  free  energy   TOTEN  =     -1257.63722610 eV
  energy  without entropy=    -1257.63722610  energy(sigma->0) =    -1257.63722610
```

At this charge every ion could keep its nominal one. It started from the perfect crystal's positions, slightly shaken. In 28 steps F fell by 0.98 eV, E0 ended at −1257.6372 eV, and the largest force ended at 0.065 eV/Å. Its electrons are even in number, and this run had no unpaired spins. The last 13 of those steps, a run of their own, and the second sampling of k took 12 min of wall time on 60 CPU cores.

Its atoms are Na 1 to 24, Zn 25 to 72, As 73 to 96, Se 97 to 119 and Br 120. These are the relaxed atoms nearest to the defect, and any others that moved far.

| Atom | From the defect (Å) | Offset x, y, z (Å) | Moved (Å) |
|---|---|---|---|
| Br120 (the defect's) | 0.00 | 0.00 0.00 0.00 | 0.14 |
| Zn49 | 2.76 | 2.16 −1.36 1.05 | 0.30 |
| Zn37 | 2.81 | −0.13 2.60 1.06 | 0.27 |
| Zn25 | 3.08 | −2.49 −1.43 1.11 | 0.37 |
| Na16 | 3.15 | 2.01 −1.20 −2.10 | 0.15 |
| Na10 | 3.20 | −0.07 2.41 −2.10 | 0.14 |
| Na4 | 3.24 | −2.16 −1.21 −2.09 | 0.11 |
| Se108 | 4.01 | 4.00 −0.04 −0.01 | 0.06 |
| Se102 | 4.01 | 1.95 3.51 −0.01 | 0.05 |
| Zn62 | 4.08 | 1.97 1.14 3.38 | 0.07 |
| Se114 | 4.08 | 1.94 −3.59 −0.04 | 0.07 |
| Zn50 | 4.16 | −0.08 −2.41 3.39 | 0.07 |
| Zn38 | 4.17 | −2.14 1.15 3.39 | 0.08 |
| As85 | 4.17 | 1.96 −1.22 3.47 | 0.02 |

VASP's levels round the last filled one were these, in eV.

```
 k-point     1 :       0.1880   -0.1470   -0.4580
  band No.  band energies     occupation
    499       1.7116      2.00000
    500       1.7122      2.00000
    501       1.9357      2.00000
    502       2.1373      2.00000
    503       2.2833      2.00000
    504       2.3809      2.00000
    505       3.5069      0.00000
    506       3.8610      0.00000
    507       4.0033      0.00000
    508       4.0649      0.00000
    509       4.3121      0.00000
    510       4.4694      0.00000
```

The mean potential at the atoms differs from the perfect cell's so that −0.018 eV is added to each, and the perfect cell's highest filled level, 2.042 eV, is taken away. The shares are from VASP's projections on the atoms.

| Band | Level (eV) | Filling | Atoms spanned | Largest shares |
|---|---|---|---|---|
| 503 | 0.22 | 1.00 | 9.1 | As75 15%, As81 15%, As93 15% |
| 504 | 0.32 | 1.00 | 10.8 | As78 13%, As84 13%, As96 13% |
| 505 | 1.45 | 0.00 | 10.7 | Zn26 19%, Zn25 13%, Br120 11% |
| 506 | 1.80 | 0.00 | 15.8 | Se114 13%, Zn49 11%, Zn61 11% |
| 507 | 1.94 | 0.00 | 16.3 | Zn62 17%, Zn25 8%, Zn37 6% |
| 508 | 2.00 | 0.00 | 17.2 | Zn50 12%, Zn38 10%, Zn61 10% |

VASP's potentials at the atoms were these, in eV.

```
       1 -52.6268       2 -52.0946       3 -51.9072       4 -52.3728       5 -51.6773
       6 -51.8141       7 -52.5929       8 -52.0860       9 -51.9147      10 -52.3411
      11 -51.6782      12 -51.8138      13 -52.5931      14 -52.0859      15 -51.9160
      16 -52.3481      17 -51.6780      18 -51.8135      19 -52.5871      20 -52.0869
      21 -51.9005      22 -52.3333      23 -51.6775      24 -51.8149      25 -43.2244
      26 -43.2134      27 -42.8035      28 -42.5511      29 -42.2467      30 -42.0078
      31 -42.6223      32 -42.3594      33 -42.3532      34 -42.1079      35 -41.9308
      36 -42.1690      37 -43.1948      38 -43.1081      39 -42.8041      40 -42.5456
      41 -42.2458      42 -42.0052      43 -42.6395      44 -42.3559      45 -42.3538
      46 -42.1083      47 -41.9309      48 -42.1692      49 -43.1914      50 -43.1093
      51 -42.8035      52 -42.5445      53 -42.2457      54 -42.0060      55 -42.6410
      56 -42.3588      57 -42.3536      58 -42.1083      59 -41.9307      60 -42.1692
      61 -43.0336      62 -43.1088      63 -42.8125      64 -42.5454      65 -42.2448
      66 -42.0070      67 -42.6246      68 -42.3687      69 -42.3537      70 -42.1081
      71 -41.9307      72 -42.1690      73 -56.5928      74 -55.9823      75 -55.4234
      76 -55.7495      77 -55.5380      78 -55.3520      79 -56.5755      80 -55.9835
      81 -55.4202      82 -55.7830      83 -55.5380      84 -55.3520      85 -56.5744
      86 -55.9822      87 -55.4201      88 -55.7858      89 -55.5380      90 -55.3521
      91 -56.5173      92 -55.9816      93 -55.4208      94 -55.7649      95 -55.5383
      96 -55.3521      97 -60.3999      98 -59.7889      99 -60.1906     100 -59.9224
     101 -59.7218     102 -60.6220     103 -60.3857     104 -59.7849     105 -60.1828
     106 -59.9228     107 -59.7219     108 -60.6086     109 -60.3846     110 -59.7865
     111 -60.1835     112 -59.9227     113 -59.7215     114 -60.5657     115 -60.3861
     116 -59.7887     117 -60.1787     118 -59.9232     119 -59.7214     120 -69.2608
```

The point-charge model gives −0.156 eV for the images. Beyond 4.10 Å the 109 far atoms' potentials differ from the model's by −0.008 V, with a scatter of 0.130 V. So E_corr = −0.156 − (+1)(−0.008) = −0.148 eV.

E_defect − E_perfect = −1257.6372 − (−1256.1357) = −1.502 eV.

With the second sampling of k the same atoms gave this.

```
   1 F= -.12652321E+04 E0= -.12652321E+04  d E =-.619532E-12
```

There the difference is −1265.2321 − (−1263.8462) = −1.386 eV. The error bar is √(0.116² + 0.130² + 0.003²), which is rounded to 0.18 eV.

Against the pure elements, with E_F = 0, E_f = −1.502 + (−0.148) + (−14.157) − (−13.062) + (+1)(2.221) = −0.52 ± 0.18 eV. It becomes −0.52 + (−1.36) − (−2.33) = 0.44 eV when Se-rich and −0.52 + (−1.78) − (−2.58) = 0.27 eV when Se-poor.

##### Charge 0

VASP printed this energy after each step of the relaxation, in eV, and then these last iterations.

```
   1 F= -.12536759E+04 E0= -.12536759E+04  d E =-.548732E-09  mag=     0.9986
   1 F= -.12541263E+04 E0= -.12541263E+04  d E =-.125413E+04  mag=     0.9999
   2 F= -.12543655E+04 E0= -.12543655E+04  d E =-.125437E+04  mag=     1.0000
   3 F= -.12544411E+04 E0= -.12544411E+04  d E =-.125444E+04  mag=     1.0000
   4 F= -.12544674E+04 E0= -.12544674E+04  d E =-.125447E+04  mag=     1.0000
   5 F= -.12544769E+04 E0= -.12544769E+04  d E =-.125448E+04  mag=     1.0000
   6 F= -.12544851E+04 E0= -.12544851E+04  d E =-.125449E+04  mag=     1.0000
   7 F= -.12544894E+04 E0= -.12544894E+04  d E =-.125449E+04  mag=     1.0000
   8 F= -.12544906E+04 E0= -.12544906E+04  d E =-.125449E+04  mag=     1.0000
   9 F= -.12544944E+04 E0= -.12544944E+04  d E =-.125449E+04  mag=     1.0000
  10 F= -.12544916E+04 E0= -.12544916E+04  d E =-.125449E+04  mag=     1.0000
  11 F= -.12544964E+04 E0= -.12544964E+04  d E =-.125450E+04  mag=     1.0000
  12 F= -.12544969E+04 E0= -.12544969E+04  d E =-.125450E+04  mag=     1.0000
   1 F= -.12544977E+04 E0= -.12544977E+04  d E =-.391262E-13  mag=     1.0000
   1 F= -.12544643E+04 E0= -.12544643E+04  d E =-.239465E-24  mag=     0.9770
   1 F= -.12544974E+04 E0= -.12544974E+04  d E =-.169949E-11  mag=     0.9943

       N       E                     dE             d eps       ncg     rms          rms(c)
...
DAV:  11    -0.125450240271E+04    0.58823E-03   -0.58228E-04  1800   0.126E-01    0.151E-01
DAV:  12    -0.125449872517E+04    0.36775E-02   -0.38985E-03  2430   0.738E-01    0.762E-02
DAV:  13    -0.125449804826E+04    0.67691E-03   -0.44167E-03  2160   0.247E-01    0.997E-02
DAV:  14    -0.125449798603E+04    0.62235E-04   -0.25797E-03  2145   0.140E-01    0.413E-02
DAV:  15    -0.125449761661E+04    0.36942E-03   -0.40652E-04  1335   0.154E-01    0.282E-02
DAV:  16    -0.125449744699E+04    0.16962E-03   -0.95682E-04  1680   0.153E-01
   1 F= -.12544974E+04 E0= -.12544974E+04  d E =-.169949E-11  mag=     0.9943

  free  energy   TOTEN  =     -1254.49744699 eV
  energy  without entropy=    -1254.49744699  energy(sigma->0) =    -1254.49744699
```

It has 1 electron more than the nominal charges would give. It started from PET-MAD's structure, with the bonds round one or two ions bent to hold the extra charge, slightly shaken. In 16 steps F fell by 0.82 eV, E0 ended at −1254.4975 eV, and the largest force ended at 0.030 eV/Å. The cell's moment is 1.00 μB. The relaxation and the second sampling of k took 33 min of wall time on 60 CPU cores.

Its atoms are Na 1 to 24, Zn 25 to 72, As 73 to 96, Se 97 to 119 and Br 120. These are the relaxed atoms nearest to the defect, and any others that moved far or hold much spin, with the moments that VASP found in their spheres.

| Atom | From the defect (Å) | Offset x, y, z (Å) | Moved (Å) | Moment (μB) |
|---|---|---|---|---|
| Br120 (the defect's) | 0.00 | 0.00 0.00 0.00 | 0.20 | 0.01 |
| Na16 | 2.89 | 1.94 −1.18 −1.79 | 0.06 | 0.00 |
| Na10 | 2.92 | −0.07 2.31 −1.79 | 0.06 | 0.00 |
| Na4 | 2.93 | −2.05 −1.13 −1.77 | 0.09 | 0.00 |
| Zn37 | 3.23 | −0.06 2.93 1.36 | 0.62 | 0.05 |
| Zn49 | 3.25 | 2.52 −1.53 1.36 | 0.67 | 0.05 |
| Zn25 | 3.37 | −2.69 −1.54 1.31 | 0.66 | 0.05 |
| Se108 | 4.03 | 4.03 0.01 0.08 | 0.12 | 0.03 |
| Se102 | 4.04 | 2.02 3.50 0.07 | 0.12 | 0.04 |
| Se114 | 4.10 | −2.13 3.50 0.12 | 0.08 | 0.01 |
| Zn62 | 4.12 | 2.01 1.15 3.41 | 0.07 | 0.00 |
| Zn38 | 4.14 | −2.07 1.15 3.40 | 0.08 | 0.01 |
| Zn50 | 4.15 | −0.03 −2.39 3.39 | 0.08 | 0.01 |
| Zn68 | 4.19 | −0.08 0.02 −4.19 | 0.06 | 0.00 |

VASP's levels round the last filled one were these, in eV.

```
 spin component 1
 k-point     1 :       0.1880   -0.1470   -0.4580
  band No.  band energies     occupation
    500       1.7928      1.00000
    501       1.8712      1.00000
    502       1.9469      1.00000
    503       1.9744      1.00000
    504       2.0597      1.00000
    505       2.8005      1.00000
    506       4.2529      0.00000
    507       4.3719      0.00000
    508       4.4348      0.00000
    509       4.4673      0.00000
    510       4.5063      0.00000
    511       4.5414      0.00000
 spin component 2
 k-point     1 :       0.1880   -0.1470   -0.4580
  band No.  band energies     occupation
    499       1.7801      1.00000
    500       1.7953      1.00000
    501       1.8727      1.00000
    502       1.9470      1.00000
    503       1.9744      1.00000
    504       2.0601      1.00000
    505       3.4001      0.00000
    506       4.2573      0.00000
    507       4.3847      0.00000
    508       4.4419      0.00000
    509       4.4781      0.00000
    510       4.5236      0.00000
```

The mean potential at the atoms differs from the perfect cell's so that +0.005 eV is added to each, and the perfect cell's highest filled level, 2.042 eV, is taken away. The shares are from VASP's projections on the atoms.

| Spin | Band | Level (eV) | Filling | Atoms spanned | Largest shares |
|---|---|---|---|---|---|
| up | 505 | 0.76 | 1.00 | 12.1 | Zn26 16%, Zn25 11%, Zn49 11% |
| up | 506 | 2.22 | 0.00 | 30.9 | Zn33 5%, Se100 5%, Se106 5% |
| down | 504 | 0.02 | 1.00 | 10 | As76 14%, As82 14%, As94 14% |
| down | 505 | 1.36 | 0.00 | 11.9 | Zn26 16%, Zn25 11%, Zn49 11% |

E_defect − E_perfect = −1254.4975 − (−1256.1357) = 1.638 eV.

With the second sampling of k the same atoms gave this.

```
   1 F= -.12619493E+04 E0= -.12619493E+04  d E =-.164669E-14  mag=     0.9480
```

There the difference is −1261.9493 − (−1263.8462) = 1.897 eV. The error bar is √(0.259² + 0.001²), which is rounded to 0.26 eV.

Against the pure elements, with E_F = 0, E_f = 1.638 + (−14.157) − (−13.062) = 0.54 ± 0.26 eV. It becomes 0.54 + (−1.36) − (−2.33) = 1.51 eV when Se-rich and 0.54 + (−1.78) − (−2.58) = 1.34 eV when Se-poor.

##### Charge −1

VASP printed this energy after each step of the relaxation, in eV, and then these last iterations.

```
   1 F= -.12506299E+04 E0= -.12506221E+04  d E =-.155114E-01
   1 F= -.12509295E+04 E0= -.12509260E+04  d E =-.125093E+04
   2 F= -.12508536E+04 E0= -.12508536E+04  d E =-.125085E+04
   3 F= -.12512114E+04 E0= -.12512114E+04  d E =-.125121E+04
   4 F= -.12511954E+04 E0= -.12511954E+04  d E =-.125120E+04
   5 F= -.12512942E+04 E0= -.12512942E+04  d E =-.125129E+04
   6 F= -.12513020E+04 E0= -.12513020E+04  d E =-.125130E+04
   7 F= -.12513046E+04 E0= -.12513046E+04  d E =-.125130E+04
   8 F= -.12513067E+04 E0= -.12513067E+04  d E =-.125131E+04
   9 F= -.12513086E+04 E0= -.12513086E+04  d E =-.125131E+04
  10 F= -.12513106E+04 E0= -.12513106E+04  d E =-.125131E+04
  11 F= -.12513108E+04 E0= -.12513108E+04  d E =-.125131E+04
  12 F= -.12506013E+04 E0= -.12506000E+04  d E =-.125060E+04
  13 F= -.12513081E+04 E0= -.12513081E+04  d E =-.125131E+04
  14 F= -.12513137E+04 E0= -.12513137E+04  d E =-.125131E+04
  15 F= -.12513124E+04 E0= -.12513124E+04  d E =-.125131E+04
  16 F= -.12513151E+04 E0= -.12513151E+04  d E =-.125132E+04
  17 F= -.12513135E+04 E0= -.12513135E+04  d E =-.125131E+04
   1 F= -.12513137E+04 E0= -.12513137E+04  d E =-.477544E-34

       N       E                     dE             d eps       ncg     rms          rms(c)
DAV:   1    -0.125131368309E+04   -0.12513E+04   -0.20283E-04   600   0.457E-02    0.130E-02
DAV:   2    -0.125131368865E+04   -0.55537E-05   -0.60868E-05   570   0.141E-02    0.117E-02
DAV:   3    -0.125131368937E+04   -0.71971E-06   -0.11762E-05   570   0.569E-03
   1 F= -.12513137E+04 E0= -.12513137E+04  d E =-.477544E-34

  free  energy   TOTEN  =     -1251.31368937 eV
  energy  without entropy=    -1251.31368937  energy(sigma->0) =    -1251.31368937
```

It has 2 electrons more than the nominal charges would give. It started from the neutral state's atoms. In 19 steps F fell by 0.68 eV, E0 ended at −1251.3137 eV, and the largest force ended at 0.075 eV/Å. Its electrons are even in number, and this run had no unpaired spins. The relaxation and the second sampling of k took 75 min of wall time on 60 CPU cores.

Its atoms are Na 1 to 24, Zn 25 to 72, As 73 to 96, Se 97 to 119 and Br 120. These are the relaxed atoms nearest to the defect, and any others that moved far.

| Atom | From the defect (Å) | Offset x, y, z (Å) | Moved (Å) |
|---|---|---|---|
| Br120 (the defect's) | 0.00 | 0.00 0.00 0.00 | 0.30 |
| Na4 | 2.79 | −2.02 −1.13 −1.56 | 0.17 |
| Na16 | 2.79 | 1.97 −1.20 −1.58 | 0.14 |
| Na10 | 2.80 | −0.05 2.31 −1.58 | 0.14 |
| Zn37 | 3.51 | −0.06 3.15 1.54 | 0.86 |
| Zn49 | 3.55 | 2.73 −1.65 1.56 | 0.91 |
| Zn25 | 3.61 | −2.85 −1.66 1.46 | 0.87 |
| Zn68 | 3.94 | −0.05 0.01 −3.94 | 0.09 |
| Se102 | 4.05 | 2.06 3.48 0.11 | 0.19 |
| Se108 | 4.05 | 4.05 0.03 0.14 | 0.17 |
| Se114 | 4.10 | −2.15 3.48 0.19 | 0.13 |
| Zn62 | 4.13 | 1.99 1.13 3.44 | 0.15 |
| Zn38 | 4.16 | −2.05 1.15 3.44 | 0.14 |
| Zn50 | 4.18 | 0.02 −2.37 3.44 | 0.14 |

These pairs are much closer than any of their kind in the perfect crystal: Zn–Zn at 2.51 Å, Zn–Zn at 2.53 Å, Zn–Zn at 2.53 Å and Zn–Zn at 2.62 Å.

VASP's levels round the last filled one were these, in eV.

```
 k-point     1 :       0.1880   -0.1470   -0.4580
  band No.  band energies     occupation
    500       1.6705      2.00000
    501       1.7607      2.00000
    502       1.9306      2.00000
    503       2.1853      2.00000
    504       2.4960      2.00000
    505       3.2324      2.00000
    506       3.9360      0.00000
    507       4.1207      0.00000
    508       4.1768      0.00000
    509       4.2055      0.00000
    510       4.3206      0.00000
    511       4.4186      0.00000
```

The mean potential at the atoms differs from the perfect cell's so that +0.018 eV is added to each, and the perfect cell's highest filled level, 2.042 eV, is taken away. The shares are from VASP's projections on the atoms.

| Band | Level (eV) | Filling | Atoms spanned | Largest shares |
|---|---|---|---|---|
| 503 | 0.16 | 1.00 | 8.9 | As76 15%, As82 15%, As88 14% |
| 504 | 0.47 | 1.00 | 8.5 | As79 16%, As85 16%, As91 16% |
| 505 | 1.21 | 1.00 | 12 | Zn49 12%, Zn37 12%, Zn26 12% |
| 506 | 1.91 | 0.00 | 21 | Zn36 7%, Zn48 7%, Zn72 7% |

VASP's potentials at the atoms were these, in eV.

```
       1 -51.6171       2 -52.3163       3 -52.1307       4 -51.3288       5 -52.4620
       6 -52.5610       7 -51.8113       8 -52.3042       9 -52.1281      10 -51.3037
      11 -52.4624      12 -52.5624      13 -51.7991      14 -52.3039      15 -52.1253
      16 -51.2984      17 -52.4626      18 -52.5625      19 -51.7764      20 -52.3122
      21 -52.1462      22 -51.5437      23 -52.4625      24 -52.5599      25 -41.5478
      26 -41.5910      27 -42.5978      28 -42.3705      29 -42.7945      30 -42.6110
      31 -42.3534      32 -42.0952      33 -42.9835      34 -42.7931      35 -42.8468
      36 -43.1065      37 -41.6269      38 -41.6473      39 -42.5920      40 -42.3827
      41 -42.7971      42 -42.6107      43 -42.3409      44 -42.0899      45 -42.9847
      46 -42.7927      47 -42.8463      48 -43.1067      49 -41.6291      50 -41.6611
      51 -42.5894      52 -42.3808      53 -42.7967      54 -42.6097      55 -42.3427
      56 -42.0925      57 -42.9847      58 -42.7929      59 -42.8463      60 -43.1068
      61 -41.5934      62 -41.7178      63 -42.5868      64 -42.3874      65 -42.7950
      66 -42.6092      67 -42.3415      68 -42.0998      69 -42.9829      70 -42.7929
      71 -42.8468      72 -43.1067      73 -55.0951      74 -55.7783      75 -56.0161
      76 -55.5171      77 -56.1914      78 -56.2452      79 -55.1221      80 -55.7824
      81 -56.0189      82 -55.5104      83 -56.1909      84 -56.2458      85 -55.1152
      86 -55.7785      87 -56.0179      88 -55.5157      89 -56.1914      90 -56.2456
      91 -55.1824      92 -55.7816      93 -56.0164      94 -55.5126      95 -56.1907
      96 -56.2452      97 -60.1114      98 -60.3227      99 -59.9000     100 -60.5104
     101 -60.6418     102 -59.0826     103 -60.1197     104 -60.3226     105 -59.9004
     106 -60.5076     107 -60.6416     108 -59.0586     109 -60.1194     110 -60.3225
     111 -59.9094     112 -60.5069     113 -60.6422     114 -59.0846     115 -60.1160
     116 -60.3233     117 -59.8990     118 -60.5106     119 -60.6422     120 -66.8084
```

The point-charge model gives −0.156 eV for the images. Beyond 4.10 Å the 110 far atoms' potentials differ from the model's by −0.007 V, with a scatter of 0.151 V. So E_corr = −0.156 − (−1)(−0.007) = −0.163 eV.

E_defect − E_perfect = −1251.3137 − (−1256.1357) = 4.822 eV.

With the second sampling of k the same atoms gave this.

```
   1 F= -.12585845E+04 E0= -.12585845E+04  d E =-.128097E-18
```

There the difference is −1258.5845 − (−1263.8462) = 5.262 eV. The error bar is √(0.440² + 0.151² + 0.006²), which is rounded to 0.47 eV.

Against the pure elements, with E_F = 0, E_f = 4.822 + (−0.163) + (−14.157) − (−13.062) + (−1)(2.221) = 1.34 ± 0.47 eV. It becomes 1.34 + (−1.36) − (−2.33) = 2.31 eV when Se-rich and 1.34 + (−1.78) − (−2.58) = 2.14 eV when Se-poor.

##### Its transition levels

Its lowest states cross where E_F = (1.34 − (−0.52))/2 = 0.93 eV, from +1 to −1.

#### The Ca-on-Na substitute, on site Na4

##### Charge +1

VASP printed this energy after each step of the relaxation, in eV, and then these last iterations.

```
   1 F= -.12631064E+04 E0= -.12631064E+04  d E =-.120144E-20
   1 F= -.12635230E+04 E0= -.12635230E+04  d E =-.126352E+04
   2 F= -.12635884E+04 E0= -.12635884E+04  d E =-.126359E+04
   3 F= -.12636193E+04 E0= -.12636193E+04  d E =-.126362E+04
   4 F= -.12636390E+04 E0= -.12636390E+04  d E =-.126364E+04
   5 F= -.12636468E+04 E0= -.12636468E+04  d E =-.126365E+04
   6 F= -.12636584E+04 E0= -.12636584E+04  d E =-.126366E+04
   7 F= -.12636605E+04 E0= -.12636605E+04  d E =-.126366E+04
   8 F= -.12636665E+04 E0= -.12636665E+04  d E =-.126367E+04
   9 F= -.12636692E+04 E0= -.12636692E+04  d E =-.126367E+04
  10 F= -.12636717E+04 E0= -.12636717E+04  d E =-.126367E+04
   1 F= -.12636728E+04 E0= -.12636728E+04  d E =-.366374E-59

       N       E                     dE             d eps       ncg     rms          rms(c)
DAV:   1    -0.126371664332E+04   -0.12637E+04   -0.33682E+00  1275   0.369E+00    0.115E+00
DAV:   2    -0.126368137564E+04    0.35268E-01   -0.30623E-01  1215   0.207E+00    0.607E-01
DAV:   3    -0.126366999419E+04    0.11381E-01   -0.10257E-01  1245   0.700E-01    0.360E-01
DAV:   4    -0.126367278908E+04   -0.27949E-02   -0.51353E-02  1110   0.470E-01    0.208E-01
DAV:   5    -0.126367288574E+04   -0.96660E-04   -0.65564E-03  1155   0.387E-01    0.117E-01
DAV:   6    -0.126367279999E+04    0.85748E-04   -0.15958E-03  1155   0.175E-01
   1 F= -.12636728E+04 E0= -.12636728E+04  d E =-.366374E-59

  free  energy   TOTEN  =     -1263.67279999 eV
  energy  without entropy=    -1263.67279999  energy(sigma->0) =    -1263.67279999
```

At this charge every ion could keep its nominal one. It started from the perfect crystal's positions, slightly shaken. In 12 steps F fell by 0.57 eV, E0 ended at −1263.6728 eV, and the largest force ended at 0.025 eV/Å. Its electrons are even in number, and this run had no unpaired spins. The relaxation and the second sampling of k took 22 min of wall time on 60 CPU cores.

Its atoms are Na 1 to 23, Ca 24, Zn 25 to 72, As 73 to 96 and Se 97 to 120. These are the relaxed atoms nearest to the defect, and any others that moved far.

| Atom | From the defect (Å) | Offset x, y, z (Å) | Moved (Å) |
|---|---|---|---|
| Ca24 (the defect's) | 0.00 | 0.00 0.00 0.00 | 0.02 |
| As88 | 3.02 | 2.04 −1.16 −1.89 | 0.05 |
| As82 | 3.02 | 0.02 2.35 −1.90 | 0.05 |
| As76 | 3.02 | −2.03 −1.18 −1.90 | 0.04 |
| Se97 | 3.04 | 2.02 1.16 1.95 | 0.07 |
| Se109 | 3.05 | −2.02 1.15 1.97 | 0.06 |
| Se103 | 3.05 | −0.01 −2.34 1.96 | 0.07 |
| Zn25 | 3.09 | −0.03 −0.02 3.09 | 0.09 |
| Zn44 | 3.42 | −2.06 1.20 −2.46 | 0.15 |
| Zn56 | 3.42 | 0.01 −2.38 −2.46 | 0.15 |
| Zn68 | 3.44 | 2.09 1.21 −2.45 | 0.15 |
| Na15 | 4.08 | −4.08 0.02 −0.02 | 0.03 |
| Na9 | 4.08 | −2.02 −3.55 −0.02 | 0.03 |
| Na21 | 4.10 | −2.05 3.54 −0.01 | 0.03 |

VASP's levels round the last filled one were these, in eV.

```
 k-point     1 :       0.1880   -0.1470   -0.4580
  band No.  band energies     occupation
    500       1.5729      2.00000
    501       1.6391      2.00000
    502       2.0432      2.00000
    503       2.0541      2.00000
    504       2.2512      2.00000
    505       2.4066      2.00000
    506       3.9934      0.00000
    507       4.1418      0.00000
    508       4.1785      0.00000
    509       4.2148      0.00000
    510       4.3405      0.00000
    511       4.3927      0.00000
```

The mean potential at the atoms differs from the perfect cell's so that −0.048 eV is added to each, and the perfect cell's highest filled level, 2.042 eV, is taken away. The shares are from VASP's projections on the atoms.

| Band | Level (eV) | Filling | Atoms spanned | Largest shares |
|---|---|---|---|---|
| 504 | 0.16 | 1.00 | 15.7 | As77 10%, As83 10%, As95 10% |
| 505 | 0.32 | 1.00 | 15.3 | As78 10%, As84 10%, As96 10% |
| 506 | 1.90 | 0.00 | 14.8 | Zn31 13%, Zn43 11%, Zn55 9% |
| 507 | 2.05 | 0.00 | 23.9 | Ca24 9%, Zn67 8%, Zn55 7% |
| 508 | 2.09 | 0.00 | 25.4 | Ca24 9%, Zn38 9%, Zn25 6% |

VASP's potentials at the atoms were these, in eV.

```
       1 -52.2482       2 -51.8745       3 -52.2067       4 -51.6162       5 -51.9402
       6 -52.2451       7 -51.8753       8 -52.2349       9 -52.3667      10 -51.6161
      11 -51.9384      12 -52.2446      13 -51.8754      14 -52.2332      15 -52.3658
      16 -51.6160      17 -51.9381      18 -52.2653      19 -51.8730      20 -52.2307
      21 -52.3562      22 -51.6162      23 -51.9389      24 -51.8312      25 -42.7410
      26 -42.7027      27 -42.4997      28 -42.2275      29 -42.4808      30 -42.2475
      31 -43.0717      32 -42.8718      33 -42.1979      34 -41.9788      35 -41.9252
      36 -42.1721      37 -42.6577      38 -42.7054      39 -42.5020      40 -42.2270
      41 -42.4792      42 -42.2462      43 -43.0720      44 -42.8381      45 -42.1974
      46 -41.9787      47 -41.9253      48 -42.1721      49 -42.6587      50 -42.7067
      51 -42.5017      52 -42.2274      53 -42.4790      54 -42.2458      55 -43.0760
      56 -42.8378      57 -42.1974      58 -41.9788      59 -41.9254      60 -42.1721
      61 -42.6647      62 -42.6781      63 -42.5011      64 -42.2262      65 -42.4811
      66 -42.2462      67 -43.0445      68 -42.8299      69 -42.1977      70 -41.9786
      71 -41.9252      72 -42.1721      73 -56.1600      74 -55.6642      75 -55.6593
      76 -56.2661      77 -55.4027      78 -55.3543      79 -56.1177      80 -55.6653
      81 -55.6580      82 -56.2652      83 -55.4025      84 -55.3540      85 -56.1200
      86 -55.6651      87 -55.6580      88 -56.2696      89 -55.4024      90 -55.3539
      91 -56.1234      92 -55.6643      93 -55.6590      94 -56.1617      95 -55.4025
      96 -55.3542      97 -60.1956      98 -60.0760      99 -60.0280     100 -60.6063
     101 -59.7556     102 -59.7320     103 -60.1778     104 -60.0751     105 -60.0309
     106 -60.6224     107 -59.7551     108 -59.7322     109 -60.1758     110 -60.0770
     111 -60.0292     112 -60.6222     113 -59.7552     114 -59.7319     115 -60.1288
     116 -60.0756     117 -60.0280     118 -60.6258     119 -59.7553     120 -59.7320
```

The point-charge model gives −0.156 eV for the images. Beyond 4.10 Å the 106 far atoms' potentials differ from the model's by −0.021 V, with a scatter of 0.101 V. So E_corr = −0.156 − (+1)(−0.021) = −0.135 eV.

E_defect − E_perfect = −1263.6728 − (−1256.1357) = −7.537 eV.

With the second sampling of k the same atoms gave this.

```
   1 F= -.12712981E+04 E0= -.12712981E+04  d E =-.555558E-37
```

There the difference is −1271.2981 − (−1263.8462) = −7.452 eV. The error bar is √(0.085² + 0.101² + 0.002²), which is rounded to 0.13 eV.

Against the pure elements, with E_F = 0, E_f = −7.537 + (−0.135) + (−3.274) − (−6.751) + (+1)(2.221) = −1.97 ± 0.13 eV. It becomes −1.97 + (−1.30) − (−3.30) = 0.02 eV when Se-rich and −1.97 + (−1.05) − (−2.88) = −0.15 eV when Se-poor.

##### Charge 0

VASP printed this energy after each step of the relaxation, in eV, and then these last iterations.

```
   1 F= -.12588092E+04 E0= -.12588057E+04  d E =-.692535E-02  mag=     0.9838
   1 F= -.12593863E+04 E0= -.12593849E+04  d E =-.271876E-02  mag=    -0.9960
   1 F= -.12594548E+04 E0= -.12594546E+04  d E =-.468838E-03  mag=    -0.9998
   1 F= -.12594581E+04 E0= -.12594579E+04  d E =-.441976E-03  mag=    -0.9919
   1 F= -.12594771E+04 E0= -.12594770E+04  d E =-.366821E-03  mag=    -0.9788
   1 F= -.12594843E+04 E0= -.12594840E+04  d E =-.468805E-03  mag=    -1.0000
   1 F= -.12594909E+04 E0= -.12594905E+04  d E =-.733427E-03  mag=    -0.9618
   1 F= -.12594514E+04 E0= -.12594513E+04  d E =-.217956E-03  mag=    -0.9775
   1 F= -.12594923E+04 E0= -.12594922E+04  d E =-.297439E-03  mag=    -0.9934

       N       E                     dE             d eps       ncg     rms          rms(c)
...
DAV:  10    -0.125949564690E+04    0.18041E-02   -0.12050E-02  2235   0.330E-01    0.110E-01
DAV:  11    -0.125949416379E+04    0.14831E-02   -0.32080E-03  2205   0.237E-01    0.744E-02
DAV:  12    -0.125949268910E+04    0.14747E-02   -0.24907E-03  2265   0.316E-01    0.468E-02
DAV:  13    -0.125949209449E+04    0.59461E-03   -0.28662E-03  2085   0.288E-01    0.338E-02
DAV:  14    -0.125949224192E+04   -0.14742E-03   -0.30858E-03  2055   0.134E-01    0.356E-02
DAV:  15    -0.125949230237E+04   -0.60453E-04   -0.84626E-04  1995   0.557E-02
   1 F= -.12594923E+04 E0= -.12594922E+04  d E =-.297439E-03  mag=    -0.9934

  free  energy   TOTEN  =     -1259.49230237 eV
  energy  without entropy=    -1259.49200493  energy(sigma->0) =    -1259.49215365
```

It started from PET-MAD's structure, with the bonds round one or two ions bent to hold the extra charge, slightly shaken. In 9 steps F fell by 0.68 eV, E0 ended at −1259.4922 eV, and the largest force ended at 0.044 eV/Å. The cell's moment is −1.00 μB. The relaxation and the second sampling of k took 70 min of wall time on 60 CPU cores.

Its atoms are Na 1 to 23, Ca 24, Zn 25 to 72, As 73 to 96 and Se 97 to 120. These are the relaxed atoms nearest to the defect, and any others that moved far or hold much spin, with the moments that VASP found in their spheres.

| Atom | From the defect (Å) | Offset x, y, z (Å) | Moved (Å) | Moment (μB) |
|---|---|---|---|---|
| Ca24 (the defect's) | 0.00 | 0.00 0.00 0.00 | 0.06 | −0.01 |
| As88 | 3.00 | 2.04 −1.15 −1.88 | 0.04 | 0.00 |
| As82 | 3.00 | 0.02 2.34 −1.88 | 0.03 | 0.00 |
| As76 | 3.01 | −2.03 −1.17 −1.89 | 0.02 | 0.00 |
| Se109 | 3.05 | −2.00 1.15 1.99 | 0.09 | −0.02 |
| Se103 | 3.07 | 0.01 −2.34 2.00 | 0.08 | −0.01 |
| Se97 | 3.11 | 2.05 1.16 2.03 | 0.04 | 0.00 |
| Zn25 | 3.11 | −0.01 −0.02 3.11 | 0.06 | −0.01 |
| Zn56 | 3.44 | 0.01 −2.37 −2.49 | 0.22 | 0.00 |
| Zn44 | 3.44 | −2.06 1.20 −2.48 | 0.22 | 0.00 |
| Zn68 | 3.46 | 2.09 1.21 −2.48 | 0.22 | 0.00 |
| Na15 | 4.08 | −4.08 0.03 0.02 | 0.05 | 0.00 |
| Na9 | 4.08 | −2.01 −3.55 0.02 | 0.05 | 0.00 |
| Na21 | 4.09 | −2.03 3.55 0.01 | 0.05 | 0.00 |

VASP's levels round the last filled one were these, in eV.

```
 spin component 1
 k-point     1 :       0.1880   -0.1470   -0.4580
  band No.  band energies     occupation
    500       1.8026      1.00000
    501       1.8870      1.00000
    502       1.9129      1.00000
    503       1.9532      1.00000
    504       2.0072      1.00000
    505       2.0854      1.00000
    506       4.3324      0.00078
    507       4.3773      0.00000
    508       4.4105      0.00000
    509       4.4490      0.00000
    510       4.4811      0.00000
    511       4.5406      0.00000
 spin component 2
 k-point     1 :       0.1880   -0.1470   -0.4580
  band No.  band energies     occupation
    501       1.8822      1.00000
    502       1.9119      1.00000
    503       1.9516      1.00000
    504       2.0060      1.00000
    505       2.0851      1.00000
    506       4.2494      0.99660
    507       4.3271      0.00263
    508       4.3670      0.00000
    509       4.4113      0.00000
    510       4.4480      0.00000
    511       4.5202      0.00000
    512       4.5670      0.00000
```

The mean potential at the atoms differs from the perfect cell's so that −0.044 eV is added to each, and the perfect cell's highest filled level, 2.042 eV, is taken away. The shares are from VASP's projections on the atoms.

| Spin | Band | Level (eV) | Filling | Atoms spanned | Largest shares |
|---|---|---|---|---|---|
| up | 505 | 0.00 | 1.00 | 16 | As78 10%, As84 10%, As96 10% |
| up | 506 | 2.25 | 0.00 | 46.3 | Se104 4%, Se110 4%, Zn63 4% |
| down | 506 | 2.16 | 1.00 | 29.7 | Zn31 8%, Zn43 7%, Se100 6% |
| down | 507 | 2.24 | 0.00 | 59.3 | Zn31 4%, Zn26 3%, Se106 3% |

The orbital that holds the electron, or part of it, spans 29.7 atoms and lies near the conduction band's edge, so the electron has gone to the band. From this start the defect doesn't localise that carrier, so this isn't counted as a charge state of its own. The carrier is taken as free, which leaves out any weaker binding.

##### Its transition levels

Only charge +1 counts as a state of its own, so no level is found.

#### The Li-on-Zn substitute, on site Zn3

##### Charge 0

VASP printed this energy after each step of the relaxation, in eV, and then these last iterations.

```
   1 F= -.12501521E+04 E0= -.12501504E+04  d E =-.339398E-02  mag=     0.9299
   1 F= -.12504992E+04 E0= -.12504973E+04  d E =-.125050E+04  mag=     0.9324
   2 F= -.12505937E+04 E0= -.12505932E+04  d E =-.125059E+04  mag=     0.9391
   3 F= -.12506360E+04 E0= -.12506358E+04  d E =-.125064E+04  mag=     0.9631
   4 F= -.12506577E+04 E0= -.12506576E+04  d E =-.125066E+04  mag=     0.9811
   5 F= -.12506625E+04 E0= -.12506625E+04  d E =-.125066E+04  mag=     1.0035
   6 F= -.12506705E+04 E0= -.12506704E+04  d E =-.125067E+04  mag=     0.9938
   7 F= -.12506723E+04 E0= -.12506723E+04  d E =-.125067E+04  mag=     0.9949
   8 F= -.12506746E+04 E0= -.12506746E+04  d E =-.125067E+04  mag=     0.9946
   9 F= -.12506760E+04 E0= -.12506760E+04  d E =-.125068E+04  mag=     0.9950
  10 F= -.12506783E+04 E0= -.12506783E+04  d E =-.125068E+04  mag=     0.9969
   1 F= -.12506796E+04 E0= -.12506796E+04  d E =-.209136E-04  mag=     0.9785

       N       E                     dE             d eps       ncg     rms          rms(c)
...
DAV:   6    -0.125068449969E+04    0.52899E-04   -0.34639E-02  2205   0.441E-01    0.202E-01
DAV:   7    -0.125068251006E+04    0.19896E-02   -0.60284E-03  2325   0.322E-01    0.122E-01
DAV:   8    -0.125068046401E+04    0.20461E-02   -0.26673E-03  2460   0.396E-01    0.686E-02
DAV:   9    -0.125067957381E+04    0.89020E-03   -0.39004E-03  2160   0.314E-01    0.532E-02
DAV:  10    -0.125067971122E+04   -0.13741E-03   -0.44975E-03  2070   0.146E-01    0.657E-02
DAV:  11    -0.125067961734E+04    0.93887E-04   -0.51147E-04  1860   0.750E-02
   1 F= -.12506796E+04 E0= -.12506796E+04  d E =-.209136E-04  mag=     0.9785

  free  energy   TOTEN  =     -1250.67961734 eV
  energy  without entropy=    -1250.67959642  energy(sigma->0) =    -1250.67960688
```

It started from PET-MAD's structure, with the bonds round one or two ions bent to hold the extra charge, slightly shaken. In 12 steps F fell by 0.53 eV, E0 ended at −1250.6796 eV, and the largest force ended at 0.017 eV/Å. The cell's moment is 1.00 μB. The relaxation and the second sampling of k took 24 min of wall time on 60 CPU cores.

Its atoms are Li 1, Na 2 to 25, Zn 26 to 72, As 73 to 96 and Se 97 to 120. These are the relaxed atoms nearest to the defect, and any others that moved far or hold much spin, with the moments that VASP found in their spheres.

| Atom | From the defect (Å) | Offset x, y, z (Å) | Moved (Å) | Moment (μB) |
|---|---|---|---|---|
| Li1 (the defect's) | 0.00 | 0.00 0.00 0.00 | 0.12 | 0.00 |
| Se98 | 2.53 | −2.04 −1.20 −0.88 | 0.03 | 0.01 |
| Se104 | 2.55 | 0.06 2.40 −0.87 | 0.06 | 0.01 |
| Se110 | 2.56 | 2.11 −1.15 −0.86 | 0.06 | 0.01 |
| As74 | 2.63 | −0.01 −0.01 2.63 | 0.08 | 0.12 |
| Zn52 | 2.94 | 1.93 −1.17 1.88 | 0.35 | 0.03 |
| Zn40 | 2.94 | −0.09 2.27 1.88 | 0.34 | 0.03 |
| Zn28 | 3.03 | −2.06 −1.18 1.88 | 0.32 | 0.04 |
| Na14 | 3.59 | −2.02 1.19 −2.71 | 0.03 | 0.00 |
| Na8 | 3.59 | 0.02 −2.36 −2.71 | 0.03 | 0.00 |
| Na2 | 3.61 | 2.07 1.19 −2.71 | 0.03 | 0.00 |
| Zn51 | 4.04 | −4.04 −0.01 0.05 | 0.05 | 0.00 |
| Zn39 | 4.07 | −2.01 −3.53 0.05 | 0.07 | 0.00 |
| Zn63 | 4.10 | −1.95 3.61 0.05 | 0.09 | 0.00 |
| As80 | 4.80 | 2.02 3.55 2.52 | 0.07 | 0.12 |
| As92 | 4.81 | 2.05 −3.54 2.53 | 0.05 | 0.10 |
| As86 | 4.81 | −4.09 −0.03 2.53 | 0.03 | 0.11 |

VASP's levels round the last filled one were these, in eV.

```
 spin component 1
 k-point     1 :       0.1880   -0.1470   -0.4580
  band No.  band energies     occupation
    494       1.7130      1.00000
    495       1.8070      1.00000
    496       1.8284      1.00000
    497       1.9347      1.00000
    498       1.9660      1.00000
    499       2.0336      0.99991
    500       4.2649      0.00000
    501       4.3683      0.00000
    502       4.4309      0.00000
    503       4.4450      0.00000
    504       4.4783      0.00000
    505       4.5129      0.00000
 spin component 2
 k-point     1 :       0.1880   -0.1470   -0.4580
  band No.  band energies     occupation
    493       1.4193      1.00000
    494       1.8031      1.00000
    495       1.8240      1.00000
    496       1.9347      1.00000
    497       1.9653      1.00000
    498       2.0336      0.99990
    499       2.1366      0.00019
    500       4.2691      0.00000
    501       4.3708      0.00000
    502       4.4359      0.00000
    503       4.4548      0.00000
    504       4.4816      0.00000
```

The mean potential at the atoms differs from the perfect cell's so that +0.019 eV is added to each, and the perfect cell's highest filled level, 2.042 eV, is taken away. The shares are from VASP's projections on the atoms.

| Spin | Band | Level (eV) | Filling | Atoms spanned | Largest shares |
|---|---|---|---|---|---|
| up | 499 | 0.01 | 1.00 | 10 | As76 14%, As82 14%, As94 14% |
| up | 500 | 2.24 | 0.00 | 26.9 | Zn63 10%, Se116 7%, Zn51 6% |
| down | 498 | 0.01 | 1.00 | 10 | As76 14%, As82 14%, As94 14% |
| down | 499 | 0.11 | 0.00 | 8.2 | As74 17%, As80 17%, As86 16% |

The orbital that holds the hole, or part of it, spans 8.2 atoms and lies near the valence band's edge, so the hole has gone to the band. From this start the defect doesn't localise that carrier, so this isn't counted as a charge state of its own. The carrier is taken as free, which leaves out any weaker binding.

##### Charge −1

VASP printed this energy after each step of the relaxation, in eV, and then these last iterations.

```
   1 F= -.12476336E+04 E0= -.12476336E+04  d E =-.574865E-24
   1 F= -.12481283E+04 E0= -.12481283E+04  d E =-.124813E+04
   2 F= -.12482259E+04 E0= -.12482259E+04  d E =-.124823E+04
   3 F= -.12482439E+04 E0= -.12482439E+04  d E =-.124824E+04
   4 F= -.12482493E+04 E0= -.12482493E+04  d E =-.124825E+04
   5 F= -.12482728E+04 E0= -.12482728E+04  d E =-.124827E+04
   6 F= -.12482818E+04 E0= -.12482818E+04  d E =-.124828E+04
   7 F= -.12482865E+04 E0= -.12482865E+04  d E =-.124829E+04
   8 F= -.12482914E+04 E0= -.12482914E+04  d E =-.124829E+04
   9 F= -.12482922E+04 E0= -.12482922E+04  d E =-.124829E+04
  10 F= -.12482991E+04 E0= -.12482991E+04  d E =-.124830E+04
  11 F= -.12483026E+04 E0= -.12483026E+04  d E =-.124830E+04
  12 F= -.12483042E+04 E0= -.12483042E+04  d E =-.124830E+04
   1 F= -.12483050E+04 E0= -.12483050E+04  d E =-.699121E-15
   1 F= -.12481554E+04 E0= -.12481554E+04  d E =-.283704E-27
   1 F= -.12483032E+04 E0= -.12483032E+04  d E =-.644035E-18

       N       E                     dE             d eps       ncg     rms          rms(c)
DAV:   1    -0.124830313956E+04   -0.12483E+04   -0.22233E-03   885   0.118E-01    0.360E-02
DAV:   2    -0.124830314739E+04   -0.78329E-05   -0.42985E-04   750   0.345E-02    0.384E-02
DAV:   3    -0.124830315295E+04   -0.55582E-05   -0.61426E-05   615   0.153E-02    0.386E-02
DAV:   4    -0.124830315402E+04   -0.10655E-05   -0.10017E-05   615   0.597E-03
   1 F= -.12483032E+04 E0= -.12483032E+04  d E =-.644035E-18

  free  energy   TOTEN  =     -1248.30315402 eV
  energy  without entropy=    -1248.30315402  energy(sigma->0) =    -1248.30315402
```

At this charge every ion could keep its nominal one. It started from the perfect crystal's positions, slightly shaken. In 16 steps F fell by 0.67 eV, E0 ended at −1248.3031 eV, and the largest force ended at 0.050 eV/Å. Its electrons are even in number, and this run had no unpaired spins. The relaxation and the second sampling of k took 47 min of wall time on 60 CPU cores.

Its atoms are Li 1, Na 2 to 25, Zn 26 to 72, As 73 to 96 and Se 97 to 120. These are the relaxed atoms nearest to the defect, and any others that moved far.

| Atom | From the defect (Å) | Offset x, y, z (Å) | Moved (Å) |
|---|---|---|---|
| Li1 (the defect's) | 0.00 | 0.00 0.00 0.00 | 0.07 |
| Se98 | 2.56 | −2.04 −1.20 −0.97 | 0.04 |
| Se104 | 2.57 | 0.06 2.39 −0.94 | 0.05 |
| Se110 | 2.58 | 2.10 −1.17 −0.94 | 0.04 |
| As74 | 2.60 | −0.01 0.00 2.60 | 0.12 |
| Zn52 | 3.02 | 1.98 −1.16 1.97 | 0.18 |
| Zn40 | 3.04 | 0.00 2.31 1.97 | 0.16 |
| Zn28 | 3.05 | −2.00 −1.16 1.98 | 0.16 |
| Na14 | 3.54 | −1.97 1.18 −2.69 | 0.13 |
| Na8 | 3.56 | 0.04 −2.35 −2.68 | 0.13 |
| Na2 | 3.59 | 2.07 1.18 −2.68 | 0.13 |
| Zn51 | 4.03 | −4.03 −0.02 0.00 | 0.03 |
| Zn39 | 4.05 | −2.00 −3.53 0.00 | 0.05 |
| Zn63 | 4.09 | −1.93 3.60 0.03 | 0.08 |

VASP's levels round the last filled one were these, in eV.

```
 k-point     1 :       0.1880   -0.1470   -0.4580
  band No.  band energies     occupation
    494       1.6506      2.00000
    495       1.7903      2.00000
    496       1.8374      2.00000
    497       2.0151      2.00000
    498       2.0376      2.00000
    499       2.6908      2.00000
    500       4.0181      0.00000
    501       4.2036      0.00000
    502       4.2349      0.00000
    503       4.2630      0.00000
    504       4.3539      0.00000
    505       4.4469      0.00000
```

The mean potential at the atoms differs from the perfect cell's so that +0.014 eV is added to each, and the perfect cell's highest filled level, 2.042 eV, is taken away. The shares are from VASP's projections on the atoms.

| Band | Level (eV) | Filling | Atoms spanned | Largest shares |
|---|---|---|---|---|
| 499 | 0.66 | 1.00 | 8.5 | As74 16%, As80 15%, As86 15% |
| 500 | 1.99 | 0.00 | 23.1 | Zn29 7%, Zn41 7%, Zn65 7% |

VASP's potentials at the atoms were these, in eV.

```
       1 -28.5657       2 -51.7915       3 -51.6943       4 -52.4949       5 -52.1298
       6 -52.1431       7 -52.5575       8 -51.8126       9 -51.6573      10 -52.4943
      11 -52.1299      12 -52.1521      13 -52.5584      14 -51.8197      15 -51.6538
      16 -52.4938      17 -52.1298      18 -52.1610      19 -52.5577      20 -51.5759
      21 -51.7539      22 -52.4944      23 -52.1297      24 -52.1475      25 -52.5567
      26 -42.1934      27 -42.2511      28 -41.6091      29 -43.0068      30 -42.8092
      31 -42.8899      32 -42.6462      33 -42.5489      34 -42.3147      35 -42.6412
      36 -42.8528      37 -42.1821      38 -42.2599      39 -41.9604      40 -41.5809
      41 -43.0070      42 -42.8090      43 -42.8893      44 -42.6466      45 -42.5487
      46 -42.3152      47 -42.6383      48 -42.8528      49 -42.1817      50 -42.2578
      51 -41.9684      52 -41.5739      53 -43.0071      54 -42.8090      55 -42.8891
      56 -42.6463      57 -42.5511      58 -42.3115      59 -42.6391      60 -42.8520
      61 -42.1871      62 -42.2460      63 -41.9958      64 -41.6862      65 -43.0069
      66 -42.8089      67 -42.8898      68 -42.6458      69 -42.5558      70 -42.3263
      71 -42.6403      72 -42.8514      73 -55.6829      74 -54.7364      75 -56.2073
      76 -56.0581      77 -55.7127      78 -56.0530      79 -55.6656      80 -55.0820
      81 -56.2071      82 -56.0573      83 -55.7235      84 -56.0542      85 -55.6650
      86 -55.0841      87 -56.2074      88 -56.0570      89 -55.7185      90 -56.0535
      91 -55.6731      92 -55.0799      93 -56.2073      94 -56.0579      95 -55.7229
      96 -56.0510      97 -59.6392      98 -59.3434      99 -60.5310     100 -60.4294
     101 -60.0749     102 -60.3841     103 -59.6410     104 -59.2865     105 -60.5305
     106 -60.4296     107 -60.0804     108 -60.3858     109 -59.6414     110 -59.2736
     111 -60.5303     112 -60.4296     113 -60.0903     114 -60.3854     115 -59.6368
     116 -59.5807     117 -60.5310     118 -60.4292     119 -60.0887     120 -60.3839
```

The point-charge model gives −0.156 eV for the images. Beyond 4.10 Å the 106 far atoms' potentials differ from the model's by +0.019 V, with a scatter of 0.118 V. So E_corr = −0.156 − (−1)(0.019) = −0.137 eV.

E_defect − E_perfect = −1248.3031 − (−1256.1357) = 7.833 eV.

With the second sampling of k the same atoms gave this.

```
   1 F= -.12559162E+04 E0= -.12559162E+04  d E =-.320881E-18
```

There the difference is −1255.9162 − (−1263.8462) = 7.930 eV. The error bar is √(0.097² + 0.118² + 0.004²), which is rounded to 0.15 eV.

Against the pure elements, with E_F = 0, E_f = 7.833 + (−0.137) + (−8.558) − (−2.315) + (−1)(2.221) = −0.77 ± 0.15 eV. It becomes −0.77 + (−0.28) − (−1.46) = 0.40 eV when Se-rich and −0.77 + (0.00) − (−1.25) = 0.48 eV when Se-poor.

##### Its transition levels

Only charge −1 counts as a state of its own, so no level is found.

#### The P-on-Se substitute, on site Se2

##### Charge 0

VASP printed this energy after each step of the relaxation, in eV, and then these last iterations.

```
   1 F= -.12487901E+04 E0= -.12487880E+04  d E =-.430459E-02  mag=     0.9602
   1 F= -.12490850E+04 E0= -.12490834E+04  d E =-.124909E+04  mag=     0.9605
   2 F= -.12491843E+04 E0= -.12491829E+04  d E =-.124918E+04  mag=     0.9757
   3 F= -.12492242E+04 E0= -.12492242E+04  d E =-.124922E+04  mag=     0.9642
   4 F= -.12492423E+04 E0= -.12492422E+04  d E =-.124924E+04  mag=     0.9651
   5 F= -.12492486E+04 E0= -.12492486E+04  d E =-.124925E+04  mag=     0.9840
   6 F= -.12492557E+04 E0= -.12492557E+04  d E =-.124926E+04  mag=     0.9926
   7 F= -.12492565E+04 E0= -.12492556E+04  d E =-.124926E+04  mag=     1.0010
   8 F= -.12492612E+04 E0= -.12492608E+04  d E =-.124926E+04  mag=     0.9909
   9 F= -.12492641E+04 E0= -.12492638E+04  d E =-.124926E+04  mag=     0.9928
  10 F= -.12492660E+04 E0= -.12492657E+04  d E =-.124927E+04  mag=     0.9999
  11 F= -.12492683E+04 E0= -.12492679E+04  d E =-.124927E+04  mag=     0.9993
  12 F= -.12492681E+04 E0= -.12492678E+04  d E =-.124927E+04  mag=     0.9951
  13 F= -.12492693E+04 E0= -.12492690E+04  d E =-.124927E+04  mag=     0.9929
   1 F= -.12492701E+04 E0= -.12492699E+04  d E =-.353650E-03  mag=     0.9962

       N       E                     dE             d eps       ncg     rms          rms(c)
DAV:   1    -0.124927707015E+04   -0.12493E+04   -0.90521E-01  2625   0.247E+00    0.535E-01
DAV:   2    -0.124927781245E+04   -0.74230E-03   -0.10060E-01  2250   0.859E-01    0.338E-01
DAV:   3    -0.124927277648E+04    0.50360E-02   -0.12386E-02  2295   0.366E-01    0.194E-01
DAV:   4    -0.124926980960E+04    0.29669E-02   -0.12985E-02  2550   0.557E-01    0.835E-02
DAV:   5    -0.124927023499E+04   -0.42539E-03   -0.10840E-02  2145   0.217E-01    0.907E-02
DAV:   6    -0.124927005029E+04    0.18469E-03   -0.17315E-03  2235   0.112E-01
   1 F= -.12492701E+04 E0= -.12492699E+04  d E =-.353650E-03  mag=     0.9962

  free  energy   TOTEN  =     -1249.27005029 eV
  energy  without entropy=    -1249.26969664  energy(sigma->0) =    -1249.26987347
```

It started from PET-MAD's structure, with the bonds round one or two ions bent to hold the extra charge, slightly shaken. In 15 steps F fell by 0.48 eV, E0 ended at −1249.2699 eV, and the largest force ended at 0.026 eV/Å. The cell's moment is 1.00 μB. The relaxation and the second sampling of k took 31 min of wall time on 60 CPU cores.

Its atoms are Na 1 to 24, P 25, Zn 26 to 73, As 74 to 97 and Se 98 to 120. These are the relaxed atoms nearest to the defect, and any others that moved far or hold much spin, with the moments that VASP found in their spheres.

| Atom | From the defect (Å) | Offset x, y, z (Å) | Moved (Å) | Moment (μB) |
|---|---|---|---|---|
| P25 (the defect's) | 0.00 | 0.00 0.00 0.00 | 0.07 | 0.02 |
| Zn28 | 2.38 | 1.92 1.11 0.86 | 0.15 | 0.00 |
| Zn52 | 2.39 | −1.93 1.12 0.85 | 0.15 | 0.00 |
| Zn40 | 2.39 | 0.01 −2.23 0.86 | 0.15 | 0.00 |
| Zn29 | 2.56 | −0.15 −0.05 2.56 | 0.47 | 0.03 |
| Na13 | 2.97 | −0.02 2.31 −1.86 | 0.09 | 0.00 |
| Na7 | 2.97 | 1.99 −1.17 −1.86 | 0.06 | 0.00 |
| Na19 | 2.98 | −2.02 −1.17 −1.86 | 0.10 | 0.00 |
| Zn27 | 4.06 | −0.04 −0.02 −4.06 | 0.06 | 0.00 |
| As75 | 4.08 | 1.98 1.17 3.37 | 0.02 | 0.14 |
| Se110 | 4.09 | 4.09 0.01 −0.04 | 0.04 | 0.01 |
| Se116 | 4.09 | 2.02 −3.56 −0.02 | 0.04 | 0.01 |
| Se104 | 4.09 | 2.04 3.55 −0.03 | 0.04 | 0.01 |
| As81 | 4.13 | −0.08 −2.37 3.39 | 0.04 | 0.11 |

VASP's levels round the last filled one were these, in eV.

```
 spin component 1
 k-point     1 :       0.1880   -0.1470   -0.4580
  band No.  band energies     occupation
    499       1.7263      1.00000
    500       1.8181      1.00000
    501       1.8368      1.00000
    502       1.9687      1.00000
    503       1.9979      1.00000
    504       2.0569      0.99796
    505       4.2665      0.00000
    506       4.3889      0.00000
    507       4.4013      0.00000
    508       4.4318      0.00000
    509       4.4799      0.00000
    510       4.5292      0.00000
 spin component 2
 k-point     1 :       0.1880   -0.1470   -0.4580
  band No.  band energies     occupation
    498       1.4739      1.00000
    499       1.8101      1.00000
    500       1.8342      1.00000
    501       1.9688      1.00000
    502       1.9979      1.00000
    503       2.0569      0.99795
    504       2.1349      0.00409
    505       4.2717      0.00000
    506       4.3910      0.00000
    507       4.4105      0.00000
    508       4.4400      0.00000
    509       4.4834      0.00000
```

The mean potential at the atoms differs from the perfect cell's so that +0.010 eV is added to each, and the perfect cell's highest filled level, 2.042 eV, is taken away. The shares are from VASP's projections on the atoms.

| Spin | Band | Level (eV) | Filling | Atoms spanned | Largest shares |
|---|---|---|---|---|---|
| up | 504 | 0.02 | 1.00 | 10.5 | As77 13%, As83 13%, As95 13% |
| up | 505 | 2.23 | 0.00 | 25.9 | Zn64 10%, Se110 6%, Se116 6% |
| down | 503 | 0.02 | 1.00 | 10.5 | As77 13%, As83 13%, As95 13% |
| down | 504 | 0.10 | 0.00 | 8.7 | As75 20%, As81 16%, As87 14% |

The orbital that holds the hole, or part of it, spans 8.7 atoms and lies near the valence band's edge, so the hole has gone to the band. From this start the defect doesn't localise that carrier, so this isn't counted as a charge state of its own. The carrier is taken as free, which leaves out any weaker binding.

##### Charge −1

VASP printed this energy after each step of the relaxation, in eV, and then these last iterations.

```
   1 F= -.12458389E+04 E0= -.12458389E+04  d E =-.566335E-23
   1 F= -.12466448E+04 E0= -.12466448E+04  d E =-.124664E+04
   2 F= -.12467509E+04 E0= -.12467509E+04  d E =-.124675E+04
   3 F= -.12467859E+04 E0= -.12467859E+04  d E =-.124679E+04
   4 F= -.12468160E+04 E0= -.12468160E+04  d E =-.124682E+04
   5 F= -.12468317E+04 E0= -.12468317E+04  d E =-.124683E+04
   6 F= -.12468387E+04 E0= -.12468387E+04  d E =-.124684E+04
   7 F= -.12468440E+04 E0= -.12468440E+04  d E =-.124684E+04
   8 F= -.12468496E+04 E0= -.12468496E+04  d E =-.124685E+04
   9 F= -.12468517E+04 E0= -.12468517E+04  d E =-.124685E+04
  10 F= -.12468508E+04 E0= -.12468508E+04  d E =-.124685E+04
  11 F= -.12468574E+04 E0= -.12468574E+04  d E =-.124686E+04
  12 F= -.12468516E+04 E0= -.12468516E+04  d E =-.124685E+04
  13 F= -.12468630E+04 E0= -.12468630E+04  d E =-.124686E+04
  14 F= -.12468621E+04 E0= -.12468621E+04  d E =-.124686E+04
  15 F= -.12468651E+04 E0= -.12468651E+04  d E =-.124687E+04
   1 F= -.12468654E+04 E0= -.12468654E+04  d E =-.146773E-28

       N       E                     dE             d eps       ncg     rms          rms(c)
...
DAV:   2    -0.124687090804E+04    0.48450E-01   -0.37169E-01  1380   0.357E+00    0.571E-01
DAV:   3    -0.124686057576E+04    0.10332E-01   -0.15050E-01  1320   0.126E+00    0.387E-01
DAV:   4    -0.124686548002E+04   -0.49043E-02   -0.80988E-02  1080   0.707E-01    0.258E-01
DAV:   5    -0.124686529752E+04    0.18251E-03   -0.10903E-02  1170   0.663E-01    0.122E-01
DAV:   6    -0.124686549083E+04   -0.19332E-03   -0.50729E-03  1095   0.230E-01    0.101E-01
DAV:   7    -0.124686536840E+04    0.12243E-03   -0.16744E-03  1035   0.199E-01
   1 F= -.12468654E+04 E0= -.12468654E+04  d E =-.146773E-28

  free  energy   TOTEN  =     -1246.86536840 eV
  energy  without entropy=    -1246.86536840  energy(sigma->0) =    -1246.86536840
```

At this charge every ion could keep its nominal one. It started from the perfect crystal's positions, slightly shaken. In 17 steps F fell by 1.03 eV, E0 ended at −1246.8654 eV, and the largest force ended at 0.027 eV/Å. Its electrons are even in number, and this run had no unpaired spins. The relaxation and the second sampling of k took 28 min of wall time on 60 CPU cores.

Its atoms are Na 1 to 24, P 25, Zn 26 to 73, As 74 to 97 and Se 98 to 120. These are the relaxed atoms nearest to the defect, and any others that moved far.

| Atom | From the defect (Å) | Offset x, y, z (Å) | Moved (Å) |
|---|---|---|---|
| P25 (the defect's) | 0.00 | 0.00 0.00 0.00 | 0.07 |
| Zn40 | 2.38 | 0.02 −2.20 0.90 | 0.15 |
| Zn52 | 2.38 | −1.90 1.12 0.90 | 0.16 |
| Zn28 | 2.38 | 1.92 1.09 0.89 | 0.18 |
| Zn29 | 2.71 | −0.05 −0.01 2.71 | 0.30 |
| Na13 | 2.90 | −0.02 2.31 −1.75 | 0.19 |
| Na19 | 2.90 | −2.00 −1.15 −1.76 | 0.18 |
| Na7 | 2.92 | 2.02 −1.15 −1.77 | 0.16 |
| Zn27 | 3.98 | −0.02 0.00 −3.98 | 0.15 |
| Se104 | 4.09 | 2.03 3.55 −0.05 | 0.03 |
| Se110 | 4.09 | 4.09 0.01 −0.05 | 0.02 |
| Se116 | 4.09 | 2.02 −3.55 −0.01 | 0.07 |
| As75 | 4.10 | 1.99 1.18 3.38 | 0.02 |
| As81 | 4.14 | −0.07 −2.36 3.40 | 0.04 |

VASP's levels round the last filled one were these, in eV.

```
 k-point     1 :       0.1880   -0.1470   -0.4580
  band No.  band energies     occupation
    499       1.7600      2.00000
    500       1.8262      2.00000
    501       1.9771      2.00000
    502       2.0904      2.00000
    503       2.1324      2.00000
    504       2.7366      2.00000
    505       4.0204      0.00000
    506       4.2005      0.00000
    507       4.2269      0.00000
    508       4.2610      0.00000
    509       4.3658      0.00000
    510       4.4551      0.00000
```

The mean potential at the atoms differs from the perfect cell's so that +0.005 eV is added to each, and the perfect cell's highest filled level, 2.042 eV, is taken away. The shares are from VASP's projections on the atoms.

| Band | Level (eV) | Filling | Atoms spanned | Largest shares |
|---|---|---|---|---|
| 504 | 0.70 | 1.00 | 9.2 | As75 17%, As81 15%, As87 14% |
| 505 | 1.98 | 0.00 | 23.3 | Zn30 7%, Zn42 7%, Zn66 7% |

VASP's potentials at the atoms were these, in eV.

```
       1 -51.7776       2 -51.6948       3 -52.4800       4 -52.0903       5 -52.1695
       6 -52.5811       7 -51.6673       8 -51.7166       9 -52.4801      10 -52.0905
      11 -52.1671      12 -52.5804      13 -51.6639      14 -51.6942      15 -52.4800
      16 -52.0900      17 -52.1672      18 -52.5803      19 -51.6576      20 -51.6855
      21 -52.4801      22 -52.0908      23 -52.1698      24 -52.5809      25 -87.5867
      26 -42.1091      27 -42.1699      28 -41.8289      29 -41.5888      30 -43.0149
      31 -42.8212      32 -42.8636      33 -42.6106      34 -42.5492      35 -42.3455
      36 -42.6616      37 -42.8786      38 -42.1115      39 -42.1637      40 -41.8446
      41 -41.6378      42 -43.0149      43 -42.8212      44 -42.8633      45 -42.6104
      46 -42.5488      47 -42.3480      48 -42.6613      49 -42.8778      50 -42.1112
      51 -42.1620      52 -41.8372      53 -41.6408      54 -43.0148      55 -42.8212
      56 -42.8633      57 -42.6104      58 -42.5494      59 -42.3485      60 -42.6618
      61 -42.8780      62 -42.1111      63 -42.1678      64 -41.9998      65 -41.6360
      66 -43.0148      67 -42.8211      68 -42.8632      69 -42.6103      70 -42.5474
      71 -42.3508      72 -42.6611      73 -42.8783      74 -55.5905      75 -55.0090
      76 -56.2160      77 -56.0248      78 -55.7426      79 -56.0775      80 -55.5936
      81 -55.0063      82 -56.2162      83 -56.0246      84 -55.7444      85 -56.0764
      86 -55.5919      87 -54.9999      88 -56.2162      89 -56.0247      90 -55.7442
      91 -56.0767      92 -55.5856      93 -55.0853      94 -56.2163      95 -56.0245
      96 -55.7459      97 -56.0773      98 -59.5686      99 -60.5332     100 -60.4049
     101 -60.0809     102 -60.4108     103 -59.5728     104 -59.4713     105 -60.5331
     106 -60.4050     107 -60.0793     108 -60.4106     109 -59.5724     110 -59.4792
     111 -60.5330     112 -60.4049     113 -60.0812     114 -60.4105     115 -59.5748
     116 -59.5185     117 -60.5329     118 -60.4049     119 -60.0817     120 -60.4105
```

The point-charge model gives −0.156 eV for the images. Beyond 4.10 Å the 108 far atoms' potentials differ from the model's by −0.001 V, with a scatter of 0.148 V. So E_corr = −0.156 − (−1)(−0.001) = −0.157 eV.

E_defect − E_perfect = −1246.8654 − (−1256.1357) = 9.270 eV.

With the second sampling of k the same atoms gave this.

```
   1 F= -.12545558E+04 E0= -.12545558E+04  d E =-.195499E-28
```

There the difference is −1254.5558 − (−1263.8462) = 9.290 eV. The error bar is √(0.020² + 0.148² + 0.003²), which is rounded to 0.15 eV.

Against the pure elements, with E_F = 0, E_f = 9.270 + (−0.157) + (−14.157) − (−8.893) + (−1)(2.221) = 1.63 ± 0.15 eV. It becomes 1.63 + (−1.36) − (0.00) = 0.26 eV when Se-rich and 1.63 + (−1.78) − (0.00) = −0.16 eV when Se-poor.

##### Its transition levels

Only charge −1 counts as a state of its own, so no level is found.

#### The H interstitial, from void 8

##### Charge +1, started as a proton on Se

VASP printed this energy after each step of the relaxation, in eV, and then these last iterations.

```
   1 F= -.12599479E+04 E0= -.12599402E+04  d E =-.154240E-01
   1 F= -.12605066E+04 E0= -.12605047E+04  d E =-.126051E+04
   2 F= -.12608069E+04 E0= -.12608069E+04  d E =-.126081E+04
   3 F= -.12609586E+04 E0= -.12609586E+04  d E =-.126096E+04
   4 F= -.12610222E+04 E0= -.12610222E+04  d E =-.126102E+04
   5 F= -.12610701E+04 E0= -.12610701E+04  d E =-.126107E+04
   6 F= -.12610971E+04 E0= -.12610971E+04  d E =-.126110E+04
   7 F= -.12611033E+04 E0= -.12611033E+04  d E =-.126110E+04
   8 F= -.12611104E+04 E0= -.12611104E+04  d E =-.126111E+04
   9 F= -.12611145E+04 E0= -.12611145E+04  d E =-.126111E+04
  10 F= -.12611175E+04 E0= -.12611175E+04  d E =-.126112E+04
  11 F= -.12611210E+04 E0= -.12611210E+04  d E =-.126112E+04
  12 F= -.12611212E+04 E0= -.12611212E+04  d E =-.126112E+04
  13 F= -.12611220E+04 E0= -.12611220E+04  d E =-.126112E+04
   1 F= -.12611233E+04 E0= -.12611233E+04  d E =-.258040E-11

       N       E                     dE             d eps       ncg     rms          rms(c)
...
DAV:   5    -0.126112975567E+04   -0.14014E-01   -0.17321E-01  1024   0.667E-01    0.428E-01
DAV:   6    -0.126112849804E+04    0.12576E-02   -0.64060E-03  1128   0.128E-01    0.412E-01
DAV:   7    -0.126112748899E+04    0.10090E-02   -0.63751E-04   704   0.394E-02    0.391E-01
DAV:   8    -0.126112018531E+04    0.73037E-02   -0.60541E-02  1208   0.599E-01    0.180E-01
DAV:   9    -0.126112345559E+04   -0.32703E-02   -0.30301E-02  1008   0.237E-01    0.200E-01
DAV:  10    -0.126112332685E+04    0.12873E-03   -0.18233E-03   848   0.804E-02
   1 F= -.12611233E+04 E0= -.12611233E+04  d E =-.258040E-11

  free  energy   TOTEN  =     -1261.12332685 eV
  energy  without entropy=    -1261.12332685  energy(sigma->0) =    -1261.12332685
```

At this charge every ion could keep its nominal one. It started from the perfect crystal's positions. In 15 steps F fell by 1.18 eV, E0 ended at −1261.1233 eV, and the largest force ended at 0.051 eV/Å. Its electrons are even in number, and this run had no unpaired spins. The relaxation and the second sampling of k took 173 min of wall time on 16 CPU cores.

Its atoms are H 1, Na 2 to 25, Zn 26 to 73, As 74 to 97 and Se 98 to 121. These are the relaxed atoms nearest to the defect, and any others that moved far.

| Atom | From the defect (Å) | Offset x, y, z (Å) | Moved (Å) |
|---|---|---|---|
| H1 (the defect's) | 0.00 | 0.00 0.00 0.00 |  |
| Se110 | 1.49 | −0.91 −0.54 1.05 | 0.19 |
| Na23 | 2.47 | −1.14 1.90 −1.08 | 0.20 |
| Na5 | 2.49 | 1.08 −1.96 −1.08 | 0.24 |
| Zn62 | 3.01 | −1.10 1.86 2.09 | 0.13 |
| Zn26 | 3.01 | 1.07 −1.88 2.09 | 0.16 |
| As83 | 3.05 | 0.96 0.56 −2.84 | 0.07 |
| Se98 | 3.20 | 2.99 −0.62 0.98 | 0.08 |
| Se116 | 3.20 | 0.95 2.90 0.98 | 0.08 |
| Zn45 | 3.58 | −1.08 −0.62 −3.36 | 0.08 |
| Na11 | 3.68 | 3.04 1.77 −1.07 | 0.12 |
| Na17 | 3.73 | −3.11 −1.78 −1.03 | 0.08 |
| Zn38 | 4.02 | 3.00 1.74 2.03 | 0.01 |
| As95 | 4.29 | −3.12 0.58 −2.88 | 0.03 |
| Zn50 | 4.72 | −3.66 −2.11 2.10 | 0.59 |

VASP's levels round the last filled one were these, in eV.

```
 k-point     1 :       0.1880   -0.1470   -0.4580
  band No.  band energies     occupation
    499       1.7078      2.00000
    500       1.7696      2.00000
    501       1.8702      2.00000
    502       2.1752      2.00000
    503       2.2483      2.00000
    504       2.3946      2.00000
    505       3.4873      0.00000
    506       3.9622      0.00000
    507       4.0227      0.00000
    508       4.1155      0.00000
    509       4.2433      0.00000
    510       4.3502      0.00000
```

The mean potential at the atoms differs from the perfect cell's so that −0.014 eV is added to each, and the perfect cell's highest filled level, 2.042 eV, is taken away. The shares are from VASP's projections on the atoms.

| Band | Level (eV) | Filling | Atoms spanned | Largest shares |
|---|---|---|---|---|
| 502 | 0.12 | 1.00 | 11.3 | As78 13%, As84 13%, As96 13% |
| 503 | 0.19 | 1.00 | 8.9 | As76 15%, As82 15%, As94 15% |
| 504 | 0.34 | 1.00 | 11.3 | As79 13%, As85 13%, As97 13% |
| 505 | 1.43 | 0.00 | 12.7 | Zn51 17%, Zn50 14%, Se110 9% |
| 506 | 1.91 | 0.00 | 23.1 | Se104 10%, Zn38 9%, Zn26 6% |
| 507 | 1.97 | 0.00 | 17.9 | Zn39 13%, Zn50 13%, Se98 6% |
| 508 | 2.06 | 0.00 | 17.5 | Zn27 12%, Zn63 11%, Zn38 10% |

VASP's potentials at the atoms were these, in eV.

```
       1 -39.2061       2 -52.5485       3 -52.0382       4 -51.9783       5 -52.3912
       6 -51.6473       7 -51.8238       8 -52.5172       9 -52.0382      10 -51.9503
      11 -52.3653      12 -51.6467      13 -51.8258      14 -52.5616      15 -52.0470
      16 -51.9938      17 -52.4019      18 -51.6473      19 -51.8227      20 -52.5476
      21 -52.0375      22 -51.9757      23 -52.3944      24 -51.6477      25 -51.8242
      26 -43.0714      27 -43.0787      28 -42.7482      29 -42.4949      30 -42.2664
      31 -42.0349      32 -42.6982      33 -42.4370      34 -42.2978      35 -42.0597
      36 -41.9107      37 -42.1583      38 -42.9921      39 -43.0603      40 -42.7514
      41 -42.4902      42 -42.2632      43 -42.0325      44 -42.7204      45 -42.4354
      46 -42.2970      47 -42.0603      48 -41.9103      49 -42.1575      50 -43.2661
      51 -43.1826      52 -42.7456      53 -42.4995      54 -42.2696      55 -42.0349
      56 -42.6736      57 -42.4429      58 -42.2962      59 -42.0598      60 -41.9117
      61 -42.1594      62 -43.0707      63 -43.0725      64 -42.7471      65 -42.4941
      66 -42.2669      67 -42.0354      68 -42.7036      69 -42.4391      70 -42.2973
      71 -42.0595      72 -41.9112      73 -42.1591      74 -56.5100      75 -55.9249
      76 -55.4765      77 -55.8266      78 -55.5127      79 -55.3505      80 -56.4710
      81 -55.9233      82 -55.4719      83 -55.8730      84 -55.5127      85 -55.3504
      86 -56.6178      87 -55.9271      88 -55.4792      89 -55.7777      90 -55.5123
      91 -55.3502      92 -56.5032      93 -55.9225      94 -55.4762      95 -55.8349
      96 -55.5127      97 -55.3506      98 -60.5416      99 -60.3204     100 -59.7986
     101 -60.2906     102 -59.8408     103 -59.6948     104 -60.4258     105 -60.3121
     106 -59.7961     107 -60.2900     108 -59.8418     109 -59.6934     110 -61.3372
     111 -60.3421     112 -59.8022     113 -60.3050     114 -59.8409     115 -59.6980
     116 -60.5630     117 -60.3197     118 -59.8007     119 -60.2914     120 -59.8409
     121 -59.6965
```

The point-charge model gives −0.156 eV for the images. Beyond 4.10 Å the 108 far atoms' potentials differ from the model's by −0.004 V, with a scatter of 0.147 V. So E_corr = −0.156 − (+1)(−0.004) = −0.153 eV.

E_defect − E_perfect = −1261.1233 − (−1256.1357) = −4.988 eV.

With the second sampling of k the same atoms gave this.

```
   1 F= -.12685685E+04 E0= -.12685685E+04  d E =-.952548E-25
```

There the difference is −1268.5685 − (−1263.8462) = −4.722 eV. The error bar is √(0.265² + 0.147² + 0.001²), which is rounded to 0.31 eV.

Against the pure elements, with E_F = 0, E_f = −4.988 + (−0.153) − (−3.397) + (+1)(2.221) = 0.48 ± 0.31 eV. It becomes 0.48 − (0.00) = 0.48 eV when Se-rich and 0.48 − (0.00) = 0.48 eV when Se-poor.

##### Charge +1, another start

VASP printed this energy after each step of the relaxation, in eV, and then these last iterations.

```
   1 F= -.12594676E+04 E0= -.12594535E+04  d E =-.280738E-01
   1 F= -.12596169E+04 E0= -.12596031E+04  d E =-.125962E+04
   2 F= -.12596421E+04 E0= -.12596293E+04  d E =-.125964E+04
   3 F= -.12597358E+04 E0= -.12597233E+04  d E =-.125974E+04
   4 F= -.12597532E+04 E0= -.12597410E+04  d E =-.125975E+04
   5 F= -.12597629E+04 E0= -.12597504E+04  d E =-.125976E+04
   6 F= -.12587380E+04 E0= -.12587275E+04  d E =-.125874E+04
   7 F= -.12575005E+04 E0= -.12574923E+04  d E =-.125750E+04
   1 F= -.12592414E+04 E0= -.12592318E+04  d E =-.192017E-01
   1 F= -.12597749E+04 E0= -.12597629E+04  d E =-.239346E-01
   1 F= -.12597765E+04 E0= -.12597667E+04  d E =-.195888E-01
   1 F= -.12597797E+04 E0= -.12597675E+04  d E =-.125978E+04
   2 F= -.12597847E+04 E0= -.12597728E+04  d E =-.125978E+04
   3 F= -.12597807E+04 E0= -.12597686E+04  d E =-.125978E+04
   4 F= -.12598050E+04 E0= -.12597929E+04  d E =-.125980E+04
   5 F= -.12597186E+04 E0= -.12597069E+04  d E =-.125972E+04
   6 F= -.12597828E+04 E0= -.12597709E+04  d E =-.125978E+04
   7 F= -.12598109E+04 E0= -.12597989E+04  d E =-.125981E+04
   8 F= -.12598059E+04 E0= -.12597941E+04  d E =-.125981E+04
   9 F= -.12598115E+04 E0= -.12597998E+04  d E =-.125981E+04
  10 F= -.12596111E+04 E0= -.12595999E+04  d E =-.125961E+04
  11 F= -.12598049E+04 E0= -.12597934E+04  d E =-.125980E+04
  12 F= -.12598145E+04 E0= -.12598030E+04  d E =-.125981E+04
  13 F= -.12592395E+04 E0= -.12592278E+04  d E =-.125924E+04
  14 F= -.12597900E+04 E0= -.12597785E+04  d E =-.125979E+04
   1 F= -.12598162E+04 E0= -.12598046E+04  d E =-.231310E-01

       N       E                     dE             d eps       ncg     rms          rms(c)
...
DAV:   7    -0.125982238052E+04   -0.66669E-02   -0.26697E-02  1080   0.289E-01    0.689E-01
DAV:   8    -0.125981601045E+04    0.63701E-02   -0.13644E-02  1020   0.306E-01    0.305E-01
DAV:   9    -0.125981600240E+04    0.80527E-05   -0.53563E-03   930   0.147E-01    0.114E-01
DAV:  10    -0.125981645884E+04   -0.45644E-03   -0.45705E-03   855   0.109E-01    0.243E-01
DAV:  11    -0.125981605221E+04    0.40663E-03   -0.34167E-03   780   0.107E-01    0.759E-02
DAV:  12    -0.125981618190E+04   -0.12969E-03   -0.35178E-04   600   0.336E-02
   1 F= -.12598162E+04 E0= -.12598046E+04  d E =-.231310E-01

  free  energy   TOTEN  =     -1259.81618190 eV
  energy  without entropy=    -1259.79305089  energy(sigma->0) =    -1259.80461640
```

It started from PET-MAD's structure, slightly shaken. In 26 steps F fell by 0.35 eV, E0 ended at −1259.8046 eV, and the largest force ended at 0.084 eV/Å. Its electrons are even in number, and this run had no unpaired spins. The last 16 of those steps, a run of their own, and the second sampling of k took 197 min of wall time on 60 CPU cores.

Its atoms are H 1, Na 2 to 25, Zn 26 to 73, As 74 to 97 and Se 98 to 121. These are the relaxed atoms nearest to the defect, and any others that moved far.

| Atom | From the defect (Å) | Offset x, y, z (Å) | Moved (Å) |
|---|---|---|---|
| H1 (the defect's) | 0.00 | 0.00 0.00 0.00 |  |
| Zn27 | 1.64 | −0.09 −0.49 1.56 | 0.29 |
| Zn50 | 1.86 | −1.69 0.63 −0.43 | 0.36 |
| Zn26 | 2.39 | 2.18 0.77 −0.61 | 0.17 |
| Se110 | 2.62 | 0.16 2.01 −1.67 | 0.25 |
| As74 | 2.86 | 2.05 0.71 1.86 | 0.13 |
| Zn38 | 2.87 | 0.09 −2.82 −0.50 | 0.08 |
| Se116 | 2.98 | −1.96 −1.65 −1.53 | 0.07 |
| Se104 | 3.08 | 2.11 −1.59 −1.59 | 0.12 |
| As86 | 3.09 | −2.07 0.75 2.17 | 0.23 |
| As80 | 3.49 | 0.02 −2.84 2.03 | 0.08 |
| Zn63 | 4.05 | −2.06 3.07 1.66 | 0.16 |
| Na17 | 4.07 | −2.00 0.75 −3.46 | 0.03 |
| Zn39 | 4.07 | 2.05 3.07 1.72 | 0.11 |

VASP's levels round the last filled one were these, in eV.

```
 k-point     1 :       0.1880   -0.1470   -0.4580
  band No.  band energies     occupation
    499       1.6734      2.00000
    500       1.8276      2.00000
    501       1.9201      2.00000
    502       1.9352      2.00000
    503       1.9814      1.85706
    504       1.9928      1.49057
    505       2.0085      0.65237
    506       4.2908      0.00000
    507       4.3478      0.00000
    508       4.4409      0.00000
    509       4.4614      0.00000
    510       4.4990      0.00000
```

The mean potential at the atoms differs from the perfect cell's so that +0.007 eV is added to each, and the perfect cell's highest filled level, 2.042 eV, is taken away. The shares are from VASP's projections on the atoms.

| Band | Level (eV) | Filling | Atoms spanned | Largest shares |
|---|---|---|---|---|
| 504 | −0.04 | 0.75 | 37.8 | As95 4%, As89 4%, As77 4% |
| 505 | −0.03 | 0.33 | 17.2 | As74 13%, As86 10%, Zn27 8% |

The defect, or an ion beside it, has taken one or more electrons from the host, each of which leaves a hole. The orbital that holds the hole, or part of it, spans 37.8 atoms and lies near the valence band's edge, so the hole has gone to the band. Another start for this charge left no carrier in a band, and that one counts as the defect's own state. Its cell's energy is 1.32 eV lower than this.

##### Charge 0

VASP printed this energy after each step of the relaxation, in eV, and then these last iterations.

```
   1 F= -.12576126E+04 E0= -.12576089E+04  d E =-.746133E-02  mag=     0.8920
   1 F= -.12577392E+04 E0= -.12577358E+04  d E =-.125774E+04  mag=     0.9572
   2 F= -.12578021E+04 E0= -.12578003E+04  d E =-.125780E+04  mag=     0.9460
   3 F= -.12578523E+04 E0= -.12578516E+04  d E =-.125785E+04  mag=     0.9490
   4 F= -.12578758E+04 E0= -.12578758E+04  d E =-.125788E+04  mag=     0.9820
   5 F= -.12578909E+04 E0= -.12578909E+04  d E =-.125789E+04  mag=     1.0000
   6 F= -.12578971E+04 E0= -.12578971E+04  d E =-.125790E+04  mag=     0.9929
   7 F= -.12579018E+04 E0= -.12579018E+04  d E =-.125790E+04  mag=     0.9963
   8 F= -.12579046E+04 E0= -.12579046E+04  d E =-.125790E+04  mag=     0.9978
   9 F= -.12579056E+04 E0= -.12579056E+04  d E =-.125791E+04  mag=     1.0047
  10 F= -.12579088E+04 E0= -.12579088E+04  d E =-.125791E+04  mag=     1.0055
  11 F= -.12579097E+04 E0= -.12579097E+04  d E =-.125791E+04  mag=     1.0027
   1 F= -.12579108E+04 E0= -.12579108E+04  d E =-.391685E-09  mag=     1.0000

       N       E                     dE             d eps       ncg     rms          rms(c)
DAV:   1    -0.125792093285E+04   -0.12579E+04   -0.21458E+00  2160   0.226E+00    0.931E-01
DAV:   2    -0.125791534692E+04    0.55859E-02   -0.88515E-02  2220   0.784E-01    0.449E-01
DAV:   3    -0.125791100574E+04    0.43412E-02   -0.16110E-02  2160   0.310E-01    0.224E-01
DAV:   4    -0.125791066207E+04    0.34367E-03   -0.10883E-02  2205   0.356E-01    0.103E-01
DAV:   5    -0.125791086816E+04   -0.20609E-03   -0.35919E-03  2145   0.163E-01    0.843E-02
DAV:   6    -0.125791077726E+04    0.90893E-04   -0.64727E-04  1755   0.870E-02
   1 F= -.12579108E+04 E0= -.12579108E+04  d E =-.391685E-09  mag=     1.0000

  free  energy   TOTEN  =     -1257.91077726 eV
  energy  without entropy=    -1257.91077726  energy(sigma->0) =    -1257.91077726
```

It has 1 electron more than the nominal charges would give. It started from PET-MAD's structure, with the bonds round one or two ions bent to hold the extra charge, slightly shaken. In 13 steps F fell by 0.30 eV, E0 ended at −1257.9108 eV, and the largest force ended at 0.029 eV/Å. The cell's moment is 1.00 μB. The relaxation and the second sampling of k took 23 min of wall time on 60 CPU cores.

Its atoms are H 1, Na 2 to 25, Zn 26 to 73, As 74 to 97 and Se 98 to 121. These are the relaxed atoms nearest to the defect, and any others that moved far or hold much spin, with the moments that VASP found in their spheres.

| Atom | From the defect (Å) | Offset x, y, z (Å) | Moved (Å) | Moment (μB) |
|---|---|---|---|---|
| H1 (the defect's) | 0.00 | 0.00 0.00 0.00 |  | 0.10 |
| Zn27 | 1.65 | −0.05 −0.51 1.57 | 0.24 | 0.06 |
| Zn50 | 1.88 | −1.72 0.61 −0.45 | 0.29 | 0.02 |
| Zn26 | 2.40 | 2.21 0.73 −0.62 | 0.14 | 0.00 |
| Se110 | 2.58 | 0.19 1.97 −1.66 | 0.20 | 0.06 |
| As74 | 2.87 | 2.08 0.68 1.86 | 0.11 | 0.10 |
| Zn38 | 2.91 | 0.13 −2.86 −0.52 | 0.08 | 0.00 |
| Se116 | 2.98 | −1.92 −1.69 −1.54 | 0.05 | 0.01 |
| As86 | 3.05 | −2.05 0.71 2.15 | 0.25 | 0.08 |
| Se104 | 3.14 | 2.15 −1.63 −1.59 | 0.08 | 0.01 |
| As80 | 3.50 | 0.05 −2.87 2.00 | 0.10 | 0.04 |
| Zn63 | 4.01 | −2.01 3.04 1.67 | 0.11 | 0.01 |
| Na17 | 4.08 | −1.94 0.71 −3.51 | 0.03 | 0.00 |
| Zn39 | 4.08 | 2.09 3.05 1.73 | 0.08 | 0.02 |

VASP's levels round the last filled one were these, in eV.

```
 spin component 1
 k-point     1 :       0.1880   -0.1470   -0.4580
  band No.  band energies     occupation
    500       1.7875      1.00000
    501       1.8179      1.00000
    502       1.8546      1.00000
    503       1.9663      1.00000
    504       1.9942      1.00000
    505       2.0249      1.00000
    506       4.2384      0.00000
    507       4.3599      0.00000
    508       4.4126      0.00000
    509       4.4284      0.00000
    510       4.4879      0.00000
    511       4.5478      0.00000
 spin component 2
 k-point     1 :       0.1880   -0.1470   -0.4580
  band No.  band energies     occupation
    499       1.7469      1.00000
    500       1.7928      1.00000
    501       1.8406      1.00000
    502       1.9666      1.00000
    503       1.9942      1.00000
    504       2.0255      1.00000
    505       2.1927      0.00000
    506       4.2421      0.00000
    507       4.3718      0.00000
    508       4.4188      0.00000
    509       4.4392      0.00000
    510       4.4921      0.00000
```

The mean potential at the atoms differs from the perfect cell's so that −0.002 eV is added to each, and the perfect cell's highest filled level, 2.042 eV, is taken away. The shares are from VASP's projections on the atoms.

| Spin | Band | Level (eV) | Filling | Atoms spanned | Largest shares |
|---|---|---|---|---|---|
| up | 505 | −0.02 | 1.00 | 15.8 | As77 10%, As83 10%, As89 10% |
| up | 506 | 2.19 | 0.00 | 30 | Zn28 6%, Zn40 5%, Zn52 5% |
| down | 504 | −0.02 | 1.00 | 15.6 | As77 10%, As83 10%, As95 10% |
| down | 505 | 0.15 | 0.00 | 11.6 | As74 14%, H1 13%, As86 12% |

E_defect − E_perfect = −1257.9108 − (−1256.1357) = −1.775 eV.

With the second sampling of k the same atoms gave this.

```
   1 F= -.12653657E+04 E0= -.12653657E+04  d E =-.215168E-27  mag=     0.9591
```

There the difference is −1265.3657 − (−1263.8462) = −1.519 eV. The error bar is √(0.256² + 0.002²), which is rounded to 0.26 eV.

Against the pure elements, with E_F = 0, E_f = −1.775 − (−3.397) = 1.62 ± 0.26 eV. It becomes 1.62 − (0.00) = 1.62 eV when Se-rich and 1.62 − (0.00) = 1.62 eV when Se-poor.

##### Charge −1

VASP printed this energy after each step of the relaxation, in eV, and then these last iterations.

```
   1 F= -.12551952E+04 E0= -.12551952E+04  d E =-.128106E-12
   1 F= -.12555123E+04 E0= -.12555123E+04  d E =-.125551E+04
   2 F= -.12554872E+04 E0= -.12554872E+04  d E =-.125549E+04
   3 F= -.12555007E+04 E0= -.12555007E+04  d E =-.125550E+04
   4 F= -.12555288E+04 E0= -.12555288E+04  d E =-.125553E+04
   5 F= -.12555452E+04 E0= -.12555452E+04  d E =-.125555E+04
   6 F= -.12555544E+04 E0= -.12555544E+04  d E =-.125555E+04
   7 F= -.12555586E+04 E0= -.12555586E+04  d E =-.125556E+04
   8 F= -.12555620E+04 E0= -.12555620E+04  d E =-.125556E+04
   9 F= -.12555640E+04 E0= -.12555640E+04  d E =-.125556E+04
  10 F= -.12555651E+04 E0= -.12555651E+04  d E =-.125557E+04
  11 F= -.12555697E+04 E0= -.12555697E+04  d E =-.125557E+04
  12 F= -.12555553E+04 E0= -.12555553E+04  d E =-.125556E+04
  13 F= -.12555741E+04 E0= -.12555741E+04  d E =-.125557E+04
  14 F= -.12555715E+04 E0= -.12555715E+04  d E =-.125557E+04
  15 F= -.12555772E+04 E0= -.12555772E+04  d E =-.125558E+04
   1 F= -.12555778E+04 E0= -.12555778E+04  d E =-.165104E-29

       N       E                     dE             d eps       ncg     rms          rms(c)
DAV:   1    -0.125559338969E+04   -0.12556E+04   -0.13197E+00  1245   0.287E+00    0.794E-01
DAV:   2    -0.125558122575E+04    0.12164E-01   -0.13766E-01  1305   0.182E+00    0.411E-01
DAV:   3    -0.125557553754E+04    0.56882E-02   -0.48150E-02  1260   0.806E-01    0.217E-01
DAV:   4    -0.125557787466E+04   -0.23371E-02   -0.33478E-02  1095   0.326E-01    0.137E-01
DAV:   5    -0.125557786582E+04    0.88444E-05   -0.27792E-03  1080   0.198E-01    0.934E-02
DAV:   6    -0.125557777099E+04    0.94828E-04   -0.76088E-04   780   0.647E-02
   1 F= -.12555778E+04 E0= -.12555778E+04  d E =-.165104E-29

  free  energy   TOTEN  =     -1255.57777099 eV
  energy  without entropy=    -1255.57777099  energy(sigma->0) =    -1255.57777099
```

It has 2 electrons more than the nominal charges would give. It started from PET-MAD's structure, slightly shaken. In 17 steps F fell by 0.38 eV, E0 ended at −1255.5778 eV, and the largest force ended at 0.018 eV/Å. Its electrons are even in number, and this run had no unpaired spins. The relaxation and the second sampling of k took 26 min of wall time on 60 CPU cores.

Its atoms are H 1, Na 2 to 25, Zn 26 to 73, As 74 to 97 and Se 98 to 121. These are the relaxed atoms nearest to the defect, and any others that moved far.

| Atom | From the defect (Å) | Offset x, y, z (Å) | Moved (Å) |
|---|---|---|---|
| H1 (the defect's) | 0.00 | 0.00 0.00 0.00 |  |
| Zn27 | 1.63 | 0.09 −0.05 1.63 | 0.22 |
| Zn50 | 1.78 | −1.53 0.87 −0.25 | 0.53 |
| Zn26 | 2.48 | 2.15 1.14 −0.45 | 0.08 |
| Zn38 | 2.50 | 0.07 −2.47 −0.38 | 0.08 |
| Se116 | 2.80 | −1.99 −1.32 −1.46 | 0.05 |
| Se110 | 2.83 | 0.14 2.37 −1.54 | 0.15 |
| Se104 | 2.89 | 2.14 −1.24 −1.50 | 0.07 |
| As74 | 3.18 | 2.16 1.14 2.03 | 0.07 |
| As86 | 3.20 | −1.96 1.11 2.28 | 0.27 |
| As80 | 3.24 | 0.10 −2.42 2.14 | 0.15 |
| Na17 | 3.98 | −1.99 1.12 −3.26 | 0.20 |
| Na11 | 4.16 | 0.09 −2.50 −3.33 | 0.13 |
| Na5 | 4.19 | 2.21 1.17 −3.36 | 0.13 |

VASP's levels round the last filled one were these, in eV.

```
 k-point     1 :       0.1880   -0.1470   -0.4580
  band No.  band energies     occupation
    500       1.7563      2.00000
    501       1.9170      2.00000
    502       1.9338      2.00000
    503       2.1288      2.00000
    504       2.5031      2.00000
    505       2.6240      2.00000
    506       3.9681      0.00000
    507       4.1484      0.00000
    508       4.2093      0.00000
    509       4.2231      0.00000
    510       4.3086      0.00000
    511       4.4440      0.00000
```

The mean potential at the atoms differs from the perfect cell's so that −0.004 eV is added to each, and the perfect cell's highest filled level, 2.042 eV, is taken away. The shares are from VASP's projections on the atoms.

| Band | Level (eV) | Filling | Atoms spanned | Largest shares |
|---|---|---|---|---|
| 504 | 0.46 | 1.00 | 11.6 | H1 15%, Zn27 12%, Se98 11% |
| 505 | 0.58 | 1.00 | 9.3 | As74 17%, As86 14%, As80 13% |
| 506 | 1.92 | 0.00 | 22.2 | Zn37 7%, Zn49 7%, Zn73 7% |

VASP's potentials at the atoms were these, in eV.

```
       1 -34.6509       2 -51.6389       3 -52.3038       4 -52.1534       5 -51.5118
       6 -52.4263       7 -52.5486       8 -51.8030       9 -52.2921      10 -52.1541
      11 -51.4720      12 -52.4267      13 -52.5490      14 -51.7576      15 -52.2934
      16 -52.1436      17 -51.4683      18 -52.4271      19 -52.5500      20 -51.7437
      21 -52.2984      22 -52.1595      23 -51.4665      24 -52.4266      25 -52.5477
      26 -41.4378      27 -41.3009      28 -42.6110      29 -42.3762      30 -42.8136
      31 -42.6083      32 -42.3692      33 -42.1549      34 -42.9747      35 -42.7373
      36 -42.8063      37 -43.0586      38 -41.5023      39 -41.6955      40 -42.6071
      41 -42.3891      42 -42.8151      43 -42.6070      44 -42.3670      45 -42.1462
      46 -42.9755      47 -42.7371      48 -42.8061      49 -43.0587      50 -41.4372
      51 -41.6634      52 -42.6000      53 -42.3842      54 -42.8149      55 -42.6093
      56 -42.3812      57 -42.1455      58 -42.9751      59 -42.7374      60 -42.8060
      61 -43.0587      62 -41.4762      63 -41.6913      64 -42.5983      65 -42.3874
      66 -42.8140      67 -42.6075      68 -42.3743      69 -42.1675      70 -42.9744
      71 -42.7374      72 -42.8064      73 -43.0586      74 -55.0385      75 -55.7775
      76 -56.0148      77 -55.5705      78 -56.1401      79 -56.2097      80 -55.0388
      81 -55.7794      82 -56.0158      83 -55.5758      84 -56.1406      85 -56.2100
      86 -54.9592      87 -55.7742      88 -56.0163      89 -55.5848      90 -56.1401
      91 -56.2101      92 -55.1383      93 -55.7819      94 -56.0150      95 -55.5764
      96 -56.1404      97 -56.2097      98 -58.6348      99 -60.1382     100 -60.3442
     101 -59.9188     102 -60.5107     103 -60.5897     104 -58.9074     105 -60.1399
     106 -60.3448     107 -59.9271     108 -60.5100     109 -60.5899     110 -58.8922
     111 -60.1298     112 -60.3446     113 -59.9202     114 -60.5104     115 -60.5899
     116 -58.9559     117 -60.1273     118 -60.3450     119 -59.9278     120 -60.5105
     121 -60.5896
```

The point-charge model gives −0.156 eV for the images. Beyond 4.10 Å the 109 far atoms' potentials differ from the model's by −0.002 V, with a scatter of 0.096 V. So E_corr = −0.156 − (−1)(−0.002) = −0.158 eV.

E_defect − E_perfect = −1255.5778 − (−1256.1357) = 0.558 eV.

With the second sampling of k the same atoms gave this.

```
   1 F= -.12630763E+04 E0= -.12630763E+04  d E =-.651345E-24
```

There the difference is −1263.0763 − (−1263.8462) = 0.770 eV. The error bar is √(0.212² + 0.096² + 0.003²), which is rounded to 0.23 eV.

Against the pure elements, with E_F = 0, E_f = 0.558 + (−0.158) − (−3.397) + (−1)(2.221) = 1.58 ± 0.23 eV. It becomes 1.58 − (0.00) = 1.58 eV when Se-rich and 1.58 − (0.00) = 1.58 eV when Se-poor.

##### Its transition levels

Its lowest states cross where E_F = (1.58 − (0.48))/2 = 0.55 eV, from +1 to −1.

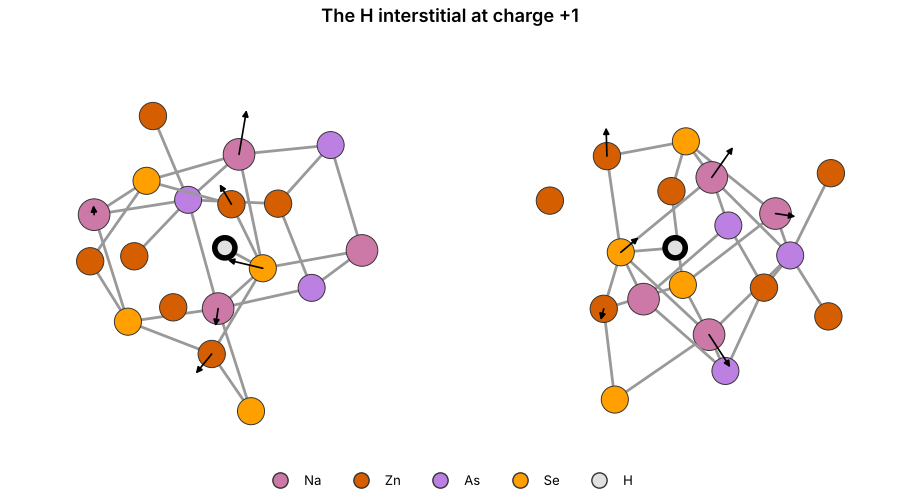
The relaxed atoms within 4.6 Å of the H interstitial at charge +1, in two views. The defect's own atom has a thick black ring. An arrow starts at an atom's new place and shows the move that brought it there, 5 times enlarged, where that is over 0.1 Å.

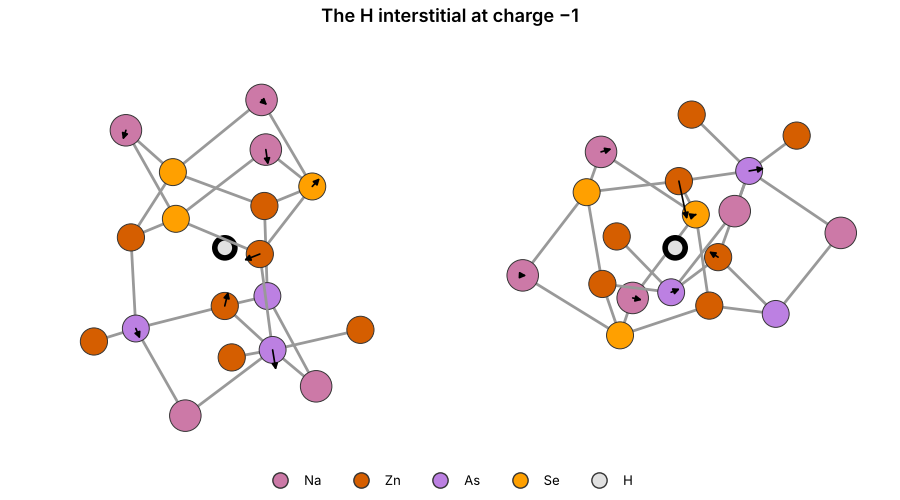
The relaxed atoms within 4.6 Å of the H interstitial at charge −1, in two views. The defect's own atom has a thick black ring. An arrow starts at an atom's new place and shows the move that brought it there, 2 times enlarged, where that is over 0.1 Å.

### All the dopants' energies

| Dopant | Charge | Se-rich (eV) | Se-poor (eV) | Error bar (eV) |
|---|---|---|---|---|
| Sc-on-Zn substitute | +1 | 0.52 | 0.41 | 0.26 |
| Sc-on-Zn substitute | 0 | 1.79 | 1.68 | 0.26 |
| Sc-on-Zn substitute | −1 | 3.47 | 3.36 | 0.41 |
| Te-on-As substitute | +1 | 0.30 | 0.38 | 0.18 |
| Br-on-Se substitute | +1 | 0.44 | 0.27 | 0.18 |
| Br-on-Se substitute | 0 | 1.51 | 1.34 | 0.26 |
| Br-on-Se substitute | −1 | 2.31 | 2.14 | 0.47 |
| Ca-on-Na substitute | +1 | 0.02 | −0.15 | 0.13 |
| Li-on-Zn substitute | −1 | 0.40 | 0.48 | 0.15 |
| P-on-Se substitute | −1 | 0.26 | −0.16 | 0.15 |
| H interstitial | +1 | 0.48 | 0.48 | 0.31 |
| H interstitial | 0 | 1.62 | 1.62 | 0.26 |
| H interstitial | −1 | 1.58 | 1.58 | 0.23 |

These are for a Fermi level at the valence band's top. A value that stays negative at the crystal's own Fermi level means that the dopant would alloy with it, or form a compound that wasn't counted.

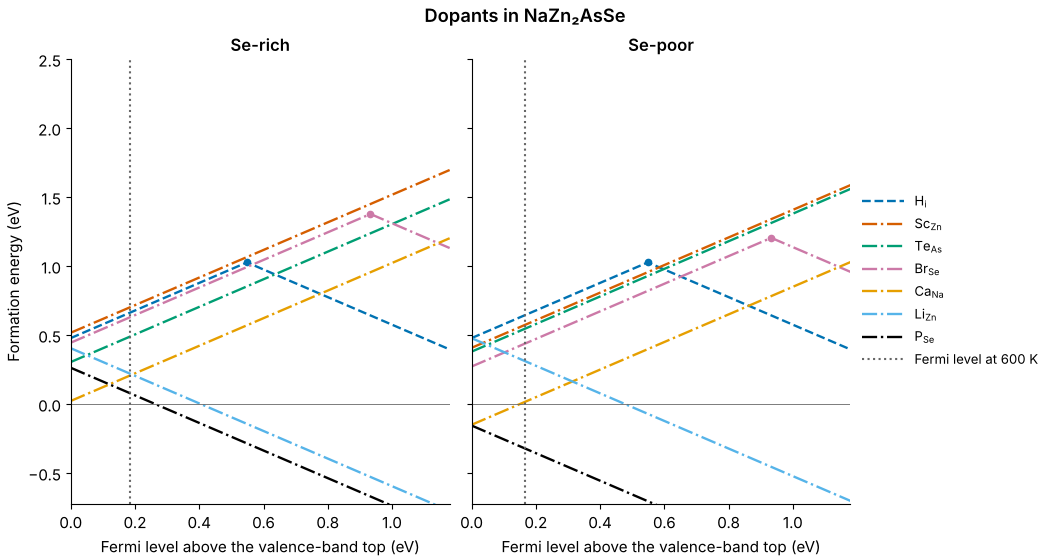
Each dopant's formation energy against the Fermi level, in the lowest of the charge states that gave an energy, under Se-rich and Se-poor conditions. A line's slope is the charge, and a dot is a transition level. Each dopant is as rich as its element and the binaries that were calculated allow, and its subscript is the site that it takes, or i between the sites. The dotted line is the Fermi level at which the undoped crystal is neutral at 600 K. Lines above 2.5 eV or below −0.7 eV are cut off.

| Dopant | Transition levels (eV above the valence band's top) |
|---|---|
| Sc-on-Zn substitute | +1 throughout, of the charges tried |
| Te-on-As substitute | +1 throughout, of the charges tried |
| Br-on-Se substitute | (+1/−1) at 0.93 ± 0.19 |
| Ca-on-Na substitute | +1 throughout, of the charges tried |
| Li-on-Zn substitute | −1 throughout, of the charges tried |
| P-on-Se substitute | −1 throughout, of the charges tried |
| H interstitial | (+1/−1) at 0.55 ± 0.09 |

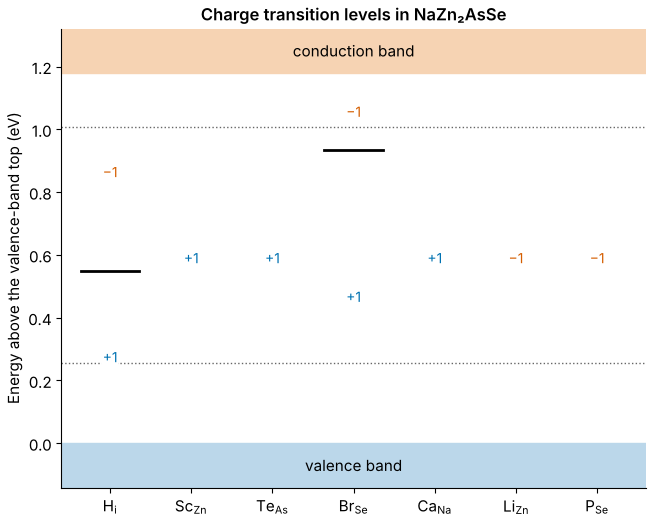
Each dopant's transition levels in the gap, as black bars, with the charge that it takes for a Fermi level between them. Only some charges were tried, so a level can be missing, most of all for a dear defect. One without a bar keeps one of those charges across the gap, and a range too narrow for a label has none. The band edges are HSE06's, and the dotted lines are those of r²SCAN+rVV10.

### What doping would give

For each dopant the neutrality of the crystal was solved again, with 1.0×10¹⁸ of its atoms per cm³ put in whether or not they would dissolve. The native defects reach equilibrium with them at 600 K, and all are then frozen and cooled to 300 K. Where native defects are cheap they take up a dopant's charge, and the carriers stay near the undoped crystal's, which has 6.6×10¹⁸ holes and under 1 electrons per cm³ when Se-rich and 9.6×10¹⁸ holes and under 1 electrons per cm³ when Se-poor.

| Dopant | Condition | Fermi level at 600 K (eV) | Commonest native defect (cm⁻³) | Fermi level at 300 K (eV) | Free holes (cm⁻³) | Free electrons (cm⁻³) | Self-trapped carriers (cm⁻³) | The sought free carrier, middle 68% of 150 draws from the error bars |
|---|---|---|---|---|---|---|---|---|
| Sc-on-Zn substitute | Se-rich | 0.19 | As-on-Se antisite, 1.4×10¹⁹ | 0.07 | 6.4×10¹⁸ | under 1 | under 1 | electrons, under 1 to 2.4×10⁰ |
| Sc-on-Zn substitute | Se-poor | 0.17 | As-on-Se antisite, 1.6×10¹⁹ | 0.06 | 9.3×10¹⁸ | under 1 | under 1 | electrons, under 1 to 4.4×10⁰ |
| Te-on-As substitute | Se-rich | 0.19 | As-on-Se antisite, 1.4×10¹⁹ | 0.07 | 6.4×10¹⁸ | under 1 | under 1 | electrons, under 1 to 1.7×10⁰ |
| Te-on-As substitute | Se-poor | 0.17 | As-on-Se antisite, 1.6×10¹⁹ | 0.06 | 9.3×10¹⁸ | under 1 | under 1 | electrons, under 1 to 2.4×10⁰ |
| Br-on-Se substitute | Se-rich | 0.19 | As-on-Se antisite, 1.4×10¹⁹ | 0.07 | 6.4×10¹⁸ | under 1 | under 1 | electrons, under 1 to 2.5×10⁰ |
| Br-on-Se substitute | Se-poor | 0.17 | As-on-Se antisite, 1.6×10¹⁹ | 0.06 | 9.3×10¹⁸ | under 1 | under 1 | electrons, under 1 to 4.4×10⁰ |
| Ca-on-Na substitute | Se-rich | 0.19 | As-on-Se antisite, 1.4×10¹⁹ | 0.07 | 6.4×10¹⁸ | under 1 | under 1 | electrons, under 1 to 1.7×10⁰ |
| Ca-on-Na substitute | Se-poor | 0.17 | As-on-Se antisite, 1.6×10¹⁹ | 0.06 | 9.3×10¹⁸ | under 1 | under 1 | electrons, under 1 to 2.4×10⁰ |
| Li-on-Zn substitute | Se-rich | 0.18 | As-on-Se antisite, 1.3×10¹⁹ | 0.06 | 6.9×10¹⁸ | under 1 | under 1 | holes, 2.2×10¹⁸ to 4.9×10²⁰ |
| Li-on-Zn substitute | Se-poor | 0.16 | As-on-Se antisite, 1.5×10¹⁹ | 0.06 | 9.9×10¹⁸ | under 1 | under 1 | holes, 1.6×10¹⁸ to 8.5×10¹⁹ |
| P-on-Se substitute | Se-rich | 0.18 | As-on-Se antisite, 1.3×10¹⁹ | 0.06 | 6.9×10¹⁸ | under 1 | under 1 | holes, 2.2×10¹⁸ to 4.9×10²⁰ |
| P-on-Se substitute | Se-poor | 0.16 | As-on-Se antisite, 1.5×10¹⁹ | 0.06 | 9.9×10¹⁸ | under 1 | under 1 | holes, 1.6×10¹⁸ to 8.5×10¹⁹ |
| H interstitial | Se-rich | 0.19 | As-on-Se antisite, 1.4×10¹⁹ | 0.07 | 6.4×10¹⁸ | under 1 | under 1 | electrons, under 1 to 2.5×10⁰ |
| H interstitial | Se-poor | 0.17 | As-on-Se antisite, 1.6×10¹⁹ | 0.06 | 9.3×10¹⁸ | under 1 | under 1 | electrons, under 1 to 4.7×10⁰ |

### Limits

Each dopant was tried on one site, from one start for each charge, or from two spin states for a second carrier on an anion or in a d shell, and all of hydrogen's charges started from its neutral structure, with +1 also started as a proton on the one anion nearest to that. One that would rather sit elsewhere, or pair with a native defect, could compensate itself, and that wasn't tested. The error bars leave out the cell's size and the functional.

## Bound pairs of defects in polymorph F2 of NaZn₂AsSe

Defects of opposite charge attract, and two antisites that undo each other can sit side by side. So the cheapest neutral exchanges or pairs of vacancies were put in one cell and relaxed, the first on its chosen site and the second on the nearest site of its kind. A vacancy near its own interstitial wasn't tried. Such a pair may heal, but where it doesn't it can be much cheaper than the two apart. Such a cell is neutral, but its dipole still meets its images. That is taken away as for two point charges, of the size that the two have when apart, in the static permittivity, and half of it joins the error bar, taken at their nominal charges if those are larger.

The supercell of 120 atoms, the settings of VASP's r²SCAN+rVV10, the formation energy and the crystal's chemical potentials are those of the native point defects. There the perfect cell's energy was −1256.1357 eV, and HSE06's band edges gave E_v = 2.221 eV and a gap of 1.18 eV.

### The As-on-Se antisite with the Se-on-As antisite

The two sites are 4.16 Å apart in the perfect crystal. VASP printed this energy after each step of the relaxation, in eV, and then these last iterations.

```
   1 F= -.12551586E+04 E0= -.12551586E+04  d E =-.153913E-23
   1 F= -.12558656E+04 E0= -.12558656E+04  d E =-.125587E+04
   2 F= -.12559306E+04 E0= -.12559306E+04  d E =-.125593E+04
   3 F= -.12559925E+04 E0= -.12559925E+04  d E =-.125599E+04
   4 F= -.12560181E+04 E0= -.12560181E+04  d E =-.125602E+04
   5 F= -.12560240E+04 E0= -.12560240E+04  d E =-.125602E+04
   6 F= -.12560266E+04 E0= -.12560266E+04  d E =-.125603E+04
   7 F= -.12560275E+04 E0= -.12560275E+04  d E =-.125603E+04
   8 F= -.12560288E+04 E0= -.12560288E+04  d E =-.125603E+04
   9 F= -.12560292E+04 E0= -.12560292E+04  d E =-.125603E+04
   1 F= -.12560296E+04 E0= -.12560296E+04  d E =-.129656E-15

       N       E                     dE             d eps       ncg     rms          rms(c)
...
DAV:   2    -0.125603472477E+04    0.28639E-01   -0.24401E-01  1350   0.250E+00    0.380E-01
DAV:   3    -0.125602664299E+04    0.80818E-02   -0.86587E-02  1530   0.136E+00    0.254E-01
DAV:   4    -0.125602983255E+04   -0.31896E-02   -0.50609E-02  1065   0.492E-01    0.188E-01
DAV:   5    -0.125602960062E+04    0.23193E-03   -0.61059E-03  1155   0.369E-01    0.108E-01
DAV:   6    -0.125602953969E+04    0.60933E-04   -0.32991E-03  1095   0.180E-01    0.576E-02
DAV:   7    -0.125602960048E+04   -0.60793E-04   -0.18132E-03  1005   0.102E-01
   1 F= -.12560296E+04 E0= -.12560296E+04  d E =-.129656E-15

  free  energy   TOTEN  =     -1256.02960048 eV
  energy  without entropy=    -1256.02960048  energy(sigma->0) =    -1256.02960048
```

With the other k-point the same atoms gave this.

```
   1 F= -.12636999E+04 E0= -.12636999E+04  d E =-.491721E-32
```

Among the native defects, the two relaxed states gave these values.

| State | E_defect − E_perfect (eV) | Far atoms' constant (V) | E_corr (eV) | E_f against the pure elements, at E_F = 0 (eV) |
|---|---|---|---|---|
| As-on-Se antisite at −1 | 3.582 | 0.003 | −0.154 | 1.65 |
| Se-on-As antisite at +1 | −2.769 | −0.028 | −0.129 | −1.11 |

The pair's cell lies −1256.0296 − (−1256.1357) = 0.106 eV from the perfect one, and its largest force ended at 0.020 eV/Å. The relaxation and the second sampling of k took 13 min of wall time on 60 CPU cores. Far apart the two are cheapest at charges −1 and +1, where they cost (3.582) + (−0.154) + (−2.769) + (−0.129) = 0.531 eV, counting each one's difference and its correction. Two such point charges attract by 0.183 eV among their images and by 0.256 eV alone, so −0.073 eV is added to the pair's cell. Their binding energy is 0.531 − (0.033) = 0.50 ± 0.21 eV, where a positive value means that they attract. The error bar covers the k-points, the corrections and the three relaxations, and leaves out strain between images and the functional. An exchange adds and removes nothing, so the pair costs 0.03 eV under any conditions.

### The Na-on-Zn antisite with the Zn-on-Na antisite

The two sites are 3.67 Å apart in the perfect crystal. VASP printed this energy after each step of the relaxation, in eV, and then these last iterations.

```
   1 F= -.12530703E+04 E0= -.12530703E+04  d E =-.605741E-11
   1 F= -.12539990E+04 E0= -.12539990E+04  d E =-.125400E+04
   2 F= -.12541329E+04 E0= -.12541329E+04  d E =-.125413E+04
   3 F= -.12541710E+04 E0= -.12541710E+04  d E =-.125417E+04
   4 F= -.12541918E+04 E0= -.12541918E+04  d E =-.125419E+04
   5 F= -.12542056E+04 E0= -.12542056E+04  d E =-.125421E+04
   6 F= -.12542142E+04 E0= -.12542142E+04  d E =-.125421E+04
   7 F= -.12542176E+04 E0= -.12542176E+04  d E =-.125422E+04
   8 F= -.12542205E+04 E0= -.12542205E+04  d E =-.125422E+04
   9 F= -.12542251E+04 E0= -.12542251E+04  d E =-.125423E+04
  10 F= -.12542324E+04 E0= -.12542324E+04  d E =-.125423E+04
  11 F= -.12542498E+04 E0= -.12542498E+04  d E =-.125425E+04
  12 F= -.12542809E+04 E0= -.12542809E+04  d E =-.125428E+04
  13 F= -.12543096E+04 E0= -.12543096E+04  d E =-.125431E+04
  14 F= -.12543608E+04 E0= -.12543608E+04  d E =-.125436E+04
  15 F= -.12544147E+04 E0= -.12544147E+04  d E =-.125441E+04
  16 F= -.12544316E+04 E0= -.12544316E+04  d E =-.125443E+04
  17 F= -.12544198E+04 E0= -.12544198E+04  d E =-.125442E+04
  18 F= -.12544639E+04 E0= -.12544639E+04  d E =-.125446E+04
  19 F= -.12544704E+04 E0= -.12544704E+04  d E =-.125447E+04
  20 F= -.12544758E+04 E0= -.12544758E+04  d E =-.125448E+04
  21 F= -.12544777E+04 E0= -.12544777E+04  d E =-.125448E+04
   1 F= -.12544794E+04 E0= -.12544794E+04  d E =-.123128E-26

       N       E                     dE             d eps       ncg     rms          rms(c)
DAV:   1    -0.125447939973E+04   -0.12545E+04   -0.45055E-04   735   0.578E-02    0.189E-02
DAV:   2    -0.125447938300E+04    0.16732E-04   -0.86890E-05   600   0.488E-02    0.141E-02
DAV:   3    -0.125447937400E+04    0.89981E-05   -0.30435E-05   570   0.189E-02    0.116E-02
DAV:   4    -0.125447936768E+04    0.63194E-05   -0.34376E-05   570   0.137E-02
   1 F= -.12544794E+04 E0= -.12544794E+04  d E =-.123128E-26

  free  energy   TOTEN  =     -1254.47936768 eV
  energy  without entropy=    -1254.47936768  energy(sigma->0) =    -1254.47936768
```

With the other k-point the same atoms gave this.

```
   1 F= -.12619908E+04 E0= -.12619908E+04  d E =-.117164E-16
```

Among the native defects, the two relaxed states gave these values.

| State | E_defect − E_perfect (eV) | Far atoms' constant (V) | E_corr (eV) | E_f against the pure elements, at E_F = 0 (eV) |
|---|---|---|---|---|
| Na-on-Zn antisite at −1 | 7.441 | 0.012 | −0.144 | −0.21 |
| Zn-on-Na antisite at +1 | −5.548 | 0.024 | −0.180 | 1.78 |

The pair's cell lies −1254.4794 − (−1256.1357) = 1.656 eV from the perfect one, and its largest force ended at 0.033 eV/Å. The relaxation and the second sampling of k took 28 min of wall time on 60 CPU cores. Far apart the two are cheapest at charges −1 and +1, where they cost (7.441) + (−0.144) + (−5.548) + (−0.180) = 1.569 eV, counting each one's difference and its correction. Two such point charges attract by 0.248 eV among their images and by 0.291 eV alone, so −0.043 eV is added to the pair's cell. Their binding energy is 1.569 − (1.613) = −0.04 ± 0.18 eV, where a positive value means that they attract. The error bar covers the k-points, the corrections and the three relaxations, and leaves out strain between images and the functional. An exchange adds and removes nothing, so the pair costs 1.61 eV under any conditions.

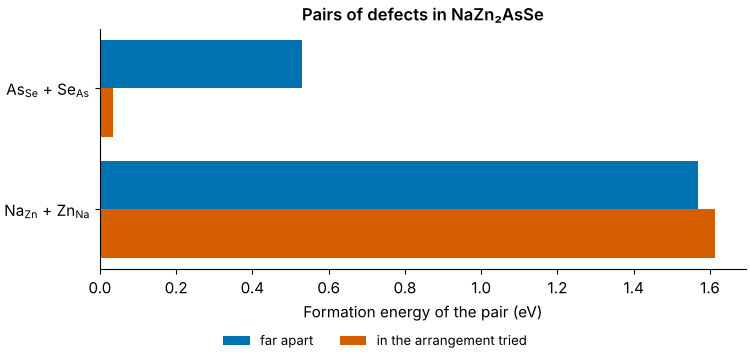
Each neutral pair's formation energy with its two defects far apart, and with the second on the nearest site of its kind to the first one's chosen site, which needn't be the closest pair in the crystal. The difference is their binding energy. A subscript is the site.

One arrangement of each pair was tried: the first defect on its chosen site, and the second on the nearest to that, which needn't be its own best. Another may bind more strongly.

## Optical transitions of the defects in polymorph F2 of NaZn₂AsSe

Light moves an electron faster than the atoms can follow. So a defect absorbs at its level's distance from a band plus the energy by which its new charge then relaxes, and emits at that distance less the relaxation of its old one. Each of those relaxation energies needs one charge calculated with the atoms where the other charge had left them.

The supercell of 120 atoms, the settings of VASP's r²SCAN+rVV10, the formation energy and the crystal's chemical potentials are those of the native point defects. There the perfect cell's energy was −1256.1357 eV, and HSE06's band edges gave E_v = 2.221 eV and a gap of 1.18 eV.

In such a cell the atoms screen the old charge q′, and only the electrons screen the new one, q. A unit charge's images cost -0.4388 eV with the electronic permittivity (as DFT gave it for the dielectric response, with principal values of 5.80, 8.13 and 8.13) and -0.1563 eV with the static one, so the relaxed atoms hold a charge p = −q′(1 − -0.1563/-0.4388). After Gake, Kumagai, Freysoldt and Oba, the correction is then the old charge's own, less -0.4388(q′ + p)², plus -0.4388(q + p)², less (q + p)C + (q − q′)C′. C is the constant by which the sudden change of potential at the far atoms differs from a point charge's, and C′ is the old charge's such constant, from its table. That point charge is put on the atom with the largest share of the orbital, if that is over a quarter, and otherwise on the defect. A transition's error bar has those two constants' scatter and the two states' change with k. Levels in the gap were taken with common defects first. The list needn't be complete, and some of its defects may be rare.

### The Zn-on-Na antisite (+1/0)

Among the native defects, the two relaxed states gave these values.

| State | E_defect − E_perfect (eV) | Far atoms' constant (V) | E_corr (eV) | E_f against the pure elements, at E_F = 0 (eV) |
|---|---|---|---|---|
| Zn-on-Na antisite at +1 | −5.548 | 0.024 | −0.180 | 1.78 |
| Zn-on-Na antisite at 0 | −2.536 | 0.000 | 0.000 | 2.75 |

At charge +1, with the atoms of charge 0, VASP ended with these iterations and levels, in eV.

```
       N       E                     dE             d eps       ncg     rms          rms(c)
...
DAV:   4    -0.126105991655E+04    0.24310E-01   -0.16395E-02  1245   0.860E-01    0.458E-01
DAV:   5    -0.126105109930E+04    0.88172E-02   -0.95442E-03  1005   0.370E-01    0.155E-01
DAV:   6    -0.126105225910E+04   -0.11598E-02   -0.42387E-03   975   0.112E-01    0.229E-01
DAV:   7    -0.126105097582E+04    0.12833E-02   -0.13629E-03   855   0.124E-01    0.265E-01
DAV:   8    -0.126105049526E+04    0.48056E-03   -0.38973E-03   825   0.695E-02    0.982E-02
DAV:   9    -0.126105063938E+04   -0.14412E-03   -0.11704E-03   720   0.617E-02
   1 F= -.12610506E+04 E0= -.12610441E+04  d E =-.131426E-01

  free  energy   TOTEN  =     -1261.05063938 eV
  energy  without entropy=    -1261.03749678  energy(sigma->0) =    -1261.04406808

 k-point     1 :       0.1880   -0.1470   -0.4580
  band No.  band energies     occupation
    501       1.5367      2.00000
    502       1.6693      2.00000
    503       2.0120      2.00000
    504       2.1374      2.00000
    505       2.2211      1.99173
    506       2.2433      1.71732
    507       2.2734      0.29096
    508       3.9093      0.00000
    509       3.9681      0.00000
    510       4.1039      0.00000
    511       4.1263      0.00000
    512       4.1951      0.00000
```

This single point took 35 min of wall time on 60 CPU cores. Its potentials at the atoms were these, and are compared with those of the old charge's relaxed cell. Its atoms are Na 1 to 23, Zn 24 to 72, As 73 to 96 and Se 97 to 120.

```
       1 -51.8785       2 -52.2831       3 -51.7826       4 -51.5886       5 -52.3191
       6 -51.8817       7 -52.2704       8 -51.7775       9 -51.5890      10 -52.6130
      11 -52.3952      12 -51.8812      13 -52.2732      14 -51.7777      15 -51.5888
      16 -52.5988      17 -52.4047      18 -51.8781      19 -52.3420      20 -51.7836
      21 -51.5886      22 -52.6196      23 -52.3197      24 -43.4528      25 -41.8362
      26 -42.0770      27 -42.4409      28 -42.2704      29 -42.3855      30 -42.1397
      31 -42.2136      32 -42.0667      33 -43.2435      34 -43.1180      35 -43.0850
      36 -43.0608      37 -41.8364      38 -42.0771      39 -42.4429      40 -42.2715
      41 -42.3869      42 -42.1336      43 -42.2132      44 -42.0665      45 -43.1149
      46 -43.0066      47 -43.0186      48 -43.2386      49 -41.8365      50 -42.0772
      51 -42.4434      52 -42.2717      53 -42.3873      54 -42.1348      55 -42.2133
      56 -42.0664      57 -43.1131      58 -43.0126      59 -43.0188      60 -43.2508
      61 -41.8370      62 -42.0776      63 -42.4393      64 -42.2663      65 -42.3867
      66 -42.1398      67 -42.2131      68 -42.0661      69 -43.0539      70 -42.9575
      71 -43.1769      72 -43.0670      73 -55.4828      74 -55.7019      75 -55.5519
      76 -55.4936      77 -56.7199      78 -56.3902      79 -55.4831      80 -55.7028
      81 -55.5607      82 -55.4926      83 -56.4729      84 -56.7064      85 -55.4832
      86 -55.7037      87 -55.5619      88 -55.4925      89 -56.4744      90 -56.7258
      91 -55.4838      92 -55.6970      93 -55.5511      94 -55.4926      95 -56.3746
      96 -56.4270      97 -59.2546      98 -59.9648      99 -59.9623     100 -59.7636
     101 -60.7618     102 -60.6742     103 -59.2547     104 -59.9657     105 -59.9696
     106 -59.7624     107 -60.6053     108 -60.5704     109 -59.2551     110 -59.9660
     111 -59.9706     112 -59.7629     113 -60.6047     114 -60.5837     115 -59.2549
     116 -59.9682     117 -59.9727     118 -59.7633     119 -60.5524     120 -60.7855
```

Here p = 0.000, and C = 0.126 V with a scatter of 0.408 V, so the correction is 0.000 − -0.4388 × (0.000)² + -0.4388 × (1.000)² − (1.000)(0.126) − (+1)(0.000) = −0.565 eV. Charge +1 then relaxes by (−1261.0441 + (−0.565)) − (−1261.6840 + (−0.180)) = 0.25 eV. At these atoms the hole is spread widely enough to count as a band's, so the defect's own relaxation energy may be larger than this.

At charge 0, with the atoms of charge +1, VASP ended with these iterations and levels, in eV.

```
       N       E                     dE             d eps       ncg     rms          rms(c)
...
DAV:  11    -0.125791805053E+04    0.49975E-01   -0.68939E-01  2430   0.385E+00    0.125E+00
DAV:  12    -0.125792198815E+04   -0.39376E-02   -0.26947E-01  2430   0.136E+00    0.729E-01
DAV:  13    -0.125791582531E+04    0.61628E-02   -0.56900E-02  2325   0.777E-01    0.391E-01
DAV:  14    -0.125791675866E+04   -0.93335E-03   -0.24513E-02  2355   0.432E-01    0.188E-01
DAV:  15    -0.125791693757E+04   -0.17891E-03   -0.42328E-03  2160   0.210E-01    0.140E-01
DAV:  16    -0.125791702648E+04   -0.88911E-04   -0.10849E-03  1800   0.207E-01
   1 F= -.12579170E+04 E0= -.12579162E+04  d E =-.162346E-02  mag=     0.9913

  free  energy   TOTEN  =     -1257.91702648 eV
  energy  without entropy=    -1257.91540303  energy(sigma->0) =    -1257.91621476

 spin component 1
 k-point     1 :       0.1880   -0.1470   -0.4580
  band No.  band energies     occupation
    502       1.6528      1.00000
    503       1.8002      1.00000
    504       1.9373      1.00000
    505       2.1540      1.00000
    506       2.3659      1.00000
    507       4.1027      0.97553
    508       4.1584      0.02447
    509       4.2199      0.00000
    510       4.2650      0.00000
    511       4.2906      0.00000
    512       4.3411      0.00000
    513       4.4771      0.00000
 spin component 2
 k-point     1 :       0.1880   -0.1470   -0.4580
  band No.  band energies     occupation
    501       1.6106      1.00000
    502       1.6534      1.00000
    503       1.8009      1.00000
    504       1.9383      1.00000
    505       2.1667      1.00000
    506       2.3807      1.00000
    507       4.1639      0.00000
    508       4.2230      0.00000
    509       4.2679      0.00000
    510       4.2873      0.00000
    511       4.3041      0.00000
    512       4.4124      0.00000
```

This single point took 3 min of wall time on 60 CPU cores. Its potentials at the atoms were these, and are compared with those of the old charge's relaxed cell. Its atoms are Na 1 to 23, Zn 24 to 72, As 73 to 96 and Se 97 to 120.

```
       1 -52.4091       2 -52.0475       3 -52.3237       4 -52.3028       5 -52.0899
       6 -52.4057       7 -51.9769       8 -52.3125       9 -52.3032      10 -51.6438
      11 -52.1236      12 -52.4068      13 -51.9708      14 -52.3153      15 -52.3025
      16 -51.6357      17 -52.1168      18 -52.4118      19 -51.9876      20 -52.3123
      21 -52.3020      22 -51.6276      23 -52.0809      24 -41.9945      25 -42.5477
      26 -42.7110      27 -42.6676      28 -42.3461      29 -42.5890      30 -42.4850
      31 -42.8194      32 -42.6258      33 -42.3412      34 -41.8689      35 -42.2703
      36 -42.4637      37 -42.5460      38 -42.7086      39 -42.6546      40 -42.3612
      41 -42.5820      42 -42.4846      43 -42.8210      44 -42.6266      45 -42.2416
      46 -41.9529      47 -42.0785      48 -42.3636      49 -42.5468      50 -42.7098
      51 -42.6546      52 -42.3624      53 -42.5814      54 -42.4857      55 -42.8193
      56 -42.6262      57 -42.2456      58 -41.9601      59 -42.0876      60 -42.3768
      61 -42.5387      62 -42.7110      63 -42.6678      64 -42.3539      65 -42.5955
      66 -42.4790      67 -42.8222      68 -42.6263      69 -42.3721      70 -41.9364
      71 -42.0760      72 -42.2728      73 -56.1141      74 -55.7785      75 -55.9122
      76 -56.0473      77 -55.5611      78 -55.5656      79 -56.1136      80 -55.7691
      81 -55.9077      82 -56.0485      83 -55.3028      84 -55.7082      85 -56.1144
      86 -55.7695      87 -55.9088      88 -56.0477      89 -55.2999      90 -55.7113
      91 -56.1095      92 -55.7766      93 -55.9127      94 -56.0492      95 -55.4314
      96 -55.4227      97 -59.9806      98 -60.2774      99 -60.0820     100 -60.3506
     101 -59.7940     102 -60.1020     103 -59.9761     104 -60.2664     105 -60.0841
     106 -60.3525     107 -59.9463     108 -59.9838     109 -59.9759     110 -60.2658
     111 -60.0854     112 -60.3510     113 -59.9727     114 -59.9994     115 -59.9744
     116 -60.2532     117 -60.0710     118 -60.3524     119 -59.9349     120 -59.8026
```

Here p = −0.644, and C = −0.080 V with a scatter of 0.183 V, so the correction is −0.180 − -0.4388 × (0.356)² + -0.4388 × (−0.644)² − (−0.644)(−0.080) − (−1)(0.024) = −0.334 eV. Charge 0 then relaxes by (−1257.9162 + (−0.334)) − (−1258.6722 + (0.000)) = 0.42 eV. At these atoms the electron is spread widely enough to count as a band's, so the defect's own relaxation energy may be larger than this.

The level is the difference of the two formation energies, 2.75 − (1.78) = 0.97 eV above the valence band. Charge 0 is never the lowest, so it is metastable. A carrier spread out at the other charge's atoms, so the marked energies may be only bounds, with no band shape.

| The carrier comes from or goes to the | Zero-phonon line (eV) | Absorption (eV) | Emission (eV) | Width at 300 K (eV) |
|---|---|---|---|---|
| conduction band | 1.18 − 0.97 = 0.21 | 0.21 + 0.25 = 0.46 ± 0.42 or more | 0.21 − 0.42 = −0.21 ± 0.17 or less (so no light) |  |
| valence band | 0.97 | 0.97 + 0.42 = 1.39 ± 0.17 or more | 0.97 − 0.25 = 0.72 ± 0.42 or less |  |

### The Zn-on-Na antisite (0/−1)

Among the native defects, the two relaxed states gave these values.

| State | E_defect − E_perfect (eV) | Far atoms' constant (V) | E_corr (eV) | E_f against the pure elements, at E_F = 0 (eV) |
|---|---|---|---|---|
| Zn-on-Na antisite at 0 | −2.536 | 0.000 | 0.000 | 2.75 |
| Zn-on-Na antisite at −1 | 0.587 | −0.023 | −0.180 | 3.47 |

At charge 0, with the atoms of charge −1, VASP ended with these iterations and levels, in eV.

```
       N       E                     dE             d eps       ncg     rms          rms(c)
...
DAV:  15    -0.125813434851E+04   -0.99208E-02   -0.80963E-02  2550   0.476E-01    0.145E+00
DAV:  16    -0.125811701905E+04    0.17329E-01   -0.11342E-01  2100   0.432E-01    0.278E-01
DAV:  17    -0.125812659704E+04   -0.95780E-02   -0.11024E-02  2085   0.284E-01    0.431E-01
DAV:  18    -0.125812435627E+04    0.22408E-02   -0.41441E-03  1935   0.197E-01    0.103E-01
DAV:  19    -0.125812516484E+04   -0.80857E-03   -0.16627E-03  1755   0.103E-01    0.500E-02
DAV:  20    -0.125812517331E+04   -0.84681E-05   -0.54099E-04  1605   0.654E-02
   1 F= -.12581252E+04 E0= -.12581227E+04  d E =-.491367E-02  mag=     0.9940

  free  energy   TOTEN  =     -1258.12517331 eV
  energy  without entropy=    -1258.12025964  energy(sigma->0) =    -1258.12271648

 spin component 1
 k-point     1 :       0.1880   -0.1470   -0.4580
  band No.  band energies     occupation
    502       1.6038      1.00000
    503       1.8537      1.00000
    504       1.8807      1.00000
    505       2.0945      1.00000
    506       2.1338      1.00000
    507       2.1758      1.00000
    508       3.9044      0.00000
    509       4.0237      0.00000
    510       4.0898      0.00000
    511       4.2301      0.00000
    512       4.2975      0.00000
    513       4.3721      0.00000
 spin component 2
 k-point     1 :       0.1880   -0.1470   -0.4580
  band No.  band energies     occupation
    501       1.5029      1.00000
    502       1.6075      1.00000
    503       1.8551      1.00000
    504       2.1004      1.00000
    505       2.1347      1.00000
    506       2.2089      0.90138
    507       2.2454      0.09862
    508       4.0112      0.00000
    509       4.1034      0.00000
    510       4.1198      0.00000
    511       4.2693      0.00000
    512       4.3209      0.00000
```

This single point took 4 min of wall time on 60 CPU cores. Its potentials at the atoms were these, and are compared with those of the old charge's relaxed cell. Its atoms are Na 1 to 23, Zn 24 to 72, As 73 to 96 and Se 97 to 120.

```
       1 -51.9629       2 -52.2966       3 -51.8799       4 -51.6641       5 -52.3444
       6 -51.9581       7 -52.2605       8 -51.8894       9 -51.6631      10 -52.4934
      11 -52.3121      12 -51.9586      13 -52.2757      14 -51.8889      15 -51.6632
      16 -52.5204      17 -52.3117      18 -51.9587      19 -52.3058      20 -51.8850
      21 -51.6636      22 -52.5862      23 -52.3469      24 -42.6985      25 -41.9537
      26 -42.1629      27 -42.5152      28 -42.4167      29 -42.5532      30 -42.2073
      31 -42.3258      32 -42.1213      33 -42.9808      34 -42.9071      35 -42.8216
      36 -42.8679      37 -41.9533      38 -42.1646      39 -42.5169      40 -42.4320
      41 -42.5619      42 -42.2078      43 -42.3248      44 -42.1213      45 -42.9543
      46 -42.8410      47 -42.8227      48 -42.9276      49 -41.9532      50 -42.1646
      51 -42.5160      52 -42.4276      53 -42.5600      54 -42.2061      55 -42.3250
      56 -42.1214      57 -42.9390      58 -42.8399      59 -42.8277      60 -42.9204
      61 -41.9550      62 -42.1644      63 -42.5368      64 -42.4272      65 -42.5407
      66 -42.2069      67 -42.3259      68 -42.1212      69 -42.8902      70 -42.8190
      71 -42.9043      72 -42.9642      73 -55.5576      74 -55.8412      75 -55.6141
      76 -55.5340      77 -56.3784      78 -56.2319      79 -55.5571      80 -55.8419
      81 -55.6174      82 -55.5333      83 -56.3357      84 -56.3271      85 -55.5569
      86 -55.8397      87 -55.6151      88 -55.5334      89 -56.3165      90 -56.3261
      91 -55.5596      92 -55.8476      93 -55.6051      94 -55.5337      95 -56.2493
      96 -56.3692      97 -59.3621      98 -59.9971      99 -60.1476     100 -59.8753
     101 -60.5220     102 -60.3487     103 -59.3631     104 -60.0246     105 -60.1354
     106 -59.8759     107 -60.3740     108 -60.3595     109 -59.3632     110 -60.0248
     111 -60.1306     112 -59.8762     113 -60.3731     114 -60.3454     115 -59.3630
     116 -60.0310     117 -60.1413     118 -59.8752     119 -60.3752     120 -60.4884
```

Here p = 0.644, and C = 0.097 V with a scatter of 0.205 V, so the correction is −0.180 − -0.4388 × (−0.356)² + -0.4388 × (0.644)² − (0.644)(0.097) − (+1)(−0.023) = −0.345 eV. Charge 0 then relaxes by (−1258.1227 + (−0.345)) − (−1258.6722 + (0.000)) = 0.20 eV.

At charge −1, with the atoms of charge 0, VASP ended with these iterations and levels, in eV.

```
       N       E                     dE             d eps       ncg     rms          rms(c)
...
DAV:   3    -0.125492358062E+04    0.30988E+00   -0.86969E-02  1200   0.146E+00    0.411E-01
DAV:   4    -0.125496488418E+04   -0.41304E-01   -0.38615E-02  1050   0.362E-01    0.361E-01
DAV:   5    -0.125496447465E+04    0.40953E-03   -0.80638E-03  1080   0.354E-01    0.340E-01
DAV:   6    -0.125496196243E+04    0.25122E-02   -0.11043E-02  1140   0.461E-01    0.264E-01
DAV:   7    -0.125496203686E+04   -0.74422E-04   -0.50306E-03  1020   0.204E-01    0.258E-01
DAV:   8    -0.125496198850E+04    0.48359E-04   -0.90065E-04   870   0.822E-02
   1 F= -.12549620E+04 E0= -.12549617E+04  d E =-.586209E-03

  free  energy   TOTEN  =     -1254.96198850 eV
  energy  without entropy=    -1254.96140229  energy(sigma->0) =    -1254.96169539

 k-point     1 :       0.1880   -0.1470   -0.4580
  band No.  band energies     occupation
    502       1.7752      2.00000
    503       1.7871      2.00000
    504       1.8104      2.00000
    505       2.5338      2.00000
    506       2.7021      2.00000
    507       3.9064      1.99311
    508       3.9828      0.00689
    509       4.0158      0.00000
    510       4.0613      0.00000
    511       4.0877      0.00000
    512       4.2170      0.00000
    513       4.3335      0.00000
```

This single point took 15 min of wall time on 60 CPU cores. Its potentials at the atoms were these, and are compared with those of the old charge's relaxed cell. Its atoms are Na 1 to 23, Zn 24 to 72, As 73 to 96 and Se 97 to 120.

```
       1 -52.6032       2 -52.0122       3 -52.4649       4 -52.5324       5 -52.0373
       6 -52.5927       7 -51.9090       8 -52.4572       9 -52.5344      10 -51.3546
      11 -51.9901      12 -52.5969      13 -51.9092      14 -52.4585      15 -52.5325
      16 -51.3353      17 -51.9957      18 -52.5951      19 -51.9433      20 -52.4603
      21 -52.5328      22 -51.3327      23 -51.9726      24 -40.6262      25 -42.7967
      26 -42.9710      27 -42.7964      28 -42.4760      29 -42.7050      30 -42.6140
      31 -43.0125      32 -42.8438      33 -41.9914      34 -41.5197      35 -41.6775
      36 -42.0527      37 -42.7991      38 -42.9651      39 -42.7953      40 -42.5098
      41 -42.6959      42 -42.6091      43 -43.0139      44 -42.8440      45 -41.9524
      46 -41.6686      47 -41.6514      48 -41.9079      49 -42.7993      50 -42.9680
      51 -42.7923      52 -42.5099      53 -42.6976      54 -42.6106      55 -43.0122
      56 -42.8435      57 -41.9410      58 -41.6650      59 -41.6621      60 -41.9281
      61 -42.7884      62 -42.9726      63 -42.8160      64 -42.5050      65 -42.7045
      66 -42.6119      67 -43.0134      68 -42.8426      69 -42.0925      70 -41.6262
      71 -41.5471      72 -41.9377      73 -56.3655      74 -55.9205      75 -56.0178
      76 -56.2531      77 -55.1407      78 -55.1487      79 -56.3672      80 -55.9151
      81 -56.0183      82 -56.2539      83 -55.0672      84 -55.1197      85 -56.3682
      86 -55.9140      87 -56.0193      88 -56.2531      89 -55.0563      90 -55.1323
      91 -56.3608      92 -55.9347      93 -56.0178      94 -56.2538      95 -55.1642
      96 -55.0703      97 -60.2294      98 -60.4003      99 -60.1951     100 -60.5449
     101 -59.4646     102 -59.6495     103 -60.2226     104 -60.3881     105 -60.1891
     106 -60.5466     107 -59.6626     108 -59.6152     109 -60.2227     110 -60.3863
     111 -60.1907     112 -60.5461     113 -59.6588     114 -59.6235     115 -60.2274
     116 -60.3920     117 -60.1816     118 -60.5472     119 -59.6559     120 -59.4198
```

Here p = 0.000, and C = −0.104 V with a scatter of 0.269 V, so the correction is 0.000 − -0.4388 × (0.000)² + -0.4388 × (−1.000)² − (−1.000)(−0.104) − (−1)(0.000) = −0.542 eV. Charge −1 then relaxes by (−1254.9617 + (−0.542)) − (−1255.5482 + (−0.180)) = 0.22 eV.

The level is the difference of the two formation energies, 3.47 − (2.75) = 0.72 eV above the valence band. Between the two relaxed structures the atoms move by ΔQ = √(Σ m Δr²) = 8.76 amu^½ Å, and the furthest by 0.45 Å. Charge 0 is never the lowest, so it is metastable. ΔQ counts only the supercell's atoms, so the frequency takes the relaxation energies E′ before any correction, 0.549 eV at charge 0 and 0.587 eV at −1. Taking that one coordinate as harmonic, ħω = ħ√(2E′)/ΔQ is then 7.7 and 8.0 meV. The Huang–Rhys factors, the corrected energies over those, are 26.5 and 28.0. An emission band's width is √(8 ln 2) S_g ħω_g √(coth(ħω_e/2kT)/S_e), where g is the state that it ends in and e the one that it starts from.

| The carrier comes from or goes to the | Zero-phonon line (eV) | Absorption (eV) | Emission (eV) | Width at 300 K (eV) |
|---|---|---|---|---|
| conduction band | 1.18 − 0.72 = 0.46 | 0.46 + 0.20 = 0.66 ± 0.21 | 0.46 − 0.22 = 0.23 ± 0.31 | 0.27 |
| valence band | 0.72 | 0.72 + 0.22 = 0.95 ± 0.31 | 0.72 − 0.20 = 0.52 ± 0.21 | 0.23 |

### The As-on-Zn antisite (+1/0)

Among the native defects, the two relaxed states gave these values.

| State | E_defect − E_perfect (eV) | Far atoms' constant (V) | E_corr (eV) | E_f against the pure elements, at E_F = 0 (eV) |
|---|---|---|---|---|
| As-on-Zn antisite at +1 | −7.024 | −0.058 | −0.098 | 1.14 |
| As-on-Zn antisite at 0 | −4.261 | 0.000 | 0.000 | 1.78 |

At charge +1, with the atoms of charge 0, VASP ended with these iterations and levels, in eV.

```
       N       E                     dE             d eps       ncg     rms          rms(c)
...
DAV:  25    -0.126274735270E+04   -0.28206E-03   -0.33242E-03   660   0.905E-02    0.180E-01
DAV:  26    -0.126274802013E+04   -0.66743E-03   -0.12795E-03   795   0.554E-02    0.308E-01
DAV:  27    -0.126274753521E+04    0.48492E-03   -0.11536E-02   675   0.140E-01    0.263E-01
DAV:  28    -0.126274693971E+04    0.59550E-03   -0.26467E-03   765   0.853E-02    0.887E-02
DAV:  29    -0.126274735451E+04   -0.41480E-03   -0.10329E-03   675   0.475E-02    0.127E-01
DAV:  30    -0.126274730511E+04    0.49403E-04   -0.98893E-05   615   0.152E-02
   1 F= -.12627473E+04 E0= -.12627394E+04  d E =-.158105E-01

  free  energy   TOTEN  =     -1262.74730511 eV
  energy  without entropy=    -1262.73149463  energy(sigma->0) =    -1262.73939987

 k-point     1 :       0.1880   -0.1470   -0.4580
  band No.  band energies     occupation
    495       1.6764      2.00000
    496       1.8982      2.00000
    497       2.0738      2.00000
    498       2.0897      2.00000
    499       2.2192      1.98537
    500       2.2410      1.63181
    501       2.2660      0.38283
    502       3.6355      0.00000
    503       3.7746      0.00000
    504       3.8191      0.00000
    505       4.0698      0.00000
    506       4.4143      0.00000
```

This single point took 40 min of wall time on 60 CPU cores. Its potentials at the atoms were these, and are compared with those of the old charge's relaxed cell. Its atoms are Na 1 to 24, Zn 25 to 71, As 72 to 96 and Se 97 to 120.

```
       1 -52.5465       2 -52.0000       3 -51.8168       4 -52.1680       5 -51.7580
       6 -51.8219       7 -52.7400       8 -51.9880       9 -51.8195      10 -52.1602
      11 -51.7587      12 -51.8217      13 -52.7087      14 -51.9923      15 -51.8204
      16 -52.1583      17 -51.7587      18 -51.8217      19 -52.6722      20 -52.0047
      21 -51.8207      22 -52.1743      23 -51.7573      24 -51.8213      25 -42.9608
      26 -42.7147      27 -42.3837      28 -42.2004      29 -42.0756      30 -42.3857
      31 -42.2128      32 -42.3736      33 -42.1521      34 -42.1226      35 -42.2683
      36 -43.0093      37 -43.3956      38 -42.7091      39 -42.3748      40 -42.2002
      41 -42.0753      42 -42.3894      43 -42.2132      44 -42.3737      45 -42.1519
      46 -42.1224      47 -42.2681      48 -43.0125      49 -43.4175      50 -42.7047
      51 -42.3801      52 -42.2005      53 -42.0752      54 -42.3894      55 -42.2134
      56 -42.3737      57 -42.1518      58 -42.1224      59 -42.2685      60 -42.8869
      61 -43.5123      62 -42.7013      63 -42.3898      64 -42.2004      65 -42.0749
      66 -42.3852      67 -42.2147      68 -42.3730      69 -42.1515      70 -42.1226
      71 -42.2680      72 -57.9793      73 -57.0704      74 -55.8057      75 -55.4949
      76 -55.6345      77 -55.5812      78 -55.5537      79 -57.1456      80 -55.8067
      81 -55.4950      82 -55.6397      83 -55.5813      84 -55.5539      85 -57.1524
      86 -55.8104      87 -55.4950      88 -55.6401      89 -55.5811      90 -55.5539
      91 -56.6683      92 -55.8000      93 -55.4949      94 -55.6374      95 -55.5808
      96 -55.5537      97 -60.2890      98 -60.3160      99 -59.7322     100 -59.9138
     101 -59.9315     102 -59.8026     103 -60.3129     104 -60.3058     105 -59.7322
     106 -59.9103     107 -59.9305     108 -59.8016     109 -60.3172     110 -60.3057
     111 -59.7329     112 -59.9100     113 -59.9306     114 -59.8025     115 -60.3373
     116 -60.3204     117 -59.7325     118 -59.9142     119 -59.9302     120 -59.8018
```

Here p = 0.000, and C = 0.136 V with a scatter of 0.495 V, so the correction is 0.000 − -0.4388 × (0.000)² + -0.4388 × (1.000)² − (1.000)(0.136) − (+1)(0.000) = −0.575 eV. Charge +1 then relaxes by (−1262.7394 + (−0.575)) − (−1263.1593 + (−0.098)) = −0.06 eV. At these atoms the hole is spread widely enough to count as a band's, so the defect's own relaxation energy may be larger than this.

At charge 0, with the atoms of charge +1, VASP ended with these iterations and levels, in eV.

```
       N       E                     dE             d eps       ncg     rms          rms(c)
...
DAV:  13    -0.125977473442E+04    0.46412E-02   -0.63919E-02  2370   0.924E-01    0.568E-01
DAV:  14    -0.125977263528E+04    0.20991E-02   -0.30551E-02  2490   0.508E-01    0.290E-01
DAV:  15    -0.125977261983E+04    0.15454E-04   -0.12199E-02  2325   0.405E-01    0.194E-01
DAV:  16    -0.125977261535E+04    0.44813E-05   -0.41101E-03  2175   0.212E-01    0.185E-01
DAV:  17    -0.125977210387E+04    0.51148E-03   -0.15008E-03  1995   0.932E-02    0.999E-02
DAV:  18    -0.125977190292E+04    0.20095E-03   -0.62960E-04  1575   0.112E-01
   1 F= -.12597719E+04 E0= -.12597701E+04  d E =-.350781E-02  mag=     1.0031

  free  energy   TOTEN  =     -1259.77190292 eV
  energy  without entropy=    -1259.76839511  energy(sigma->0) =    -1259.77014902

 spin component 1
 k-point     1 :       0.1880   -0.1470   -0.4580
  band No.  band energies     occupation
    496       1.7796      1.00000
    497       1.9304      1.00000
    498       2.1279      1.00000
    499       2.2056      1.00000
    500       2.2299      1.00000
    501       4.0409      0.93682
    502       4.0841      0.06318
    503       4.2402      0.00000
    504       4.2896      0.00000
    505       4.2942      0.00000
    506       4.4020      0.00000
    507       4.4964      0.00000
 spin component 2
 k-point     1 :       0.1880   -0.1470   -0.4580
  band No.  band energies     occupation
    495       1.7302      1.00000
    496       1.7801      1.00000
    497       1.9314      1.00000
    498       2.1504      1.00000
    499       2.2289      1.00000
    500       2.3180      1.00000
    501       4.0928      0.00000
    502       4.2436      0.00000
    503       4.2906      0.00000
    504       4.2948      0.00000
    505       4.4096      0.00000
    506       4.4993      0.00000
```

This single point took 4 min of wall time on 60 CPU cores. Its potentials at the atoms were these, and are compared with those of the old charge's relaxed cell. Its atoms are Na 1 to 24, Zn 25 to 71, As 72 to 96 and Se 97 to 120.

```
       1 -51.6253       2 -52.1850       3 -52.1951       4 -51.6281       5 -52.3224
       6 -52.5128       7 -51.7068       8 -52.1733       9 -52.1984      10 -51.6092
      11 -52.3227      12 -52.5141      13 -51.7020      14 -52.1751      15 -52.2000
      16 -51.6038      17 -52.3223      18 -52.5148      19 -51.6904      20 -52.1824
      21 -52.1902      22 -51.5165      23 -52.3223      24 -52.5157      25 -41.6960
      26 -42.3881      27 -42.3379      28 -42.7912      29 -42.5170      30 -42.4553
      31 -42.0888      32 -42.8063      33 -42.6791      34 -42.7072      35 -42.8996
      36 -41.7395      37 -41.7293      38 -42.3887      39 -42.3365      40 -42.7888
      41 -42.5167      42 -42.4526      43 -42.0869      44 -42.8060      45 -42.6786
      46 -42.7067      47 -42.9001      48 -41.7637      49 -41.8174      50 -42.3888
      51 -42.3395      52 -42.7879      53 -42.5162      54 -42.4543      55 -42.0909
      56 -42.8059      57 -42.6790      58 -42.7068      59 -42.9008      60 -41.6180
      61 -41.9850      62 -42.3826      63 -42.3449      64 -42.7857      65 -42.5169
      66 -42.4539      67 -42.0742      68 -42.8059      69 -42.6792      70 -42.7075
      71 -42.9007      72 -56.0718      73 -55.3794      74 -55.7495      75 -55.9263
      76 -55.4822      77 -56.0890      78 -56.1079      79 -55.4893      80 -55.7509
      81 -55.9252      82 -55.4772      83 -56.0886      84 -56.1085      85 -55.5582
      86 -55.7512      87 -55.9251      88 -55.4785      89 -56.0884      90 -56.1087
      91 -55.2541      92 -55.7461      93 -55.9241      94 -55.4737      95 -56.0886
      96 -56.1083      97 -59.3238      98 -59.8472      99 -60.3537     100 -60.0674
     101 -60.3096     102 -60.4422     103 -59.1008     104 -59.8549     105 -60.3525
     106 -60.0679     107 -60.3095     108 -60.4420     109 -59.1024     110 -59.8566
     111 -60.3521     112 -60.0676     113 -60.3099     114 -60.4429     115 -59.1142
     116 -59.8575     117 -60.3516     118 -60.0609     119 -60.3101     120 -60.4435
```

Here p = −0.644, and C = −0.017 V with a scatter of 0.147 V, so the correction is −0.098 − -0.4388 × (0.356)² + -0.4388 × (−0.644)² − (−0.644)(−0.017) − (−1)(−0.058) = −0.294 eV. Charge 0 then relaxes by (−1259.7702 + (−0.294)) − (−1260.3965 + (0.000)) = 0.33 eV.

One of the two relaxation energies, before or after its correction, is next to nothing or negative, so no band's shape is worked out.

### The As-on-Zn antisite (0/−1)

Among the native defects, the two relaxed states gave these values.

| State | E_defect − E_perfect (eV) | Far atoms' constant (V) | E_corr (eV) | E_f against the pure elements, at E_F = 0 (eV) |
|---|---|---|---|---|
| As-on-Zn antisite at 0 | −4.261 | 0.000 | 0.000 | 1.78 |
| As-on-Zn antisite at −1 | −1.060 | −0.039 | −0.195 | 2.56 |

At charge 0, with the atoms of charge −1, VASP ended with these iterations and levels, in eV.

```
       N       E                     dE             d eps       ncg     rms          rms(c)
...
DAV:  21    -0.125959878253E+04    0.16299E-02   -0.64212E-03  2085   0.214E-01    0.202E-01
DAV:  22    -0.125960221278E+04   -0.34302E-02   -0.26369E-02  1980   0.220E-01    0.803E-01
DAV:  23    -0.125959535174E+04    0.68610E-02   -0.26271E-02  1890   0.163E-01    0.154E-01
DAV:  24    -0.125959926013E+04   -0.39084E-02   -0.19836E-03  1695   0.901E-02    0.225E-01
DAV:  25    -0.125959875493E+04    0.50521E-03   -0.29813E-03  1470   0.103E-01    0.113E-01
DAV:  26    -0.125959893855E+04   -0.18363E-03   -0.62448E-04  1500   0.573E-02
   1 F= -.12595989E+04 E0= -.12595931E+04  d E =-.116059E-01  mag=     1.0017

  free  energy   TOTEN  =     -1259.59893855 eV
  energy  without entropy=    -1259.58733268  energy(sigma->0) =    -1259.59313562

 spin component 1
 k-point     1 :       0.1880   -0.1470   -0.4580
  band No.  band energies     occupation
    496       1.7633      1.00000
    497       1.8636      1.00000
    498       1.9663      1.00000
    499       1.9802      1.00000
    500       2.0211      1.00000
    501       2.0324      1.00000
    502       3.7673      0.00000
    503       4.1677      0.00000
    504       4.2745      0.00000
    505       4.3638      0.00000
    506       4.4632      0.00000
    507       4.5300      0.00000
 spin component 2
 k-point     1 :       0.1880   -0.1470   -0.4580
  band No.  band energies     occupation
    495       1.7881      1.00000
    496       1.8950      1.00000
    497       1.9736      1.00000
    498       2.0021      1.00000
    499       2.0490      0.93298
    500       2.0614      0.73478
    501       2.0764      0.33225
    502       3.8264      0.00000
    503       4.1850      0.00000
    504       4.2792      0.00000
    505       4.3997      0.00000
    506       4.4720      0.00000
```

This single point took 3 min of wall time on 60 CPU cores. Its potentials at the atoms were these, and are compared with those of the old charge's relaxed cell. Its atoms are Na 1 to 24, Zn 25 to 71, As 72 to 96 and Se 97 to 120.

```
       1 -52.2006       2 -52.0706       3 -51.9029       4 -51.8833       5 -51.9710
       6 -52.0386       7 -52.4595       8 -52.0910       9 -51.9175      10 -51.8807
      11 -51.9703      12 -52.0372      13 -52.4375      14 -52.0904      15 -51.9227
      16 -51.8599      17 -51.9703      18 -52.0376      19 -52.4475      20 -52.0923
      21 -51.9311      22 -52.0983      23 -51.9708      24 -52.0379      25 -42.3583
      26 -42.7075      27 -42.3181      28 -42.3833      29 -42.2680      30 -42.3643
      31 -42.2855      32 -42.5894      33 -42.3554      34 -42.3411      35 -42.5317
      36 -42.4114      37 -42.8855      38 -42.6903      39 -42.3517      40 -42.3831
      41 -42.2679      42 -42.3373      43 -42.2901      44 -42.5890      45 -42.3547
      46 -42.3412      47 -42.5316      48 -42.3898      49 -42.8627      50 -42.6960
      51 -42.3523      52 -42.3824      53 -42.2664      54 -42.3274      55 -42.2887
      56 -42.5890      57 -42.3548      58 -42.3412      59 -42.5316      60 -42.6588
      61 -43.0126      62 -42.6945      63 -42.3713      64 -42.3841      65 -42.2662
      66 -42.3187      67 -42.2548      68 -42.5883      69 -42.3553      70 -42.3409
      71 -42.5316      72 -56.5701      73 -56.2245      74 -55.7442      75 -55.6835
      76 -55.7244      77 -55.7705      78 -55.7602      79 -56.4643      80 -55.7507
      81 -55.6833      82 -55.6974      83 -55.7706      84 -55.7600      85 -56.5902
      86 -55.7511      87 -55.6823      88 -55.6908      89 -55.7706      90 -55.7600
      91 -56.2942      92 -55.7669      93 -55.6844      94 -55.6820      95 -55.7697
      96 -55.7600      97 -59.2918      98 -60.2664      99 -59.9002     100 -59.8509
     101 -60.1451     102 -60.0623     103 -59.9227     104 -60.2900     105 -59.9012
     106 -59.8494     107 -60.1440     108 -60.0623     109 -59.8773     110 -60.3027
     111 -59.9009     112 -59.8397     113 -60.1442     114 -60.0623     115 -59.8275
     116 -60.3029     117 -59.9007     118 -59.8261     119 -60.1453     120 -60.0624
```

Here p = 0.644, and C = 0.068 V with a scatter of 0.400 V, so the correction is −0.195 − -0.4388 × (−0.356)² + -0.4388 × (0.644)² − (0.644)(0.068) − (+1)(−0.039) = −0.326 eV. Charge 0 then relaxes by (−1259.5931 + (−0.326)) − (−1260.3965 + (0.000)) = 0.48 eV. At these atoms the hole is spread widely enough to count as a band's, so the defect's own relaxation energy may be larger than this.

At charge −1, with the atoms of charge 0, VASP ended with these iterations and levels, in eV.

```
       N       E                     dE             d eps       ncg     rms          rms(c)
DAV:   1    -0.125631969906E+04   -0.12563E+04   -0.16162E-01   930   0.280E-01    0.187E+00
DAV:   2    -0.125630420985E+04    0.15489E-01   -0.15730E-02   825   0.135E-01    0.131E+00
DAV:   3    -0.125630286716E+04    0.13427E-02   -0.75729E-03   675   0.460E-02
   1 F= -.12563029E+04 E0= -.12562922E+04  d E =-.213865E-01

  free  energy   TOTEN  =     -1256.30286716 eV
  energy  without entropy=    -1256.28148068  energy(sigma->0) =    -1256.29217392

 k-point     1 :       0.1880   -0.1470   -0.4580
  band No.  band energies     occupation
    496       1.7868      2.00000
    497       1.9390      2.00000
    498       2.0380      2.00000
    499       2.1677      2.00000
    500       2.5540      2.00000
    501       4.1446      1.25700
    502       4.1539      0.74300
    503       4.2920      0.00000
    504       4.3087      0.00000
    505       4.3599      0.00000
    506       4.4648      0.00000
    507       4.5279      0.00000
```

This single point took 25 min of wall time on 60 CPU cores. Its potentials at the atoms were these, and are compared with those of the old charge's relaxed cell. Its atoms are Na 1 to 24, Zn 25 to 71, As 72 to 96 and Se 97 to 120.

```
       1 -51.5678       2 -52.2011       3 -52.2489       4 -51.6899       5 -52.2526
       6 -52.4416       7 -51.7919       8 -52.1869       9 -52.2446      10 -51.6814
      11 -52.2543      12 -52.4441      13 -51.7954      14 -52.1937      15 -52.2466
      16 -51.6748      17 -52.2523      18 -52.4450      19 -51.7660      20 -52.2112
      21 -52.2543      22 -51.6153      23 -52.2527      24 -52.4438      25 -41.5907
      26 -42.4883      27 -42.3637      28 -42.7969      29 -42.6110      30 -42.5638
      31 -42.2749      32 -42.7491      33 -42.5783      34 -42.5979      35 -42.7791
      36 -41.6492      37 -41.6679      38 -42.4963      39 -42.3534      40 -42.7950
      41 -42.6095      42 -42.5531      43 -42.2714      44 -42.7485      45 -42.5777
      46 -42.5976      47 -42.7787      48 -41.6982      49 -41.7768      50 -42.4977
      51 -42.3604      52 -42.7935      53 -42.6084      54 -42.5520      55 -42.2699
      56 -42.7455      57 -42.5771      58 -42.5970      59 -42.7787      60 -41.7084
      61 -41.9934      62 -42.4997      63 -42.3740      64 -42.7871      65 -42.6081
      66 -42.5587      67 -42.2623      68 -42.7456      69 -42.5770      70 -42.5979
      71 -42.7772      72 -55.3414      73 -55.1057      74 -55.7608      75 -56.0057
      76 -55.6775      77 -55.9828      78 -56.0013      79 -55.3203      80 -55.7661
      81 -56.0054      82 -55.6679      83 -55.9823      84 -56.0015      85 -55.4399
      86 -55.7708      87 -56.0048      88 -55.6665      89 -55.9810      90 -56.0016
      91 -55.3239      92 -55.7574      93 -56.0021      94 -55.6663      95 -55.9813
      96 -56.0009      97 -59.1042      98 -59.9719      99 -60.3241     100 -60.1297
     101 -60.2661     102 -60.3117     103 -59.0894     104 -59.9821     105 -60.3194
     106 -60.1297     107 -60.2653     108 -60.3093     109 -59.1229     110 -59.9881
     111 -60.3208     112 -60.1268     113 -60.2634     114 -60.3117     115 -59.1833
     116 -60.0115     117 -60.3204     118 -60.1164     119 -60.2630     120 -60.3099
```

Here p = 0.000, and C = −0.138 V with a scatter of 0.458 V, so the correction is 0.000 − -0.4388 × (0.000)² + -0.4388 × (−1.000)² − (−1.000)(−0.138) − (−1)(0.000) = −0.577 eV. Charge −1 then relaxes by (−1256.2922 + (−0.577)) − (−1257.1961 + (−0.195)) = 0.52 eV. At these atoms the electron is spread widely enough to count as a band's, so the defect's own relaxation energy may be larger than this.

The level is the difference of the two formation energies, 2.56 − (1.78) = 0.78 eV above the valence band. A carrier spread out at the other charge's atoms, so the marked energies may be only bounds, with no band shape.

| The carrier comes from or goes to the | Zero-phonon line (eV) | Absorption (eV) | Emission (eV) | Width at 300 K (eV) |
|---|---|---|---|---|
| conduction band | 1.18 − 0.78 = 0.40 | 0.40 + 0.48 = 0.87 ± 1.32 or more | 0.40 − 0.52 = −0.13 ± 1.37 or less (so no light) |  |
| valence band | 0.78 | 0.78 + 0.52 = 1.31 ± 1.37 or more | 0.78 − 0.48 = 0.31 ± 1.32 or less |  |

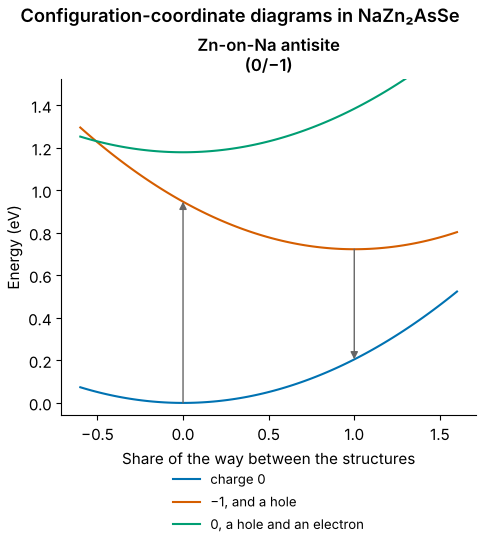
For one transition that has a band shape, each charge state's energy along the straight line between the two relaxed structures, drawn as a parabola through its two calculated points. The arrow up is absorption of an electron from the valence band into the defect, and any arrow down is emission as a hole is caught. The green curve is the blue one raised by the gap.

### Limits

Only two points fix each parabola, so a large change of structure is described roughly. No transition's strength was calculated, nor the rate at which it would pass without light, so these are where bands would lie and not how bright they would be. An absorption above the gap would be hidden by the crystal's own. The error bars leave out the cell's size and the functional.
